# Simulated properties of Al3Co2Cu9B2P2Cl36, polymorph F1

The nominal charges in Al3Co2Cu9B2P2Cl36 are Al +3, Co +3, Cu +1, B +3, P +3 and Cl -1. A structure search gave the polymorphs and their orderings their names. “The learned potential” is the interatomic potential of that search. Our DFT code, like VASP, is a plane-wave DFT code. r²SCAN+EpsX is a hybrid whose share of exact exchange is set by the crystal's calculated ε∞. These logs supplement a report on the compound, whose other calculations supply the inputs that aren't derived here.

F1-1, one ordering of polymorph F1, as relaxed in r²SCAN+rVV10 with no U, in fractional coordinates:
P1; a 11.417, b 11.465, c 11.621, α 68.9, β 66.0, γ 66.3
Al 0.116 0.787 0.439
Al 0.553 0.897 0.197
Al 0.769 0.448 0.098
Co 0.430 0.122 0.771
Co 0.865 0.235 0.545
Cu 0.766 0.952 0.594
Cu 0.609 0.791 0.921
Cu 0.712 0.577 0.379
Cu 0.183 0.177 0.634
Cu 0.226 0.076 0.378
Cu 0.086 0.186 0.969
Cu 0.995 0.513 0.473
Cu 0.575 0.262 0.454
Cu 0.827 0.329 0.812
B 0.330 0.343 0.308
B 0.660 0.685 0.644
P 0.020 0.019 0.028
P 0.219 0.572 0.881
Cl 0.869 0.003 0.197
Cl 0.791 0.145 0.450
Cl 0.680 0.842 0.530
Cl 0.490 0.219 0.334
Cl 0.973 0.818 0.627
Cl 0.950 0.988 0.909
Cl 0.803 0.626 0.962
Cl 0.635 0.987 0.795
Cl 0.094 0.591 0.053
Cl 0.029 0.711 0.357
Cl 0.911 0.420 0.396
Cl 0.746 0.760 0.220
Cl 0.212 0.372 0.476
Cl 0.147 0.504 0.803
Cl 0.039 0.312 0.780
Cl 0.826 0.571 0.664
Cl 0.293 0.159 0.968
Cl 0.256 0.272 0.243
Cl 0.133 0.973 0.307
Cl 0.959 0.320 0.125
Cl 0.427 0.919 0.391
Cl 0.350 0.021 0.697
Cl 0.240 0.743 0.774
Cl 0.066 0.098 0.574
Cl 0.544 0.705 0.810
Cl 0.468 0.808 0.127
Cl 0.353 0.497 0.202
Cl 0.172 0.849 0.051
Cl 0.629 0.480 0.287
Cl 0.584 0.612 0.582
Cl 0.444 0.319 0.638
Cl 0.297 0.653 0.470
Cl 0.719 0.271 0.736
Cl 0.692 0.358 0.022
Cl 0.585 0.074 0.072
Cl 0.392 0.452 0.896
Al has 4 Cl at 2.10–2.19 Å; Co has 4 Cl at 2.23–2.30 Å; Cu has 3 or 4 Cl at 2.17–2.41 Å; B has 4 Cl at 1.80–1.92 Å; P has 3 or 4 Cl at 1.94–2.04 Å; Cu–P contacts of 2.12 Å.
By those neighbours, no two Al share an anion; no two Co share an anion; the Cu polyhedra share corners with one another and form isolated groups; no two B share an anion; no two P share an anion. All the bonds between cations and anions together form isolated groups and a three-dimensional network.

F1-2, an ordering of polymorph F1, as relaxed in r²SCAN+rVV10 with no U, in fractional coordinates:
P1; a 11.433, b 11.531, c 11.637, α 69.1, β 65.7, γ 66.1
Al 0.651 0.695 0.648
Al 0.114 0.788 0.438
Al 0.769 0.446 0.097
Co 0.429 0.118 0.773
Co 0.868 0.244 0.539
Cu 0.768 0.968 0.593
Cu 0.602 0.801 0.941
Cu 0.703 0.583 0.370
Cu 0.186 0.171 0.630
Cu 0.237 0.068 0.368
Cu 0.088 0.182 0.976
Cu 0.005 0.509 0.470
Cu 0.574 0.263 0.451
Cu 0.843 0.323 0.801
B 0.333 0.340 0.305
B 0.552 0.893 0.206
P 0.021 0.018 0.031
P 0.215 0.572 0.882
Cl 0.867 0.999 0.197
Cl 0.794 0.155 0.445
Cl 0.678 0.873 0.516
Cl 0.494 0.216 0.330
Cl 0.971 0.823 0.625
Cl 0.953 0.994 0.906
Cl 0.801 0.626 0.967
Cl 0.635 0.987 0.798
Cl 0.091 0.588 0.055
Cl 0.027 0.711 0.357
Cl 0.904 0.433 0.394
Cl 0.721 0.772 0.225
Cl 0.216 0.368 0.474
Cl 0.145 0.505 0.802
Cl 0.050 0.301 0.782
Cl 0.845 0.565 0.667
Cl 0.296 0.156 0.970
Cl 0.258 0.269 0.241
Cl 0.132 0.972 0.305
Cl 0.959 0.321 0.126
Cl 0.439 0.917 0.373
Cl 0.349 0.017 0.700
Cl 0.233 0.743 0.778
Cl 0.070 0.103 0.563
Cl 0.524 0.708 0.844
Cl 0.475 0.817 0.147
Cl 0.354 0.494 0.200
Cl 0.172 0.846 0.051
Cl 0.625 0.479 0.285
Cl 0.565 0.609 0.578
Cl 0.444 0.313 0.639
Cl 0.294 0.653 0.470
Cl 0.722 0.274 0.733
Cl 0.699 0.355 0.017
Cl 0.582 0.040 0.095
Cl 0.390 0.452 0.895
Al has 4 Cl at 2.10–2.18 Å; Co has 4 Cl at 2.24–2.30 Å; Cu has 3 or 4 Cl at 2.17–2.43 Å; B has 4 Cl at 1.79–1.92 Å; P has 3 or 4 Cl at 1.94–2.05 Å; Cu–P contacts of 2.12 Å.
By those neighbours, no two Al share an anion; no two Co share an anion; the Cu polyhedra share corners with one another and form isolated groups; no two B share an anion; no two P share an anion. All the bonds between cations and anions together form isolated groups and a three-dimensional network.

F1-13, an ordering of polymorph F1, as relaxed in r²SCAN+rVV10 with no U, in fractional coordinates:
P1; a 11.437, b 11.531, c 11.625, α 68.7, β 65.9, γ 65.9
Al 0.340 0.349 0.299
Al 0.114 0.786 0.442
Al 0.429 0.120 0.768
Co 0.768 0.449 0.102
Co 0.881 0.236 0.534
Cu 0.772 0.949 0.587
Cu 0.613 0.769 0.943
Cu 0.700 0.584 0.381
Cu 0.162 0.190 0.642
Cu 0.241 0.065 0.359
Cu 0.061 0.194 0.987
Cu 0.974 0.523 0.486
Cu 0.603 0.289 0.424
Cu 0.811 0.322 0.836
B 0.653 0.689 0.652
B 0.557 0.891 0.197
P 0.016 0.018 0.033
P 0.216 0.571 0.883
Cl 0.864 0.992 0.198
Cl 0.801 0.141 0.453
Cl 0.675 0.845 0.533
Cl 0.513 0.198 0.346
Cl 0.972 0.819 0.630
Cl 0.951 0.993 0.905
Cl 0.813 0.630 0.956
Cl 0.622 0.987 0.793
Cl 0.091 0.589 0.054
Cl 0.026 0.711 0.361
Cl 0.907 0.430 0.394
Cl 0.722 0.768 0.220
Cl 0.199 0.386 0.487
Cl 0.148 0.498 0.806
Cl 0.028 0.312 0.790
Cl 0.817 0.575 0.676
Cl 0.297 0.153 0.955
Cl 0.253 0.267 0.225
Cl 0.130 0.969 0.305
Cl 0.968 0.315 0.133
Cl 0.444 0.914 0.365
Cl 0.349 0.033 0.692
Cl 0.231 0.742 0.775
Cl 0.085 0.097 0.559
Cl 0.534 0.716 0.815
Cl 0.476 0.819 0.137
Cl 0.360 0.530 0.177
Cl 0.172 0.849 0.049
Cl 0.618 0.487 0.300
Cl 0.579 0.617 0.589
Cl 0.453 0.303 0.638
Cl 0.296 0.656 0.475
Cl 0.734 0.266 0.727
Cl 0.684 0.350 0.032
Cl 0.586 0.040 0.087
Cl 0.393 0.455 0.896
Al has 4 Cl at 2.10–2.19 Å; Co has 4 Cl at 2.23–2.31 Å; Cu has 3 or 4 Cl at 2.19–2.50 Å; B has 4 Cl at 1.80–1.89 Å; P has 3 or 4 Cl at 1.94–2.05 Å; Cu–P contacts of 2.12 Å.
By those neighbours, no two Al share an anion; no two Co share an anion; the Cu polyhedra share corners with one another and form isolated groups; no two B share an anion; no two P share an anion. All the bonds between cations and anions together form isolated groups and a three-dimensional network.

A calculation below may use another cell or other axes, or relax the structure again.

## Magnetism of Al3Co2Cu9B2P2Cl36, polymorph F1

These runs look for the magnetic ground state. They fix a Hubbard U, try several fillings of the open shells, and go on to compare spin orders where there are any to compare.

Starting structure, polymorph F1 (state F1-1), as r²SCAN+rVV10 relaxed it
atoms  volume (Å³ an atom)
54     22.904

Our DFT code, linear response in r²SCAN+U, polymorph F1, in a first state, with U in = Co 4.0 eV, cell repeated 1×1×1
Crystal: 54 atoms, lattice volume = 1236.821 Å³
Co (atom 43 and its equivalents): n₀ = 7.2722, χ₀ = -0.0988 eV⁻¹, χ = -0.0691 eV⁻¹, U = 4.365 eV
Co (atom 44 and its equivalents): n₀ = 7.2899, χ₀ = -0.1222 eV⁻¹, χ = -0.0786 eV⁻¹, U = 4.547 eV

Our DFT code, linear response in r²SCAN+U, polymorph F1, in the lowest state of the search below, with U in = Co 4.46 eV, cell repeated 1×1×1
Crystal: 54 atoms, lattice volume = 1236.821 Å³
Co (atom 43 and its equivalents): n₀ = 7.2583, χ₀ = -0.0912 eV⁻¹, χ = -0.0654 eV⁻¹, U = 4.326 eV
Co (atom 44 and its equivalents): n₀ = 7.2739, χ₀ = -0.1112 eV⁻¹, χ = -0.0741 eV⁻¹, U = 4.503 eV

U by element, polymorph F1. The U used comes from the state before the last search, as the mean over that element's sites, and the last column is how far it moves when recalculated in that search's lowest state
element  U used (eV)  from             change (eV)
Co       4.46         linear response  -0.05

Occupation-matrix control in r²SCAN+U, polymorph F1, Co with 7 electrons: 12 of 12 starts converged (the shell has 10 high-spin fillings), and the lowest 10 are listed
start                            above lowest (eV an ion)  gap (eV)  moments (μB)
↑ z2 xz yz x2-y2 xy, ↓ x2-y2 xy  0.0000                    1.11      Co +2.62,+2.59
↑ z2 xz yz x2-y2, ↓ z2 yz x2-y2  0.0001                    1.11      Co +2.62,+2.59
↑ z2 xz yz x2-y2 xy, ↓ z2 x2-y2  0.0002                    1.11      Co +2.62,+2.59
↑ z2 xz yz x2-y2, ↓ z2 xz x2-y2  0.0002                    1.11      Co +2.62,+2.59
↑ z2 xz yz x2-y2 xy, ↓ yz x2-y2  0.3673                    1.10      Co +2.65,+2.62
↑ z2 xz yz x2-y2 xy, ↓ z2 yz     0.3673                    1.10      Co +2.65,+2.62
↑ z2 xz yz x2-y2 xy, ↓ z2 xz     0.3760                    1.11      Co +2.65,+2.62
↑ z2 xz yz x2-y2 xy, ↓ xz x2-y2  0.3765                    1.11      Co +2.65,+2.62
↑ z2 xz yz x2-y2 xy, ↓ z2 xy     0.3814                    1.11      Co +2.64,+2.63
↑ z2 xz yz x2-y2 xy, ↓ xz yz     0.9516                    1.10      Co +2.66,+2.60

Our DFT code, U-ramping in r²SCAN+U, polymorph F1 (some columns)
ramp step   1: up U = 0.0000 eV  F+E_penalty+E_count = -112457.70709212 eV  (n_scf = 33, accepted)
ramp step   2: up U = 0.2500 eV  F+E_penalty+E_count = -112457.59554400 eV  (n_scf = 15, accepted)
ramp step   3: up U = 0.5000 eV  F+E_penalty+E_count = -112457.48649332 eV  (n_scf = 16, accepted)
ramp step   4: up U = 1.0000 eV  F+E_penalty+E_count = -112457.27577779 eV  (n_scf = 17, accepted)
ramp step   5: up U = 1.5000 eV  F+E_penalty+E_count = -112457.07473487 eV  (n_scf = 18, accepted)
ramp step   6: up U = 2.2500 eV  F+E_penalty+E_count = -112456.79082709 eV  (n_scf = 19, accepted)
ramp step   7: up U = 3.0000 eV  F+E_penalty+E_count = -112456.52738063 eV  (n_scf = 20, accepted)
ramp step   8: up U = 3.7500 eV  F+E_penalty+E_count = -112456.28346696 eV  (n_scf = 21, accepted)
ramp step   9: up U = 4.4600 eV  F+E_penalty+E_count = -112456.06960810 eV  (n_scf = 21, accepted)

The routes to the ground state at that U, polymorph F1. Each is named for its start, which the run is free to leave. The fillings tried have the nominal charge's count of electrons, or one within an electron of it. Where none of them beat the state that the search began with, an element's lowest filling is that state's
route                          E (eV)         gap (eV)  moments (μB)
lowest of all                  -112456.06961  1.108     Co +2.62,+2.59
each element's lowest filling  -112456.06961  1.108     Co +2.62,+2.59
Our code's search              -112456.0696   1.108     Co +2.62,+2.59
U-ramping                      -112456.06961  1.108     Co +2.62,+2.59

The state that goes on, after relaxation of the cell and atoms in r²SCAN+U+D4, polymorph F1
state      atoms  volume (Å³ an atom)  space group  E (eV)         gap (eV)  moments (μB)
filling 1  54     23.481               P1           -112460.91873  1.063     Co +2.65,+2.63

The primitive cell to which the supercells and wavevectors below refer, and its spins, polymorph F1
a =  11.5073  -0.0214  -0.0135  (Å; length 11.507)
b =   4.6451  10.5705  -0.0176  (Å; length 11.546)
c =   4.7707   2.4679  10.4074  (Å; length 11.712)
element  fractional position   moment (μB)
Co       0.4291 0.1227 0.7716  +2.65
Co       0.8657 0.2359 0.5446  +2.63

Collinear spin orders in r²SCAN+U, polymorph F1: the lowest 12 of 12, each against parallel spins in its own supercell (rows of the matrix on the primitive cell)
supercell    spins  above parallel (meV a primitive cell)  gap (eV)
100/010/002  uddu   -0.441                                 1.07
100/010/001  ud     -0.441                                 1.06
100/011/002  uddu   -0.439                                 1.07
100/020/001  uddu   -0.439                                 1.07
101/010/002  uudd   -0.307                                 1.07
110/020/001  uudd   -0.303                                 1.07
101/011/002  uddu   -0.138                                 1.06
101/010/002  uddu   -0.138                                 1.06
110/020/001  uddu   -0.119                                 1.07
100/011/002  uudd   -0.003                                 1.06
100/020/001  uudd   -0.002                                 1.07
100/010/002  uudd   -0.002                                 1.07

The order that is called the lowest from here on, polymorph F1
ud in 100/010/001
It lies 0.001 meV a primitive cell above uddu in 100/010/002, and is taken because a near-tie goes to the earlier supercell in a fixed list, and to parallel spins.

Heisenberg fit, E = −Σ J s·s′ over pairs of unit spins within 10.9 Å, polymorph F1: 12 orders, rms energy 0.291 meV, rms miss of an order that is left out 0.007 meV
pair   distance (Å)  pairs a cell  J (meV)  error (meV)
Co–Co  5.10–5.10     1             -0.066   0.001
Co–Co  7.45–7.45     1             -0.153   0.001
Co–Co  8.93–8.93     1             -0.001   0.001
Co–Co  10.22–10.22   1             -0.001   0.001

Our DFT code, HSE06, polymorph F1, the lowest order, run in supercell 100/010/002
Crystal: 108 atoms, lattice volume = 2535.989 Å³
Magnetization: 0.0000 μB (482.0000 up, 482.0000 down)
Absolute magnetization: 12.1987 μB (∫|ρ↑−ρ↓|, with the PAW one-centre terms)
E sigma→0 (E₀):  -224480.491719 eV

Our DFT code, HSE06, polymorph F1, a rival (uddu in 100/010/002), run in supercell 100/010/002
Crystal: 108 atoms, lattice volume = 2535.989 Å³
Magnetization: 0.0000 μB (482.0000 up, 482.0000 down)
Absolute magnetization: 12.1990 μB (∫|ρ↑−ρ↓|, with the PAW one-centre terms)
E sigma→0 (E₀):  -224480.491721 eV

That rival above the lowest order, polymorph F1. It is the closest among the orders that fit one supercell with the lowest, kept their moments before the hybrid and differ from it in the fitted pairs' alignments. The hybrid's difference is rounded to a hundredth of a meV
functional  meV a primitive cell
r²SCAN+U    -0.001
HSE06       -0.000

Classical Monte Carlo on the fitted couplings, without anisotropy, polymorph F1. The order parameter m is the root of the spins' share in their strongest wavevector, and the other columns are the largest cell's. χ is from the net moment's mean square with nothing subtracted, so in a cell with a net moment it grows with the cell
T (K)   m, 432 spins  m, 1280 spins  m, 4032 spins  C (k_B a spin)  χ (μB/T a spin)  net moment / saturation  wavevector
0.0211  0.823         0.885          0.894          0.96            4.02             0.004                    0 0 0
0.028   0.810         0.858          0.856          0.95            2.9              0.004                    0 0 0
0.0371  0.671         0.797          0.803          1.06            2.15             0.003                    0 0 0
0.0493  0.577         0.695          0.681          0.91            1.41             0.003                    0 0 0
0.0654  0.396         0.597          0.429          1.04            0.818            0.003                    0 0 0
0.0867  0.381         0.314          0.307          0.94            0.705            0.003                    0 0 0
0.115   0.336         0.266          0.197          1.14            0.663            0.003                    0 0.083 0.083
0.153   0.310         0.229          0.149          1.17            0.658            0.004                    0 0.083 0

Peaks in that Monte Carlo, polymorph F1
spins  peak of m's variance (K)  maximum of smoothed C (K)  its height (k_B a spin)
432    0.04                      0.0753                     1.17
1280   0.07                      0.189                      1.15
4032   0.07                      0.153                      1.15
peak of m's variance for 8 sets of couplings drawn from the fit's errors, each cooled through half as many temperatures, 432 spins (K): 0.08, 0.07, 0.03, 0.02, 0.04, 0.04, 0.09, 0.03
their standard deviation (K): 0.03
m at the lowest temperature (0.017 K), from the smallest cell to the largest: 0.870, 0.905, 0.918
the largest cell's strongest wavevector at the 20 temperatures below the peak: 0 0 0 at 20
its highest m there: 0.918

The lowest order after its own relaxation in r²SCAN+U+D4, polymorph F1
state         atoms  volume (Å³ an atom)  space group  E (eV)         gap (eV)  moments (μB)
lowest order  54     23.481               P1           -112460.91917  1.063     Co +2.65,-2.63



Our DFT code, the lowest of the runs with spin–orbit coupling, polymorph F1. Fully relativistic potentials give this energy a zero of its own.
r²SCAN+U gives a shell that isn't half full too little orbital moment, in an f shell by several times, so its orbital and total moments here are unreliable
Magnetization: |M| = 0.0005 μB,  M = (-0.0005, +0.0002, +0.0001) μB
E sigma→0 (E₀):  -112424.489732 eV
--- Hubbard shell moments (per corrected site; Tr N in electrons; μ in μ_B) ---
  shell 0 (Co): Tr N=7.2419  μ_S=(+0.1688, +1.1804, +2.4563)  μ_L=(+0.0067, +0.0431, +0.0882)  μ=(+0.1755, +1.2234, +2.5445)
  shell 1 (Co): Tr N=7.2555  μ_S=(-0.1679, -1.1743, -2.4438)  μ_L=(-0.0050, -0.0426, -0.0908)  μ=(-0.1729, -1.2170, -2.5346)

Classical Monte Carlo on the fitted couplings, with an anisotropy of 0.0000, 0.0353, 0.0705 meV a spin (the principal values over the cell's 2 spins), polymorph F1. The order parameter m is the root of the spins' share in their strongest wavevector, and the other columns are the largest cell's. χ is from the net moment's mean square with nothing subtracted, so in a cell with a net moment it grows with the cell
T (K)   m, 432 spins  m, 1280 spins  m, 4032 spins  C (k_B a spin)  χ (μB/T a spin)  net moment / saturation  wavevector
0.0996  0.420         0.355          0.237          1.03            0.546            0.003                    0 0.25 0.167
0.132   0.415         0.349          0.233          1.15            0.517            0.003                    0 0.25 0.167
0.175   0.406         0.342          0.228          1.36            0.54             0.004                    0 0.25 0.167
0.233   0.393         0.328          0.220          1.35            0.533            0.004                    0 0.083 0.083
0.309   0.332         0.308          0.208          1.65            0.532            0.005                    0 0.083 0
0.41    0.307         0.198          0.123          1.95            0.662            0.006                    0 0.167 0
0.544   0.223         0.141          0.089          1.00            0.641            0.007                    0 0.167 0.25
0.722   0.185         0.118          0.072          0.80            0.691            0.008                    0 0.167 0.083

Peaks in that Monte Carlo, polymorph F1
spins  peak of m's variance (K)  maximum of smoothed C (K)  its height (k_B a spin)
432    0.41                      0.382                      1.64
1280   0.34                      0.332                      1.83
4032   0.32                      0.332                      1.83
peak of m's variance for 8 sets of couplings drawn from the fit's errors, each cooled through half as many temperatures, 432 spins (K): 0.38, 0.41, 0.36, 0.41, 0.32, 0.29, 0.37, 0.37
their standard deviation (K): 0.04
m at the lowest temperature (0.0426 K), from the smallest cell to the largest: 0.430, 0.363, 0.243
the largest cell's strongest wavevector at the 29 temperatures below the peak: 0 0.25 0.167 at 24; 0 0.083 0.083 at 3; 0 0.167 0.083 at 1; 0 0.083 0 at 1
its highest m there: 0.243, too low to establish an order with one wavevector

Our DFT code, high-frequency dielectric tensor by linear response in HSE06, polymorph F1, and the hybrid's share of exact exchange
  2.998    0.011    0.012
  0.011    3.003    0.029
  0.012    0.029    2.966
3 / trace = 3 / 8.967 = 0.335

On the structure relaxed in r2SCAN+EpsX+D4, polymorph F1 (54 atoms, P1, 23.643 Å³ an atom). The gaps are between the points of a coarse k-mesh, and so are upper limits
method and order                E (eV)         gap (eV)  net moment (μB)  moments (μB)
r2SCAN+EpsX+D4, lowest order    -112428.96559  4.665     0.0              Co +2.68,-2.67
r2SCAN+EpsX+D4, parallel spins  -112428.96533  4.673     6.0              Co +2.68,+2.67
HSE06+D4, lowest order          -112251.07804  2.78      0.0              Co +2.60,-2.58

The lowest order's own cell after that relaxation, and its moments over 0.3 μB, polymorph F1
a =  11.5286  -0.0228  -0.0051  (Å; length 11.529)
b =   4.6525  10.6165   0.0128  (Å; length 11.591)
c =   4.7870   2.5048  10.4236  (Å; length 11.741)
element  fractional position   moment (μB)
Co       0.4289 0.1234 0.7736  +2.68
Co       0.8659 0.2338 0.5431  -2.67

### Limits

An order is the lowest only among the collinear ones that were tried, and on the one state of the open shells that they started from. Any temperature is for classical spins with fitted couplings. For an open f shell that isn't half filled, those leave out the shell's large anisotropy, and the temperature is no prediction.

## Charges and bonding of Al3Co2Cu9B2P2Cl36 in polymorph F1

Values are weighted means over 2 orderings of this polymorph, ordering F1-2 (P1) (47%) and ordering F1-1 (P1) (42%), which together stand for 89% of its weight at 300 K. Each one's share includes the orderings that it stands for, which have no DFT of their own. Their spin orders differ, so the means and the spread mix the effect of that with the effect of the atoms' order.

Bader's analysis divides space at the surfaces across which the electron density has no gradient, so that each nucleus has a basin. The basins were found in the density of all electrons, rebuilt from the projector-augmented waves, with the weights of Yu and Trinkle in critic2. The smooth valence density was then added up in them, since a grid can't resolve the cusps at the nuclei.

### Ordering F1-2 (P1)

The cell has 54 atoms, and these vectors in Å, which fix the axes x, y and z and all fractional coordinates: a₁ = (11.4327, -0.0147, -0.0062); a₂ = (4.6871, 10.5353, 0.0156); a₃ = (4.7901, 2.3905, 10.3327). The density is that of r²SCAN+rVV10 in VASP at 600 eV, on a 2×2×2 mesh of k-points, and is tabulated on a grid of 192×200×200 points. A Hubbard U − J of 2.7 eV on the d shell of Co is added, as calculated in VASP for this composition, chosen within the range tried to match HSE06's moment, and the structure is kept as it was relaxed, without a U and with the relaxation's own spins. The spins are parallel, as in the relaxation, which need not be the lowest order.

```
       N       E                     dE             d eps       ncg     rms          rms(c)
DAV:   1     0.532905397384E+04    0.53291E+04   -0.18502E+05 10496   0.183E+03
DAV:   2     0.651419250856E+03   -0.46776E+04   -0.44471E+04 13248   0.610E+02
DAV:   3    -0.375372952255E+03   -0.10268E+04   -0.96320E+03 16000   0.312E+02
DAV:   4    -0.531850270520E+03   -0.15648E+03   -0.15163E+03 16640   0.154E+02
DAV:   5    -0.551260017850E+03   -0.19410E+02   -0.18822E+02 16528   0.601E+01
DAV:   6    -0.554704172811E+03   -0.34442E+01   -0.33413E+01 16640   0.271E+01    0.480E+01
DAV:   7    -0.438140550382E+03    0.11656E+03   -0.17551E+02 16056   0.156E+02    0.565E+01
DAV:   8    -0.433852963093E+03    0.42876E+01   -0.64755E+01 15688   0.126E+02    0.306E+01
DAV:   9    -0.434675320454E+03   -0.82236E+00   -0.79420E+00 14736   0.213E+01    0.233E+01
DAV:  10    -0.434991042288E+03   -0.31572E+00   -0.47755E+00 15256   0.328E+01    0.130E+01
DAV:  11    -0.435519574379E+03   -0.52853E+00   -0.84058E+00 15744   0.299E+01    0.692E+00
DAV:  12    -0.435510984265E+03    0.85901E-02   -0.27931E+00 15336   0.924E+00    0.483E+00
DAV:  13    -0.435583927681E+03   -0.72943E-01   -0.10348E+00 16232   0.102E+01    0.263E+00
DAV:  14    -0.435623019036E+03   -0.39091E-01   -0.25123E-01 14800   0.633E+00    0.125E+00
DAV:  15    -0.435618634033E+03    0.43850E-02   -0.11889E-01 15920   0.283E+00    0.614E-01
DAV:  16    -0.435617113428E+03    0.15206E-02   -0.19903E-02 16360   0.116E+00    0.454E-01
DAV:  17    -0.435617136558E+03   -0.23130E-04   -0.59044E-03 16088   0.781E-01    0.301E-01
DAV:  18    -0.435616209802E+03    0.92676E-03   -0.38624E-03 15128   0.673E-01    0.182E-01
DAV:  19    -0.435615853863E+03    0.35594E-03   -0.32705E-03 14896   0.433E-01    0.120E-01
DAV:  20    -0.435615872284E+03   -0.18421E-04   -0.16603E-03 16088   0.240E-01    0.775E-02
DAV:  21    -0.435615883470E+03   -0.11186E-04   -0.37755E-04 15024   0.192E-01    0.592E-02
DAV:  22    -0.435615906348E+03   -0.22877E-04   -0.11011E-04  9816   0.151E-01    0.385E-02
DAV:  23    -0.435615944980E+03   -0.38632E-04   -0.13589E-04 10664   0.139E-01    0.218E-02
DAV:  24    -0.435615967713E+03   -0.22733E-04   -0.62945E-05  8240   0.742E-02    0.189E-02
DAV:  25    -0.435615981891E+03   -0.14178E-04   -0.16212E-05  6736   0.729E-02
   1 F= -.43561598E+03 E0= -.43561598E+03  d E =-.427618E-22  mag=     5.9999
```

This is critic2's table, with the atoms in order of atomic number. Volumes are in bohr³, each of 0.14818 Å³. The last column has the valence electrons in each basin, and the columns cp, ncp and mult, which label the sites, aren't used. Nor are Pop and Lap, the sums of the whole density and its Laplacian, which the cusps spoil.

```
* Integrated atomic properties
# Integrable properties 1 to 4
# Id   cp   ncp   Name  Z   mult     Volume            Pop             Lap          electrons
  1    1    1      B    5   --   1.79971098E+01  3.01549167E+00  1.13929382E-01  1.00049329E+00
  2    2    2      B    5   --   1.79780395E+01  2.99679221E+00 -2.44048870E-02  9.97821033E-01
  3    3    3      Al   13  --   3.20899923E+01  1.05803743E+01  3.76239161E-01  6.11429642E-01
  4    4    4      Al   13  --   3.19284895E+01  1.04849497E+01  1.55706125E-01  6.09587993E-01
  5    5    5      Al   13  --   3.22679096E+01  1.05010875E+01  1.16254891E-01  6.11098514E-01
  6    6    6      P    15  --   8.06002863E+01  1.33810058E+01  3.25539146E-01  3.35647163E+00
  7    7    7      P    15  --   4.30031240E+01  1.19851943E+01 -7.11491744E-02  2.17567160E+00
  8    8    8      Cl   17  --   1.98125123E+02  1.73103887E+01 -2.45097624E-01  7.52976989E+00
  9    9    9      Cl   17  --   1.74682685E+02  1.75995385E+01 -5.03709998E-01  7.61850014E+00
  10   10   10     Cl   17  --   1.99825445E+02  1.77555290E+01  4.06258506E-01  7.76300062E+00
  11   11   11     Cl   17  --   1.84322040E+02  1.81103980E+01  2.42982685E+00  7.65648572E+00
  12   12   12     Cl   17  --   2.15305474E+02  1.76231232E+01  1.28379652E-01  7.77110341E+00
  13   13   13     Cl   17  --   2.20602027E+02  1.78559911E+01  2.32054190E-01  7.54048285E+00
  14   14   14     Cl   17  --   2.13753174E+02  1.75618365E+01 -1.06739665E+00  7.77507067E+00
  15   15   15     Cl   17  --   1.84192316E+02  1.76169405E+01 -1.52757721E+00  7.61724632E+00
  16   16   16     Cl   17  --   2.04239165E+02  1.73761588E+01 -2.68130012E+00  7.49911336E+00
  17   17   17     Cl   17  --   1.98392394E+02  1.76026330E+01 -8.24276658E-01  7.76160957E+00
  18   18   18     Cl   17  --   1.79291587E+02  1.73920942E+01  7.12050206E+00  7.63085831E+00
  19   19   19     Cl   17  --   1.92746614E+02  1.74698081E+01 -2.69187537E-01  7.65451442E+00
  20   20   20     Cl   17  --   1.59663043E+02  1.74558447E+01 -1.90739522E+00  7.65178577E+00
  21   21   21     Cl   17  --   1.84155017E+02  1.74614583E+01 -2.61780043E-01  7.49888657E+00
  22   22   22     Cl   17  --   1.60656157E+02  1.73909792E+01 -2.47011689E+00  7.61646947E+00
  23   23   23     Cl   17  --   1.85137343E+02  1.77578774E+01 -5.61936767E-01  7.76990932E+00
  24   24   24     Cl   17  --   2.04516730E+02  1.82504083E+01 -1.39796174E+00  7.62106959E+00
  25   25   25     Cl   17  --   1.87819117E+02  1.75482996E+01 -1.20519122E+00  7.67051326E+00
  26   26   26     Cl   17  --   1.97560633E+02  1.75955057E+01 -4.58888458E-01  7.76860961E+00
  27   27   27     Cl   17  --   2.04864816E+02  1.77895857E+01  6.42192052E-01  7.76253562E+00
  28   28   28     Cl   17  --   1.84563436E+02  1.74180352E+01 -1.86639906E+00  7.66007037E+00
  29   29   29     Cl   17  --   2.01470298E+02  1.76646497E+01  1.28975832E-01  7.63470988E+00
  30   30   30     Cl   17  --   1.98409733E+02  1.72901976E+01  1.28565830E-01  7.49487316E+00
  31   31   31     Cl   17  --   1.81235966E+02  1.73327779E+01  1.90163094E-01  7.63416503E+00
  32   32   32     Cl   17  --   2.09927559E+02  1.76018233E+01  1.78394653E-01  7.77268325E+00
  33   33   33     Cl   17  --   1.89154691E+02  1.74381050E+01  8.46455295E-01  7.66199242E+00
  34   34   34     Cl   17  --   2.13538026E+02  1.78751265E+01  3.26818534E-01  7.70833069E+00
  35   35   35     Cl   17  --   2.01615873E+02  1.76362843E+01  4.29966298E-01  7.53895179E+00
  36   36   36     Cl   17  --   1.89976934E+02  1.80563465E+01 -5.13820231E-01  7.76126325E+00
  37   37   37     Cl   17  --   2.02978311E+02  1.75099783E+01  2.31361300E-01  7.76074039E+00
  38   38   38     Cl   17  --   1.95600313E+02  1.75150659E+01 -1.05448095E+00  7.62609550E+00
  39   39   39     Cl   17  --   2.30907672E+02  1.77162965E+01  3.25789341E-01  7.79699886E+00
  40   40   40     Cl   17  --   2.04135480E+02  1.73820159E+01  1.70890228E+00  7.59976426E+00
  41   41   41     Cl   17  --   2.20184967E+02  1.76508671E+01  4.16265510E-01  7.77101585E+00
  42   42   42     Cl   17  --   2.17100406E+02  1.82213858E+01  2.84556495E+00  7.70603801E+00
  43   43   43     Cl   17  --   1.99742494E+02  1.74322600E+01  7.92797130E-01  7.48913397E+00
  44   44   44     Co   27  --   8.30956406E+01  2.48594626E+01 -2.83457793E-02  1.57898175E+01
  45   45   45     Co   27  --   8.45897354E+01  2.51173807E+01  8.38699663E-02  1.58015612E+01
  46   46   46     Cu   29  --   9.64938168E+01  2.74241017E+01 -1.00616144E-01  1.03576792E+01
  47   47   47     Cu   29  --   1.03021422E+02  2.84489857E+01  3.68526999E-01  1.03447861E+01
  48   48   48     Cu   29  --   1.00079009E+02  2.79683893E+01  1.33767308E-01  1.03481878E+01
  49   49   49     Cu   29  --   9.53290080E+01  2.85990218E+01 -3.09991389E-01  1.03576202E+01
  50   50   50     Cu   29  --   1.00304784E+02  2.74351818E+01 -2.10102012E-01  1.03417769E+01
  51   51   51     Cu   29  --   9.21614306E+01  2.77480317E+01  3.59003528E-01  1.04210602E+01
  52   52   52     Cu   29  --   9.84396070E+01  3.19043005E+01 -4.08001060E+00  1.03477274E+01
  53   53   53     Cu   29  --   1.02556947E+02  2.78196324E+01 -2.91606345E-01  1.03591163E+01
  54   54   54     Cu   29  --   9.97727728E+01  2.80939393E+01  2.39067283E+00  1.03737340E+01
------------------------------------------------------------------------------------------------
  Sum                            8.40210219E+03  1.00262894E+03 -5.34905453E-12  4.10000002E+02
```

critic2 took 49.4 s, reading the grids included, with 16 threads (AMD EPYC).

The basins hold 410.000 of the cell's 410 valence electrons, and fill 1245.06 of its 1245.06 Å³. An atom's charge is the valence count that the calculation gives it, less the electrons N in its basin. Its radius is that of a sphere of the basin's volume.

The moments are sums of VASP's spin density in soft-edged spheres round the atoms, as large as can be without overlapping (radii Co 1.02 Å). They miss the spin between the spheres, so they can lie below VASP's projected moments.

| Site | Atoms | Fractional position | Valence | N | Charge (e) | Volume (Å³) | Radius (Å) | Moment in a sphere (μB) |
| --- | --- | --- | --- | --- | --- | --- | --- | --- |
| Al1 | 1 | 0.651 0.695 0.648 | 3 | 0.611 | +2.389 | 4.76 | 1.04 | 0.00 |
| Al2 | 1 | 0.114 0.788 0.438 | 3 | 0.610 | +2.390 | 4.73 | 1.04 | 0.00 |
| Al3 | 1 | 0.769 0.446 0.097 | 3 | 0.611 | +2.389 | 4.78 | 1.05 | 0.00 |
| Co1 | 1 | 0.429 0.118 0.773 | 17 | 15.790 | +1.210 | 12.31 | 1.43 | +2.58 |
| Co2 | 1 | 0.868 0.244 0.539 | 17 | 15.802 | +1.198 | 12.53 | 1.44 | +2.56 |
| Cu1 | 1 | 0.768 0.968 0.593 | 11 | 10.358 | +0.642 | 14.30 | 1.51 | +0.02 |
| Cu2 | 1 | 0.602 0.801 0.941 | 11 | 10.345 | +0.655 | 15.27 | 1.54 | +0.01 |
| Cu3 | 1 | 0.703 0.583 0.370 | 11 | 10.348 | +0.652 | 14.83 | 1.52 | +0.01 |
| Cu4 | 1 | 0.186 0.171 0.630 | 11 | 10.358 | +0.642 | 14.13 | 1.50 | +0.02 |
| Cu5 | 1 | 0.237 0.068 0.368 | 11 | 10.342 | +0.658 | 14.86 | 1.53 | +0.01 |
| Cu6 | 1 | 0.088 0.182 0.976 | 11 | 10.421 | +0.579 | 13.66 | 1.48 | 0.00 |
| Cu7 | 1 | 0.005 0.509 0.470 | 11 | 10.348 | +0.652 | 14.59 | 1.52 | +0.01 |
| Cu8 | 1 | 0.574 0.263 0.451 | 11 | 10.359 | +0.641 | 15.20 | 1.54 | +0.02 |
| Cu9 | 1 | 0.843 0.323 0.801 | 11 | 10.374 | +0.626 | 14.78 | 1.52 | +0.02 |
| B1 | 1 | 0.333 0.340 0.305 | 3 | 1.000 | +2.000 | 2.67 | 0.86 | 0.00 |
| B2 | 1 | 0.552 0.893 0.206 | 3 | 0.998 | +2.002 | 2.66 | 0.86 | 0.00 |
| P1 | 1 | 0.021 0.018 0.031 | 5 | 3.357 | +1.643 | 11.94 | 1.42 | 0.00 |
| P2 | 1 | 0.215 0.572 0.882 | 5 | 2.176 | +2.824 | 6.37 | 1.15 | 0.00 |
| Cl1 | 1 | 0.867 0.999 0.197 | 7 | 7.530 | -0.530 | 29.36 | 1.91 | 0.00 |
| Cl2 | 1 | 0.794 0.155 0.445 | 7 | 7.619 | -0.619 | 25.89 | 1.84 | +0.03 |
| Cl3 | 1 | 0.678 0.873 0.516 | 7 | 7.763 | -0.763 | 29.61 | 1.92 | 0.00 |
| Cl4 | 1 | 0.494 0.216 0.330 | 7 | 7.657 | -0.657 | 27.31 | 1.87 | 0.00 |
| Cl5 | 1 | 0.971 0.823 0.625 | 7 | 7.771 | -0.771 | 31.90 | 1.97 | 0.00 |
| Cl6 | 1 | 0.953 0.994 0.906 | 7 | 7.540 | -0.540 | 32.69 | 1.98 | 0.00 |
| Cl7 | 1 | 0.801 0.626 0.967 | 7 | 7.775 | -0.775 | 31.67 | 1.96 | 0.00 |
| Cl8 | 1 | 0.635 0.987 0.798 | 7 | 7.617 | -0.617 | 27.29 | 1.87 | +0.03 |
| Cl9 | 1 | 0.091 0.588 0.055 | 7 | 7.499 | -0.499 | 30.27 | 1.93 | 0.00 |
| Cl10 | 1 | 0.027 0.711 0.357 | 7 | 7.762 | -0.762 | 29.40 | 1.91 | 0.00 |
| Cl11 | 1 | 0.904 0.433 0.394 | 7 | 7.631 | -0.631 | 26.57 | 1.85 | +0.03 |
| Cl12 | 1 | 0.721 0.772 0.225 | 7 | 7.654 | -0.654 | 28.56 | 1.90 | 0.00 |
| Cl13 | 1 | 0.216 0.368 0.474 | 7 | 7.652 | -0.652 | 23.66 | 1.78 | 0.00 |
| Cl14 | 1 | 0.145 0.505 0.802 | 7 | 7.499 | -0.499 | 27.29 | 1.87 | 0.00 |
| Cl15 | 1 | 0.050 0.301 0.782 | 7 | 7.617 | -0.617 | 23.81 | 1.78 | 0.00 |
| Cl16 | 1 | 0.845 0.565 0.667 | 7 | 7.770 | -0.770 | 27.43 | 1.87 | 0.00 |
| Cl17 | 1 | 0.296 0.156 0.970 | 7 | 7.621 | -0.621 | 30.31 | 1.93 | +0.03 |
| Cl18 | 1 | 0.258 0.269 0.241 | 7 | 7.670 | -0.670 | 27.83 | 1.88 | 0.00 |
| Cl19 | 1 | 0.132 0.972 0.305 | 7 | 7.769 | -0.769 | 29.28 | 1.91 | 0.00 |
| Cl20 | 1 | 0.959 0.321 0.126 | 7 | 7.763 | -0.763 | 30.36 | 1.94 | 0.00 |
| Cl21 | 1 | 0.439 0.917 0.373 | 7 | 7.660 | -0.660 | 27.35 | 1.87 | 0.00 |
| Cl22 | 1 | 0.349 0.017 0.700 | 7 | 7.635 | -0.635 | 29.85 | 1.92 | +0.03 |
| Cl23 | 1 | 0.233 0.743 0.778 | 7 | 7.495 | -0.495 | 29.40 | 1.91 | 0.00 |
| Cl24 | 1 | 0.070 0.103 0.563 | 7 | 7.634 | -0.634 | 26.86 | 1.86 | +0.03 |
| Cl25 | 1 | 0.524 0.708 0.844 | 7 | 7.773 | -0.773 | 31.11 | 1.95 | 0.00 |
| Cl26 | 1 | 0.475 0.817 0.147 | 7 | 7.662 | -0.662 | 28.03 | 1.88 | 0.00 |
| Cl27 | 1 | 0.354 0.494 0.200 | 7 | 7.708 | -0.708 | 31.64 | 1.96 | 0.00 |
| Cl28 | 1 | 0.172 0.846 0.051 | 7 | 7.539 | -0.539 | 29.88 | 1.92 | 0.00 |
| Cl29 | 1 | 0.625 0.479 0.285 | 7 | 7.761 | -0.761 | 28.15 | 1.89 | 0.00 |
| Cl30 | 1 | 0.565 0.609 0.578 | 7 | 7.761 | -0.761 | 30.08 | 1.93 | 0.00 |
| Cl31 | 1 | 0.444 0.313 0.639 | 7 | 7.626 | -0.626 | 28.98 | 1.91 | +0.03 |
| Cl32 | 1 | 0.294 0.653 0.470 | 7 | 7.797 | -0.797 | 34.22 | 2.01 | 0.00 |
| Cl33 | 1 | 0.722 0.274 0.733 | 7 | 7.600 | -0.600 | 30.25 | 1.93 | +0.03 |
| Cl34 | 1 | 0.699 0.355 0.017 | 7 | 7.771 | -0.771 | 32.63 | 1.98 | 0.00 |
| Cl35 | 1 | 0.582 0.040 0.095 | 7 | 7.706 | -0.706 | 32.17 | 1.97 | 0.00 |
| Cl36 | 1 | 0.390 0.452 0.895 | 7 | 7.489 | -0.489 | 29.60 | 1.92 | 0.00 |

For an error bar the charges were found again in r²SCAN+U with lighter settings: 500 eV, a 1×1×1 mesh, a grid of 160×160×160 points and no rVV10.

```
* Integrated atomic properties
# Integrable properties 1 to 4
# Id   cp   ncp   Name  Z   mult     Volume            Pop             Lap          electrons
  1    1    1      B    5   --   1.82122481E+01  3.00414615E+00  3.80834823E-01  1.01020605E+00
  2    2    2      B    5   --   1.81943498E+01  3.00944118E+00  2.50134880E-01  1.00769196E+00
  3    3    3      Al   13  --   3.23079311E+01  1.09890297E+01  7.65474822E-01  6.16222287E-01
  4    4    4      Al   13  --   3.21659970E+01  1.07520782E+01  1.15278175E+00  6.14401491E-01
  5    5    5      Al   13  --   3.24751546E+01  1.04164880E+01 -2.80762652E-01  6.15557850E-01
  6    6    6      P    15  --   8.04671465E+01  1.34429925E+01 -1.25606938E+00  3.35205876E+00
  7    7    7      P    15  --   4.31835990E+01  1.19670926E+01 -1.05176889E-01  2.18370059E+00
  8    8    8      Cl   17  --   1.98215950E+02  1.72824522E+01 -1.28626425E-01  7.53045413E+00
  9    9    9      Cl   17  --   1.74729136E+02  1.84492481E+01 -1.40699414E+00  7.61809556E+00
  10   10   10     Cl   17  --   1.99718898E+02  1.72742463E+01  9.34362605E+00  7.76147675E+00
  11   11   11     Cl   17  --   1.84243264E+02  1.73983261E+01 -1.05396181E+01  7.65397291E+00
  12   12   12     Cl   17  --   2.15362971E+02  1.77130220E+01 -6.33201891E-01  7.77074842E+00
  13   13   13     Cl   17  --   2.20751468E+02  1.74324999E+01  7.67738514E-01  7.54159688E+00
  14   14   14     Cl   17  --   2.13772377E+02  1.85736542E+01  1.77769288E+00  7.77460560E+00
  15   15   15     Cl   17  --   1.84065892E+02  1.72936573E+01 -1.58884762E+00  7.61701390E+00
  16   16   16     Cl   17  --   2.04287384E+02  1.72536688E+01 -2.51824748E+00  7.49726270E+00
  17   17   17     Cl   17  --   1.98283105E+02  1.76322439E+01 -7.13928540E-01  7.76026063E+00
  18   18   18     Cl   17  --   1.79278491E+02  1.80004336E+01 -1.08687730E+00  7.63077698E+00
  19   19   19     Cl   17  --   1.92708623E+02  1.74112910E+01  1.77462342E+00  7.65276227E+00
  20   20   20     Cl   17  --   1.59694820E+02  1.74518873E+01 -4.36902926E-01  7.64994718E+00
  21   21   21     Cl   17  --   1.84132097E+02  1.74287434E+01 -1.47830988E+00  7.49606114E+00
  22   22   22     Cl   17  --   1.60713878E+02  1.78679338E+01  7.18530085E+00  7.61712076E+00
  23   23   23     Cl   17  --   1.85089421E+02  1.76617204E+01  1.19482884E+00  7.76949326E+00
  24   24   24     Cl   17  --   2.04565569E+02  1.73749063E+01  2.53080226E+00  7.62158499E+00
  25   25   25     Cl   17  --   1.87693365E+02  1.74873967E+01 -1.03460689E+00  7.66834425E+00
  26   26   26     Cl   17  --   1.97438998E+02  1.75367065E+01  8.42705216E+00  7.76701161E+00
  27   27   27     Cl   17  --   2.04922475E+02  1.74586657E+01 -1.97372864E+00  7.76221664E+00
  28   28   28     Cl   17  --   1.84496108E+02  1.72485820E+01  3.40546722E-01  7.65719975E+00
  29   29   29     Cl   17  --   2.01523566E+02  1.77561014E+01 -2.10908021E+00  7.63458309E+00
  30   30   30     Cl   17  --   1.98347506E+02  1.72388939E+01  8.47081091E-01  7.49214050E+00
  31   31   31     Cl   17  --   1.81213423E+02  1.74094572E+01  4.82963367E-01  7.63416085E+00
  32   32   32     Cl   17  --   2.09950423E+02  1.84335434E+01 -7.89552536E-01  7.77212152E+00
  33   33   33     Cl   17  --   1.89141194E+02  1.73202773E+01 -2.08813306E-01  7.65946857E+00
  34   34   34     Cl   17  --   2.13463661E+02  1.76377770E+01  9.70773139E-01  7.70529211E+00
  35   35   35     Cl   17  --   2.01616003E+02  1.72694986E+01 -4.25287377E-01  7.54008880E+00
  36   36   36     Cl   17  --   1.89907024E+02  1.73702156E+01 -7.27305572E-01  7.76072071E+00
  37   37   37     Cl   17  --   2.02902183E+02  1.72729551E+01 -2.74837648E+00  7.75942615E+00
  38   38   38     Cl   17  --   1.95599272E+02  1.82423351E+01  2.64834212E+00  7.62619582E+00
  39   39   39     Cl   17  --   2.30903552E+02  1.76544760E+01  2.77038618E+00  7.79633070E+00
  40   40   40     Cl   17  --   2.04229000E+02  1.73043611E+01 -2.58778242E+00  7.60019104E+00
  41   41   41     Cl   17  --   2.20212408E+02  1.75259263E+01  1.82615631E-01  7.77079492E+00
  42   42   42     Cl   17  --   2.16954855E+02  1.74333070E+01  2.28228262E+00  7.70240712E+00
  43   43   43     Cl   17  --   1.99875361E+02  1.71062842E+01 -9.38175067E-01  7.48728501E+00
  44   44   44     Co   27  --   8.29758096E+01  2.47690691E+01  4.98894923E-01  1.57891209E+01
  45   45   45     Co   27  --   8.44886760E+01  2.92896313E+01  2.67217693E+00  1.58010289E+01
  46   46   46     Cu   29  --   9.64096107E+01  3.41715413E+01 -1.36744859E+00  1.03570290E+01
  47   47   47     Cu   29  --   1.02723617E+02  2.73528437E+01  5.54936011E-01  1.03436894E+01
  48   48   48     Cu   29  --   9.99567895E+01  2.77428976E+01  4.45420968E-01  1.03476555E+01
  49   49   49     Cu   29  --   9.53119071E+01  2.76741136E+01 -1.51307611E+00  1.03575762E+01
  50   50   50     Cu   29  --   1.00276669E+02  3.31658187E+01 -5.24679234E+00  1.03412883E+01
  51   51   51     Cu   29  --   9.22469524E+01  2.85491838E+01 -8.12517978E-01  1.04234528E+01
  52   52   52     Cu   29  --   9.84115450E+01  2.72549173E+01  2.85932944E-01  1.03474804E+01
  53   53   53     Cu   29  --   1.02589824E+02  3.64192945E+01  1.92926977E-01  1.03592064E+01
  54   54   54     Cu   29  --   9.97006384E+01  2.89326630E+01 -6.07006410E+00  1.03734205E+01
------------------------------------------------------------------------------------------------
  Sum                            8.40210219E+03  1.02110994E+03  4.19220214E-12  4.10000000E+02
```

critic2 took 16.0 s, reading the grids included, with 16 threads (AMD EPYC).

Then they were found with those settings in the hybrid HSE06, with no U.

```
       N       E                     dE             d eps       ncg     rms          rms(c)
DAV:   1    -0.238624653124E+03   -0.23862E+03   -0.74338E+00  1536   0.236E+01    0.966E+00
DAV:   2    -0.238735234796E+03   -0.11058E+00   -0.21203E+00  1696   0.149E+01    0.971E+00
DAV:   3    -0.238720126269E+03    0.15109E-01   -0.27672E-01  1728   0.664E+00    0.834E+00
DAV:   4    -0.238719628825E+03    0.49744E-03   -0.43047E-02  1536   0.904E-01    0.645E+00
DAV:   5    -0.238714679490E+03    0.49493E-02   -0.56546E-03  1008   0.128E+00    0.483E+00
DAV:   6    -0.238712122886E+03    0.25566E-02   -0.22745E-03   720   0.682E-01    0.362E+00
DAV:   7    -0.238710882260E+03    0.12406E-02   -0.25417E-03   720   0.361E-01    0.270E+00
DAV:   8    -0.238710196226E+03    0.68603E-03   -0.89734E-04   544   0.342E-01    0.203E+00
DAV:   9    -0.238709862414E+03    0.33381E-03   -0.11085E-03   576   0.328E-01    0.150E+00
DAV:  10    -0.238709716819E+03    0.14560E-03   -0.87721E-04   544   0.312E-01    0.112E+00
DAV:  11    -0.238709668687E+03    0.48133E-04   -0.75483E-04   544   0.326E-01    0.838E-01
DAV:  12    -0.238709687994E+03   -0.19307E-04   -0.82300E-04   576   0.287E-01    0.625E-01
DAV:  13    -0.238709718949E+03   -0.30955E-04   -0.55155E-04   544   0.302E-01    0.466E-01
DAV:  14    -0.238709758072E+03   -0.39123E-04   -0.50085E-04   544   0.249E-01
   1 F= -.23870976E+03 E0= -.23870976E+03  d E =-.407317E-24  mag=     6.0000
```

```
* Integrated atomic properties
# Integrable properties 1 to 4
# Id   cp   ncp   Name  Z   mult     Volume            Pop             Lap          electrons
  1    1    1      B    5   --   1.82344531E+01  3.00766794E+00  3.44638315E-01  1.01390352E+00
  2    2    2      B    5   --   1.82399789E+01  3.01413805E+00  2.34629484E-01  1.01260129E+00
  3    3    3      Al   13  --   3.28412592E+01  1.10075031E+01  6.40834544E-01  6.34153551E-01
  4    4    4      Al   13  --   3.27357069E+01  1.07715967E+01  1.09224800E+00  6.33404159E-01
  5    5    5      Al   13  --   3.30275025E+01  1.04354984E+01 -2.42377858E-01  6.33999170E-01
  6    6    6      P    15  --   7.93858154E+01  1.34052382E+01 -1.32657660E+00  3.31471420E+00
  7    7    7      P    15  --   4.30152514E+01  1.19721703E+01 -1.16936005E-01  2.18841542E+00
  8    8    8      Cl   17  --   1.98450916E+02  1.72821054E+01 -1.47097056E-02  7.53106400E+00
  9    9    9      Cl   17  --   1.74666012E+02  1.84353155E+01 -1.26987735E+00  7.60448523E+00
  10   10   10     Cl   17  --   1.99885692E+02  1.72638110E+01  8.52351474E+00  7.75174059E+00
  11   11   11     Cl   17  --   1.84458306E+02  1.73906704E+01 -1.03368710E+01  7.64694201E+00
  12   12   12     Cl   17  --   2.15530268E+02  1.77048545E+01 -5.09468872E-01  7.76249477E+00
  13   13   13     Cl   17  --   2.21349182E+02  1.74330371E+01  4.97699860E-01  7.54279784E+00
  14   14   14     Cl   17  --   2.13881771E+02  1.85648620E+01  1.79149340E+00  7.76518614E+00
  15   15   15     Cl   17  --   1.84054064E+02  1.72813519E+01 -1.77075744E+00  7.60449810E+00
  16   16   16     Cl   17  --   2.04465333E+02  1.72483155E+01 -2.59313322E+00  7.49218119E+00
  17   17   17     Cl   17  --   1.98356167E+02  1.76234348E+01 -6.35935718E-01  7.75171629E+00
  18   18   18     Cl   17  --   1.79271193E+02  1.79862999E+01 -9.87767980E-01  7.61693025E+00
  19   19   19     Cl   17  --   1.92929209E+02  1.74056055E+01  2.01966964E+00  7.64745098E+00
  20   20   20     Cl   17  --   1.59850229E+02  1.74399332E+01 -8.82383056E-01  7.63815597E+00
  21   21   21     Cl   17  --   1.84057948E+02  1.74203225E+01 -1.32336209E+00  7.48786733E+00
  22   22   22     Cl   17  --   1.61258855E+02  1.78622127E+01  7.36999405E+00  7.61055508E+00
  23   23   23     Cl   17  --   1.85312055E+02  1.76502775E+01  1.16927612E+00  7.75807509E+00
  24   24   24     Cl   17  --   2.04771282E+02  1.73716100E+01  1.50001100E+00  7.61741330E+00
  25   25   25     Cl   17  --   1.87785192E+02  1.74807226E+01 -1.09459539E+00  7.66174665E+00
  26   26   26     Cl   17  --   1.97540597E+02  1.75280425E+01  8.68313351E+00  7.75885112E+00
  27   27   27     Cl   17  --   2.05105048E+02  1.74526030E+01 -2.01566992E+00  7.75575228E+00
  28   28   28     Cl   17  --   1.84721495E+02  1.72418123E+01  1.53019867E-01  7.65108516E+00
  29   29   29     Cl   17  --   2.01972535E+02  1.77513535E+01 -2.02011469E+00  7.62940090E+00
  30   30   30     Cl   17  --   1.98426633E+02  1.72331319E+01  9.62999935E-01  7.48681567E+00
  31   31   31     Cl   17  --   1.81309504E+02  1.73959828E+01  3.52625359E-01  7.62067783E+00
  32   32   32     Cl   17  --   2.09973804E+02  1.84242203E+01 -9.73608868E-01  7.76253371E+00
  33   33   33     Cl   17  --   1.89395066E+02  1.73137029E+01 -2.46532857E-01  7.65333630E+00
  34   34   34     Cl   17  --   2.13680114E+02  1.76355169E+01  9.84761597E-01  7.70286741E+00
  35   35   35     Cl   17  --   2.01836852E+02  1.72704501E+01 -2.60733791E-01  7.54152835E+00
  36   36   36     Cl   17  --   1.89964080E+02  1.73580885E+01 -8.03159674E-01  7.74900022E+00
  37   37   37     Cl   17  --   2.02905816E+02  1.72633669E+01 -2.65061576E+00  7.75003852E+00
  38   38   38     Cl   17  --   1.95687358E+02  1.82364213E+01  2.66223581E+00  7.61987601E+00
  39   39   39     Cl   17  --   2.30951712E+02  1.76495503E+01  2.80243147E+00  7.79147985E+00
  40   40   40     Cl   17  --   2.04247729E+02  1.72963271E+01 -1.83050385E+00  7.59226994E+00
  41   41   41     Cl   17  --   2.20433007E+02  1.75181456E+01  2.06952608E-01  7.76290616E+00
  42   42   42     Cl   17  --   2.17162381E+02  1.74308671E+01  2.28782497E+00  7.70048870E+00
  43   43   43     Cl   17  --   1.99881792E+02  1.70995049E+01 -8.97486843E-01  7.48084101E+00
  44   44   44     Co   27  --   8.35944454E+01  2.47739662E+01  4.34772815E-01  1.57944781E+01
  45   45   45     Co   27  --   8.48627535E+01  2.92829388E+01  2.34871876E+00  1.57946617E+01
  46   46   46     Cu   29  --   9.56994250E+01  3.41981542E+01 -7.78293456E-01  1.03832834E+01
  47   47   47     Cu   29  --   1.01595892E+02  2.73761982E+01  4.92459761E-01  1.03664752E+01
  48   48   48     Cu   29  --   9.90762480E+01  2.77667461E+01  5.03806362E-01  1.03711586E+01
  49   49   49     Cu   29  --   9.47774030E+01  2.77030324E+01 -1.29353826E+00  1.03859318E+01
  50   50   50     Cu   29  --   9.93749579E+01  3.31901357E+01 -4.88189303E+00  1.03653685E+01
  51   51   51     Cu   29  --   9.20112160E+01  2.85834301E+01  6.17998345E-02  1.04575169E+01
  52   52   52     Cu   29  --   9.75922499E+01  2.72788805E+01  2.41322127E-01  1.03709167E+01
  53   53   53     Cu   29  --   1.01677067E+02  3.64424947E+01  9.27216252E-02  1.03822741E+01
  54   54   54     Cu   29  --   9.88313621E+01  2.89554408E+01 -6.69869230E+00  1.03956939E+01
------------------------------------------------------------------------------------------------
  Sum                            8.40210219E+03  1.02110906E+03  1.73887571E-11  4.10000000E+02
```

The error bar is the root of the sum of the squares of the two changes in each element's mean. It covers the settings and the choice between these two functionals, and not the choice of how to divide space.

| Element | First run (e) | Lighter settings (e) | HSE06 (e) | ± |
| --- | --- | --- | --- | --- |
| Al | +2.389 | +2.385 | +2.366 | 0.019 |
| Co | +1.204 | +1.205 | +1.205 | 0.001 |
| Cu | +0.639 | +0.639 | +0.613 | 0.025 |
| B | +2.001 | +1.991 | +1.987 | 0.011 |
| P | +2.234 | +2.232 | +2.248 | 0.016 |
| Cl | -0.661 | -0.660 | -0.653 | 0.007 |

Hirshfeld's rule divides space otherwise. It shares the density at each point among the atoms in proportion to their free, neutral densities, and usually gives smaller charges. Here it was applied to the smooth valence density of the first run.

```
* Integrated atomic properties
# Integrable properties 1 to 4
# Id   cp   ncp   Name  Z   mult     Volume            Pop             Lap          electrons
  1    1    1      B    5   --   7.96719080E+01  4.91838784E+00  2.27933035E+00  2.89964252E+00
  2    2    2      B    5   --   8.03465233E+01  4.90128197E+00  2.29249548E+00  2.89857890E+00
  3    3    3      Al   13  --   1.60839321E+02  1.26776921E+01  3.32979561E+00  2.72438207E+00
  4    4    4      Al   13  --   1.68519182E+02  1.25998120E+01  3.34919672E+00  2.74033342E+00
  5    5    5      Al   13  --   1.65550209E+02  1.25986101E+01  3.33251674E+00  2.72397479E+00
  6    6    6      P    15  --   1.35838743E+02  1.48170667E+01  2.47713819E+00  4.79750291E+00
  7    7    7      P    15  --   1.32590953E+02  1.44385849E+01  2.69703052E+00  4.63832179E+00
  8    8    8      Cl   17  --   1.78232724E+02  1.68051156E+01 -6.78332675E-01  7.02244780E+00
  9    9    9      Cl   17  --   1.42720694E+02  1.70933365E+01 -4.94326009E-01  7.11365337E+00
  10   10   10     Cl   17  --   1.59889463E+02  1.71062604E+01 -9.01311732E-01  7.10831435E+00
  11   11   11     Cl   17  --   1.58740088E+02  1.75030337E+01 -6.67849591E-01  7.04845873E+00
  12   12   12     Cl   17  --   1.72957124E+02  1.69964654E+01 -8.94205232E-01  7.13964104E+00
  13   13   13     Cl   17  --   1.97059137E+02  1.73567843E+01 -7.01720205E-01  7.03932819E+00
  14   14   14     Cl   17  --   1.70939386E+02  1.69277491E+01 -9.20932779E-01  7.13599500E+00
  15   15   15     Cl   17  --   1.50291572E+02  1.71157979E+01 -4.72787054E-01  7.11714670E+00
  16   16   16     Cl   17  --   1.87304247E+02  1.67926359E+01 -6.30566351E-01  6.91338711E+00
  17   17   17     Cl   17  --   1.59313959E+02  1.69791910E+01 -8.53135488E-01  7.13301309E+00
  18   18   18     Cl   17  --   1.44482736E+02  1.68837886E+01 -5.20105890E-01  7.12382267E+00
  19   19   19     Cl   17  --   1.65787899E+02  1.68972874E+01 -6.57422168E-01  7.08136020E+00
  20   20   20     Cl   17  --   1.35993650E+02  1.68327664E+01 -6.88360366E-01  7.02720843E+00
  21   21   21     Cl   17  --   1.67657919E+02  1.68688433E+01 -6.26109679E-01  6.90394672E+00
  22   22   22     Cl   17  --   1.33626074E+02  1.69431710E+01 -3.75942760E-01  7.16461142E+00
  23   23   23     Cl   17  --   1.45833739E+02  1.70904419E+01 -9.73630689E-01  7.09720454E+00
  24   24   24     Cl   17  --   1.69808720E+02  1.78186980E+01 -4.99253538E-01  7.19249383E+00
  25   25   25     Cl   17  --   1.62362199E+02  1.69449130E+01 -6.79191050E-01  7.06667704E+00
  26   26   26     Cl   17  --   1.57527459E+02  1.69573448E+01 -9.32003340E-01  7.12565578E+00
  27   27   27     Cl   17  --   1.64794572E+02  1.71603114E+01 -9.22584301E-01  7.12837024E+00
  28   28   28     Cl   17  --   1.58687797E+02  1.68211447E+01 -6.87404290E-01  7.06264527E+00
  29   29   29     Cl   17  --   1.63929579E+02  1.72127541E+01 -5.18487220E-01  7.18561610E+00
  30   30   30     Cl   17  --   1.82123635E+02  1.67017551E+01 -6.35079998E-01  6.90420956E+00
  31   31   31     Cl   17  --   1.46042932E+02  1.68248076E+01 -5.24097615E-01  7.12760392E+00
  32   32   32     Cl   17  --   1.67447246E+02  1.69661108E+01 -9.15747294E-01  7.13206176E+00
  33   33   33     Cl   17  --   1.62136921E+02  1.68353236E+01 -6.87279243E-01  7.05866889E+00
  34   34   34     Cl   17  --   1.86312202E+02  1.72815842E+01 -7.36147469E-01  7.11574598E+00
  35   35   35     Cl   17  --   1.80754409E+02  1.71483166E+01 -6.88151003E-01  7.04901556E+00
  36   36   36     Cl   17  --   1.49546688E+02  1.73877247E+01 -9.65228008E-01  7.08769917E+00
  37   37   37     Cl   17  --   1.63158920E+02  1.68739668E+01 -8.74388221E-01  7.11943640E+00
  38   38   38     Cl   17  --   1.62749171E+02  1.70782635E+01 -4.66905704E-01  7.19217628E+00
  39   39   39     Cl   17  --   1.86174548E+02  1.71205807E+01 -8.97834874E-01  7.19617763E+00
  40   40   40     Cl   17  --   1.68910403E+02  1.69406917E+01 -4.27386372E-01  7.16143013E+00
  41   41   41     Cl   17  --   1.75304249E+02  1.70099961E+01 -9.38099251E-01  7.12491756E+00
  42   42   42     Cl   17  --   1.91911001E+02  1.76272817E+01 -7.05778092E-01  7.11285198E+00
  43   43   43     Cl   17  --   1.85143766E+02  1.68408987E+01 -6.22789314E-01  6.89551247E+00
  44   44   44     Co   27  --   1.56537554E+02  2.58921641E+01  1.45463238E+00  1.68033247E+01
  45   45   45     Co   27  --   1.54731718E+02  2.61250941E+01  1.42638244E+00  1.67903281E+01
  46   46   46     Cu   29  --   1.31294244E+02  2.79258311E+01  3.08627331E-01  1.08652995E+01
  47   47   47     Cu   29  --   1.45212284E+02  2.89538083E+01  3.93869846E-01  1.08551180E+01
  48   48   48     Cu   29  --   1.36582867E+02  2.84730845E+01  3.69662669E-01  1.08583161E+01
  49   49   49     Cu   29  --   1.29902951E+02  2.91181939E+01  3.57556392E-01  1.08826788E+01
  50   50   50     Cu   29  --   1.38145198E+02  2.79455315E+01  4.15757661E-01  1.08575636E+01
  51   51   51     Cu   29  --   1.23024171E+02  2.81876301E+01 -1.60727132E-01  1.08656995E+01
  52   52   52     Cu   29  --   1.33277715E+02  3.24098769E+01  3.41165495E-01  1.08589060E+01
  53   53   53     Cu   29  --   1.39110954E+02  2.83156372E+01  3.69682398E-01  1.08607754E+01
  54   54   54     Cu   29  --   1.35268863E+02  2.85855144E+01  3.46461776E-01  1.08707507E+01
------------------------------------------------------------------------------------------------
  Sum                            8.40210219E+03  1.00262894E+03  1.18278720E-10  4.10000002E+02
```

critic2 took 58.0 s, reading the grids included, with 16 threads (AMD EPYC).

| Element | Valence | Mean N | Hirshfeld charge (e) | Bader charge (e) |
| --- | --- | --- | --- | --- |
| Al | 3 | 2.730 | +0.270 | +2.389 |
| Co | 17 | 16.797 | +0.203 | +1.204 |
| Cu | 11 | 10.864 | +0.136 | +0.639 |
| B | 3 | 2.899 | +0.101 | +2.001 |
| P | 5 | 4.718 | +0.282 | +2.234 |
| Cl | 7 | 7.089 | -0.089 | -0.661 |

The nominal charges are oxidation states that were assumed with the composition, and not calculated, so they need not be this structure's. Against them the mean Bader charges are Al +2.39 for +3 (80%), Co +1.20 for +3 (40%), Cu +0.64 for +1 (64%), B +2.00 for +3 (67%), P +2.23 for +3 (74%) and Cl -0.66 for -1 (66%).

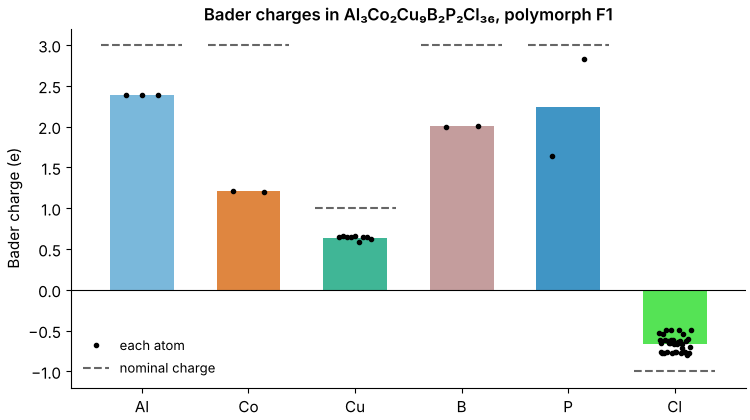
Ordering F1-2 (P1). The Bader charge of each atom (dots) and each element's mean (bars), with the assumed nominal charges (dashed).

Neighbours are pairs with no third atom in the sphere that they span, and within 1.2 times either atom's nearest distance, with each distance scaled by the two covalent radii. A contact with under a fifth of the density of the densest one between the same elements is left out, as is one whose line dips twice. Along each pair's straight line the density of all electrons was interpolated, and its least value found. That lies close to the bond critical point of an unbent bond. It is low where closed shells touch, and higher where electrons are shared. Its place divides the distance into two radii.

| Pair | Distance (Å) | In the cell | Least density (e/Å³) | First radius (Å) | Second radius (Å) |
| --- | --- | --- | --- | --- | --- |
| P2–Cl14 | 1.938 | 1 | 1.129 | 0.72 | 1.22 |
| P2–Cl36 | 1.943 | 1 | 1.112 | 0.72 | 1.22 |
| P2–Cl23 | 1.948 | 1 | 1.102 | 0.72 | 1.23 |
| P2–Cl9 | 1.953 | 1 | 1.093 | 0.72 | 1.23 |
| P1–Cl1 | 2.025 | 1 | 0.948 | 0.77 | 1.26 |
| P1–Cl28 | 2.044 | 1 | 0.915 | 0.78 | 1.27 |
| P1–Cl6 | 2.048 | 1 | 0.915 | 0.78 | 1.27 |
| B2–Cl35 | 1.792 | 1 | 0.981 | 0.52 | 1.27 |
| B1–Cl27 | 1.802 | 1 | 0.960 | 0.52 | 1.28 |
| B1–Cl18 | 1.871 | 1 | 0.828 | 0.54 | 1.33 |
| B1–Cl4 | 1.874 | 1 | 0.825 | 0.54 | 1.33 |
| B2–Cl21 | 1.884 | 1 | 0.803 | 0.55 | 1.34 |
| B2–Cl26 | 1.887 | 1 | 0.800 | 0.55 | 1.34 |
| B2–Cl12 | 1.911 | 1 | 0.755 | 0.55 | 1.36 |
| B1–Cl13 | 1.921 | 1 | 0.740 | 0.56 | 1.36 |
| Cu6–P1 | 2.120 | 1 | 0.733 | 1.02 | 1.10 |
| Co2–Cl33 | 2.238 | 1 | 0.524 | 1.01 | 1.23 |
| Co1–Cl31 | 2.256 | 1 | 0.500 | 1.02 | 1.24 |
| Co1–Cl17 | 2.260 | 1 | 0.496 | 1.02 | 1.24 |
| Co1–Cl22 | 2.263 | 1 | 0.491 | 1.00 | 1.27 |
| Co2–Cl2 | 2.286 | 1 | 0.467 | 1.01 | 1.28 |
| Co2–Cl24 | 2.288 | 1 | 0.463 | 1.01 | 1.28 |
| Co2–Cl11 | 2.297 | 1 | 0.452 | 1.01 | 1.29 |
| Co1–Cl8 | 2.300 | 1 | 0.448 | 1.01 | 1.29 |
| Al2–Cl32 | 2.103 | 1 | 0.524 | 0.80 | 1.30 |
| Al1–Cl3 | 2.141 | 1 | 0.483 | 0.81 | 1.33 |
| Al3–Cl34 | 2.143 | 1 | 0.480 | 0.81 | 1.33 |
| Al1–Cl30 | 2.155 | 1 | 0.468 | 0.82 | 1.34 |
| Al3–Cl7 | 2.155 | 1 | 0.467 | 0.82 | 1.34 |
| Al3–Cl20 | 2.155 | 1 | 0.467 | 0.82 | 1.34 |
| Al1–Cl25 | 2.160 | 1 | 0.463 | 0.82 | 1.34 |
| Al1–Cl16 | 2.163 | 1 | 0.457 | 0.82 | 1.34 |
| Al2–Cl19 | 2.166 | 1 | 0.456 | 0.82 | 1.34 |
| Al2–Cl10 | 2.172 | 1 | 0.446 | 0.80 | 1.37 |
| Al2–Cl5 | 2.173 | 1 | 0.447 | 0.80 | 1.37 |
| Al3–Cl29 | 2.178 | 1 | 0.445 | 0.81 | 1.37 |
| Cu9–Cl33 | 2.167 | 1 | 0.609 | 1.00 | 1.17 |
| Cu4–Cl22 | 2.202 | 1 | 0.560 | 1.01 | 1.19 |
| Cu9–Cl15 | 2.205 | 1 | 0.556 | 1.01 | 1.19 |
| Cu8–Cl31 | 2.208 | 1 | 0.555 | 1.02 | 1.19 |
| Cu6–Cl17 | 2.247 | 1 | 0.511 | 1.03 | 1.21 |
| Cu2–Cl8 | 2.256 | 1 | 0.495 | 1.04 | 1.22 |
| Cu3–Cl12 | 2.257 | 1 | 0.495 | 1.04 | 1.22 |
| Cu8–Cl4 | 2.257 | 1 | 0.493 | 1.04 | 1.22 |
| Cu4–Cl24 | 2.260 | 1 | 0.489 | 1.04 | 1.22 |
| Cu1–Cl2 | 2.267 | 1 | 0.485 | 1.04 | 1.22 |
| Cu7–Cl11 | 2.270 | 1 | 0.481 | 1.04 | 1.23 |
| Cu2–Cl26 | 2.271 | 1 | 0.481 | 1.04 | 1.23 |
| Cu1–Cl8 | 2.274 | 1 | 0.478 | 1.05 | 1.23 |
| Cu5–Cl21 | 2.276 | 1 | 0.474 | 1.05 | 1.23 |
| Cu8–Cl2 | 2.289 | 1 | 0.461 | 1.05 | 1.24 |
| Cu7–Cl10 | 2.290 | 1 | 0.457 | 1.05 | 1.24 |
| Cu6–Cl15 | 2.296 | 1 | 0.458 | 1.06 | 1.24 |
| Cu7–Cl13 | 2.300 | 1 | 0.450 | 1.06 | 1.24 |
| Cu3–Cl11 | 2.301 | 1 | 0.449 | 1.06 | 1.24 |
| Cu5–Cl18 | 2.308 | 1 | 0.442 | 1.06 | 1.25 |
| Cu3–Cl30 | 2.325 | 1 | 0.422 | 1.07 | 1.26 |
| Cu5–Cl24 | 2.325 | 1 | 0.427 | 1.07 | 1.26 |
| Cu1–Cl5 | 2.335 | 1 | 0.416 | 1.07 | 1.26 |
| Cu1–Cl3 | 2.338 | 1 | 0.411 | 1.08 | 1.26 |
| Cu4–Cl15 | 2.354 | 1 | 0.403 | 1.08 | 1.27 |
| Cu5–Cl19 | 2.365 | 1 | 0.389 | 1.09 | 1.28 |
| Cu2–Cl25 | 2.373 | 1 | 0.381 | 1.09 | 1.28 |
| Cu7–Cl16 | 2.377 | 1 | 0.378 | 1.09 | 1.28 |
| Cu3–Cl29 | 2.381 | 1 | 0.376 | 1.10 | 1.29 |
| Cu6–Cl20 | 2.392 | 1 | 0.365 | 1.08 | 1.32 |
| Cu2–Cl7 | 2.393 | 1 | 0.364 | 1.10 | 1.29 |
| Cu4–Cl13 | 2.400 | 1 | 0.363 | 1.08 | 1.32 |
| Cu9–Cl34 | 2.429 | 1 | 0.339 | 1.12 | 1.31 |
| Cu8–Cl29 | 2.666 | 1 | 0.209 | 1.23 | 1.44 |
| Cu9–Cl16 | 2.667 | 1 | 0.211 | 1.23 | 1.44 |

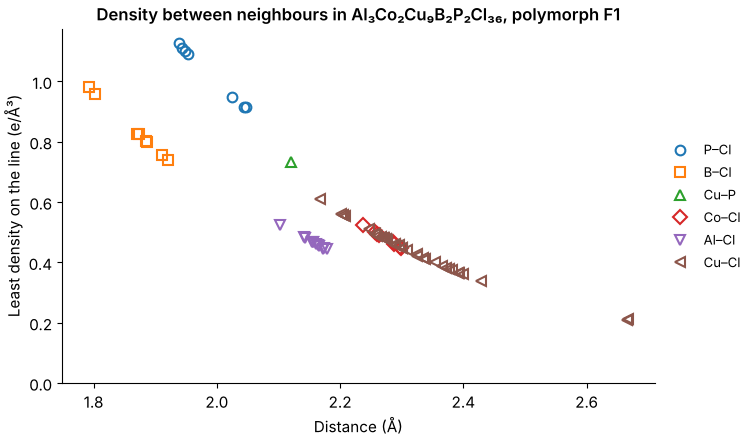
Ordering F1-2 (P1). The least electron density on the straight line between each pair of neighbours, against their distance.

This is the density in e/Å³ along the densest contact of each pair of elements, against the share of the way from the first atom to the second.

| Share | P–Cl, 1.94 Å | B–Cl, 1.79 Å | Cu–P, 2.12 Å | Co–Cl, 2.24 Å | Al–Cl, 2.10 Å | Cu–Cl, 2.17 Å |
| --- | --- | --- | --- | --- | --- | --- |
| 0.15 | 20.7 | 4.35 | 34.4 | 22.7 | 16.5 | 32.5 |
| 0.20 | 6.04 | 1.55 | 15.5 | 10.7 | 5.63 | 14.1 |
| 0.25 | 2.15 | 1.03 | 6.31 | 4.41 | 1.96 | 5.58 |
| 0.30 | 1.28 | 0.982 | 2.71 | 1.86 | 0.837 | 2.33 |
| 0.35 | 1.14 | 1.02 | 1.37 | 0.91 | 0.55 | 1.14 |
| 0.40 | 1.14 | 1.08 | 0.892 | 0.587 | 0.535 | 0.72 |
| 0.45 | 1.19 | 1.17 | 0.749 | 0.524 | 0.62 | 0.611 |
| 0.50 | 1.26 | 1.3 | 0.744 | 0.587 | 0.763 | 0.652 |
| 0.55 | 1.38 | 1.48 | 0.822 | 0.739 | 0.959 | 0.802 |
| 0.60 | 1.55 | 1.69 | 0.933 | 0.973 | 1.21 | 1.04 |
| 0.65 | 1.75 | 1.92 | 1.05 | 1.29 | 1.52 | 1.36 |
| 0.70 | 1.97 | 2.16 | 1.19 | 1.67 | 1.85 | 1.73 |
| 0.75 | 2.37 | 2.85 | 1.62 | 2.04 | 2.18 | 2.09 |
| 0.80 | 4.63 | 6.61 | 3.9 | 2.83 | 3.41 | 3.08 |
| 0.85 | 17.6 | 24.6 | 14.6 | 8.94 | 12.1 | 10.4 |

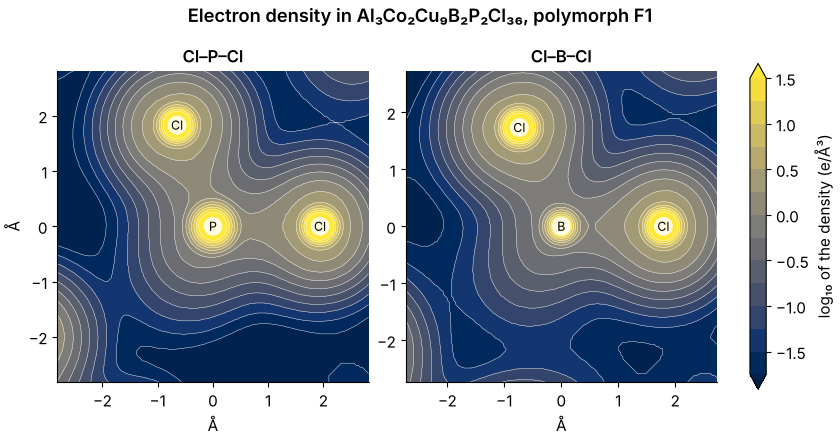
Ordering F1-2 (P1). The density of all electrons in planes through Cl–P–Cl and Cl–B–Cl, with contours a quarter of a decade apart. Atoms within 0.35 Å of a plane are labelled.

The electron localisation function, ELF, is near 1 where electrons pair, 0.5 in a uniform gas, and near 0 between closed shells. It was found from the smooth valence orbitals, as the mean of the two spins', on a grid of 70×70×70 points, so it is only qualitative near a nucleus, and means nothing inside the cores. These are its values along the same lines.

| Share | P–Cl | B–Cl | Cu–P | Co–Cl | Al–Cl | Cu–Cl |
| --- | --- | --- | --- | --- | --- | --- |
| 0.25 | 0.63 | 0.66 | 0.11 | 0.38 | 0.43 | 0.08 |
| 0.30 | 0.80 | 0.81 | 0.18 | 0.22 | 0.64 | 0.14 |
| 0.35 | 0.86 | 0.87 | 0.20 | 0.12 | 0.77 | 0.15 |
| 0.40 | 0.87 | 0.89 | 0.21 | 0.10 | 0.82 | 0.14 |
| 0.45 | 0.87 | 0.90 | 0.32 | 0.22 | 0.85 | 0.22 |
| 0.50 | 0.85 | 0.89 | 0.55 | 0.49 | 0.87 | 0.45 |
| 0.55 | 0.84 | 0.88 | 0.78 | 0.73 | 0.87 | 0.70 |
| 0.60 | 0.81 | 0.85 | 0.90 | 0.83 | 0.87 | 0.83 |
| 0.65 | 0.77 | 0.81 | 0.94 | 0.87 | 0.85 | 0.86 |
| 0.70 | 0.69 | 0.73 | 0.94 | 0.86 | 0.81 | 0.85 |
| 0.75 | 0.56 | 0.59 | 0.92 | 0.81 | 0.73 | 0.80 |

| Pair | Mean ELF where the density is least |
| --- | --- |
| P–Cl | 0.85 |
| B–Cl | 0.73 |
| Cu–P | 0.45 |
| Co–Cl | 0.19 |
| Al–Cl | 0.81 |
| Cu–Cl | 0.19 |

Only the outer shell of Al and B counts in this ELF, which raises it beside those elements even where a bond is ionic. A high value there doesn't show covalent bonding.

Its maxima above 0.6 that lie over 0.45 Å from every nucleus mark bonding pairs, lone pairs, or the closed outer shell of an anion or a cation. One this close to a heavy atom can lie inside its core. In a void with almost no density the function is unreliable. Those over 0.5 Å beyond the nearest atom's covalent radius aren't listed. This is the highest beside each site.

| Nearest site | ELF | Fractional position | Distance (Å) | Next nearest | Its distance (Å) |
| --- | --- | --- | --- | --- | --- |
| P1 | 0.94 | 0.043 0.071 0.014 | 0.69 | Cu6 | 1.43 |
| Cl13 | 0.93 | 0.243 0.400 0.500 | 0.76 | B1 | 2.30 |
| Cl4 | 0.92 | 0.543 0.214 0.257 | 0.80 | B1 | 2.20 |
| Cl26 | 0.92 | 0.457 0.757 0.200 | 0.78 | B2 | 2.27 |
| Cl21 | 0.92 | 0.471 0.943 0.400 | 0.76 | B2 | 2.25 |
| Cl14 | 0.92 | 0.200 0.486 0.743 | 0.75 | P2 | 2.27 |
| Cl18 | 0.92 | 0.300 0.271 0.171 | 0.75 | B1 | 2.19 |
| Cl12 | 0.92 | 0.771 0.757 0.157 | 0.80 | B2 | 2.31 |
| Cl23 | 0.92 | 0.257 0.771 0.814 | 0.79 | P2 | 2.33 |
| Cl9 | 0.92 | 0.129 0.600 0.086 | 0.74 | P2 | 2.25 |
| Cl36 | 0.92 | 0.371 0.400 0.957 | 0.77 | P2 | 2.25 |
| Cl1 | 0.92 | 0.843 0.943 0.200 | 0.79 | P1 | 2.39 |
| Cl28 | 0.92 | 0.214 0.857 0.086 | 0.81 | P1 | 2.39 |
| Cl35 | 0.92 | 0.629 0.057 0.114 | 0.76 | B2 | 2.15 |
| Cl6 | 0.92 | 0.914 0.943 0.943 | 0.77 | P1 | 2.41 |
| Cl27 | 0.92 | 0.400 0.514 0.214 | 0.76 | B1 | 2.19 |
| Cl2 | 0.91 | 0.843 0.143 0.371 | 0.84 | Cu1 | 2.71 |
| Cl11 | 0.91 | 0.957 0.414 0.329 | 0.79 | Cu7 | 2.60 |
| Cl8 | 0.91 | 0.657 0.014 0.829 | 0.71 | Cu2 | 2.54 |
| Cl29 | 0.91 | 0.557 0.529 0.271 | 0.80 | Al3 | 2.52 |
| Cl24 | 0.91 | 0.057 0.043 0.614 | 0.76 | Cu4 | 2.56 |
| Cl3 | 0.91 | 0.614 0.929 0.500 | 0.79 | Al1 | 2.61 |
| Cl16 | 0.91 | 0.871 0.586 0.700 | 0.73 | Al1 | 2.54 |
| Cl30 | 0.91 | 0.557 0.543 0.629 | 0.79 | Al1 | 2.50 |
| Cl10 | 0.91 | 0.957 0.757 0.357 | 0.76 | Al2 | 2.52 |
| Cl17 | 0.91 | 0.314 0.100 0.029 | 0.78 | Cu6 | 2.62 |
| Cl33 | 0.91 | 0.657 0.329 0.729 | 0.77 | Cu9 | 2.56 |
| Cl15 | 0.91 | 0.057 0.371 0.757 | 0.78 | Cl14 | 2.43 |
| Cl20 | 0.91 | 0.957 0.286 0.200 | 0.81 | Al3 | 2.61 |
| Cl5 | 0.91 | 0.957 0.757 0.671 | 0.80 | Al2 | 2.55 |
| Cl25 | 0.91 | 0.443 0.743 0.857 | 0.82 | Al1 | 2.65 |
| Cl34 | 0.91 | 0.629 0.386 0.014 | 0.75 | Al3 | 2.58 |
| Cl7 | 0.91 | 0.857 0.643 0.971 | 0.77 | Al3 | 2.56 |
| Cl19 | 0.91 | 0.157 0.971 0.229 | 0.82 | Al2 | 2.62 |
| Cl31 | 0.91 | 0.371 0.357 0.643 | 0.77 | Co1 | 2.59 |
| Cl22 | 0.91 | 0.400 0.971 0.657 | 0.75 | Cu4 | 2.64 |
| Cl32 | 0.90 | 0.343 0.614 0.414 | 0.80 | Al2 | 2.55 |
| B2 | 0.89 | 0.571 0.957 0.157 | 0.80 | Cl35 | 0.99 |
| B1 | 0.89 | 0.343 0.414 0.257 | 0.86 | Cl27 | 0.94 |
| P2 | 0.87 | 0.286 0.529 0.886 | 0.77 | Cl36 | 1.18 |

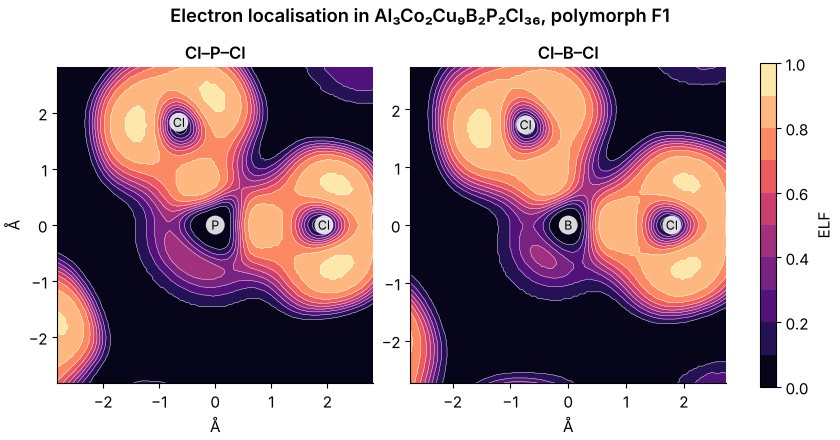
Ordering F1-2 (P1). The electron localisation function of the valence electrons in planes through Cl–P–Cl and Cl–B–Cl. Atoms within 0.35 Å of a plane are labelled, and values inside their cores mean nothing. Any specks or ragged edges where the density is low are numerical noise.

VASP averages an electron's electrostatic energy in the smooth density over a small sphere round each nucleus. Between atoms of one element, a lower energy tends to bind the core electrons more tightly. It isn't a core level, which also feels exchange and correlation, and the true shape of the atom's own shells inside its sphere. So calculated core levels can split by more or less. These are VASP's values in eV, with the atoms in order of atomic number.

```
 average (electrostatic) potential at core
       1 -33.3392       2 -33.0708       3 -81.6535       4 -81.2239       5 -81.6546
       6-137.8071       7-140.5137       8-152.0872       9-151.7809      10-151.6664
      11-151.8707      12-151.5413      13-152.1520      14-151.6806      15-151.5817
      16-153.7968      17-151.5074      18-151.8899      19-151.7022      20-152.2749
      21-153.7219      22-151.5892      23-151.9307      24-150.8985      25-151.8772
      26-151.4203      27-151.7102      28-151.6226      29-150.9857      30-153.7928
      31-151.6920      32-151.7493      33-151.6372      34-151.2985      35-152.1254
      36-151.9526      37-151.7679      38-150.9259      39-150.7460      40-151.2386
      41-151.6199      42-150.9448      43-153.7638      44 -93.8348      45 -94.1715
      46 -60.4961      47 -60.4606      48 -60.6264      49 -60.3723      50 -60.4669
      51 -61.4959      52 -60.6989      53 -60.4890      54 -60.5540
```

| Site | Energy at the core (eV) | Below the element's mean (eV) | Madelung potential of the Bader charges (V) | Of the nominal charges (V) |
| --- | --- | --- | --- | --- |
| Al1 | -81.653 | +0.14 | -18.24 | -23.40 |
| Al2 | -81.224 | -0.29 | -19.06 | -24.73 |
| Al3 | -81.655 | +0.14 | -18.18 | -23.35 |
| Co1 | -93.835 | -0.17 | -10.61 | -20.46 |
| Co2 | -94.171 | +0.17 | -10.28 | -19.49 |
| Cu1 | -60.496 | -0.13 | -6.56 | -7.57 |
| Cu2 | -60.461 | -0.17 | -6.78 | -9.53 |
| Cu3 | -60.626 | 0.00 | -6.61 | -9.43 |
| Cu4 | -60.372 | -0.26 | -6.09 | -7.35 |
| Cu5 | -60.467 | -0.16 | -6.57 | -8.68 |
| Cu6 | -61.496 | +0.87 | -2.13 | -1.99 |
| Cu7 | -60.699 | +0.07 | -6.24 | -8.74 |
| Cu8 | -60.489 | -0.14 | -6.86 | -8.03 |
| Cu9 | -60.554 | -0.07 | -6.05 | -7.98 |
| B1 | -33.339 | +0.13 | -18.45 | -27.50 |
| B2 | -33.071 | -0.13 | -19.10 | -28.26 |
| P1 | -137.807 | -1.35 | -11.95 | -21.47 |
| P2 | -140.514 | +1.35 | -20.36 | -30.75 |
| Cl1 | -152.087 | +0.24 | +4.96 | +10.18 |
| Cl2 | -151.781 | -0.07 | +6.06 | +14.27 |
| Cl3 | -151.666 | -0.18 | +8.68 | +11.94 |
| Cl4 | -151.871 | +0.02 | +8.06 | +13.23 |
| Cl5 | -151.541 | -0.31 | +8.69 | +10.59 |
| Cl6 | -152.152 | +0.30 | +5.45 | +10.22 |
| Cl7 | -151.681 | -0.17 | +9.21 | +10.29 |
| Cl8 | -151.582 | -0.27 | +5.77 | +13.25 |
| Cl9 | -153.797 | +1.95 | +8.72 | +7.34 |
| Cl10 | -151.507 | -0.34 | +8.30 | +9.93 |
| Cl11 | -151.890 | +0.04 | +6.67 | +13.53 |
| Cl12 | -151.702 | -0.15 | +7.63 | +11.11 |
| Cl13 | -152.275 | +0.43 | +8.96 | +14.54 |
| Cl14 | -153.722 | +1.87 | +8.97 | +8.43 |
| Cl15 | -151.589 | -0.26 | +6.51 | +11.54 |
| Cl16 | -151.931 | +0.08 | +9.74 | +12.80 |
| Cl17 | -150.899 | -0.95 | +5.55 | +11.86 |
| Cl18 | -151.877 | +0.03 | +8.30 | +12.38 |
| Cl19 | -151.420 | -0.43 | +8.67 | +12.07 |
| Cl20 | -151.710 | -0.14 | +9.36 | +12.33 |
| Cl21 | -151.623 | -0.23 | +8.04 | +12.33 |
| Cl22 | -150.986 | -0.86 | +6.19 | +12.94 |
| Cl23 | -153.793 | +1.94 | +8.79 | +7.62 |
| Cl24 | -151.692 | -0.16 | +6.58 | +13.92 |
| Cl25 | -151.749 | -0.10 | +8.96 | +10.35 |
| Cl26 | -151.637 | -0.21 | +8.01 | +12.41 |
| Cl27 | -151.298 | -0.55 | +8.00 | +10.20 |
| Cl28 | -152.125 | +0.28 | +5.55 | +9.24 |
| Cl29 | -151.953 | +0.10 | +8.75 | +11.94 |
| Cl30 | -151.768 | -0.08 | +8.69 | +10.43 |
| Cl31 | -150.926 | -0.92 | +5.17 | +11.29 |
| Cl32 | -150.746 | -1.10 | +7.84 | +8.26 |
| Cl33 | -151.239 | -0.61 | +4.87 | +12.04 |
| Cl34 | -151.620 | -0.23 | +8.76 | +11.17 |
| Cl35 | -150.945 | -0.90 | +7.08 | +10.88 |
| Cl36 | -153.764 | +1.92 | +8.30 | +7.64 |

The Madelung potentials are Ewald sums over point charges at the other nuclei. A higher one binds electrons more tightly, but it leaves out the atom's own charge and the shapes of its neighbours, so it need not follow small shifts. Their energy, E = ½ Σ qV, is -4.89 eV per atom with the Bader charges and -10.48 with the nominal ones.

### Ordering F1-1 (P1)

The cell has 54 atoms, and these vectors in Å, which fix the axes x, y and z and all fractional coordinates: a₁ = (11.4174, -0.0129, -0.0051); a₂ = (4.6165, 10.4940, 0.0049); a₃ = (4.7428, 2.4713, 10.3172). The density is that of r²SCAN+rVV10 in VASP at 600 eV, on a 2×2×2 mesh of k-points, and is tabulated on a grid of 192×192×200 points. A Hubbard U − J of 2.7 eV on the d shell of Co is added, as calculated in VASP for this composition, chosen within the range tried to match HSE06's moment, and the structure is kept as it was relaxed, without a U and with the relaxation's own spins. The spins are in the lowest collinear order that was found for a cell of 54 atoms, with opposed sublattices.

```
       N       E                     dE             d eps       ncg     rms          rms(c)
DAV:   1     0.540467912169E+04    0.54047E+04   -0.18533E+05 10248   0.186E+03
DAV:   2     0.723345960370E+03   -0.46813E+04   -0.44571E+04 12832   0.631E+02
DAV:   3    -0.357035635516E+03   -0.10804E+04   -0.10165E+04 15824   0.319E+02
DAV:   4    -0.528231249346E+03   -0.17120E+03   -0.16615E+03 16384   0.158E+02
DAV:   5    -0.550072661490E+03   -0.21841E+02   -0.21168E+02 15144   0.551E+01
DAV:   6    -0.554392963985E+03   -0.43203E+01   -0.41983E+01 16384   0.266E+01    0.480E+01
DAV:   7    -0.438068178231E+03    0.11632E+03   -0.18062E+02 15672   0.169E+02    0.565E+01
DAV:   8    -0.433879017606E+03    0.41892E+01   -0.72799E+01 15800   0.136E+02    0.308E+01
DAV:   9    -0.434665273726E+03   -0.78626E+00   -0.79507E+00 14432   0.220E+01    0.232E+01
DAV:  10    -0.434976314055E+03   -0.31104E+00   -0.49327E+00 15264   0.341E+01    0.131E+01
DAV:  11    -0.435531169169E+03   -0.55486E+00   -0.91510E+00 15448   0.346E+01    0.685E+00
DAV:  12    -0.435534557625E+03   -0.33885E-02   -0.30541E+00 15288   0.923E+00    0.503E+00
DAV:  13    -0.435588615875E+03   -0.54058E-01   -0.11978E+00 15640   0.115E+01    0.266E+00
DAV:  14    -0.435630506895E+03   -0.41891E-01   -0.30393E-01 14896   0.607E+00    0.125E+00
DAV:  15    -0.435628862928E+03    0.16440E-02   -0.11772E-01 15920   0.265E+00    0.640E-01
DAV:  16    -0.435625900876E+03    0.29621E-02   -0.19834E-02 16160   0.123E+00    0.450E-01
DAV:  17    -0.435625931053E+03   -0.30178E-04   -0.61775E-03 15784   0.901E-01    0.293E-01
DAV:  18    -0.435625248221E+03    0.68283E-03   -0.46412E-03 14976   0.767E-01    0.215E-01
DAV:  19    -0.435624721370E+03    0.52685E-03   -0.37466E-03 14984   0.617E-01    0.125E-01
DAV:  20    -0.435624748076E+03   -0.26706E-04   -0.18575E-03 15624   0.261E-01    0.778E-02
DAV:  21    -0.435624754677E+03   -0.66011E-05   -0.47606E-04 15616   0.227E-01    0.621E-02
DAV:  22    -0.435624777273E+03   -0.22596E-04   -0.97669E-05  9560   0.175E-01    0.409E-02
DAV:  23    -0.435624817501E+03   -0.40228E-04   -0.15112E-04 10512   0.125E-01    0.233E-02
DAV:  24    -0.435624839481E+03   -0.21980E-04   -0.71247E-05  8192   0.906E-02    0.197E-02
DAV:  25    -0.435624853312E+03   -0.13832E-04   -0.21265E-05  6712   0.722E-02
   1 F= -.43562485E+03 E0= -.43562485E+03  d E =-.625144E-27  mag=     0.0000
```

This is critic2's table, with the atoms in order of atomic number. Volumes are in bohr³, each of 0.14818 Å³. The last column has the valence electrons in each basin, and the columns cp, ncp and mult, which label the sites, aren't used. Nor are Pop and Lap, the sums of the whole density and its Laplacian, which the cusps spoil.

```
* Integrated atomic properties
# Integrable properties 1 to 4
# Id   cp   ncp   Name  Z   mult     Volume            Pop             Lap          electrons
  1    1    1      B    5   --   1.79460455E+01  2.99698878E+00  8.25991222E-02  9.99616901E-01
  2    2    2      B    5   --   1.80578475E+01  2.99911892E+00 -1.14576599E-01  1.00313070E+00
  3    3    3      Al   13  --   3.19177212E+01  1.07485942E+01  1.65280243E-01  6.09738141E-01
  4    4    4      Al   13  --   3.20234609E+01  1.04957126E+01  4.66541467E-01  6.10625769E-01
  5    5    5      Al   13  --   3.22714834E+01  1.05032163E+01 -5.04029722E-02  6.11649444E-01
  6    6    6      P    15  --   8.06812895E+01  1.32148155E+01  5.52095408E-01  3.35329484E+00
  7    7    7      P    15  --   4.30369924E+01  1.27462954E+01 -1.16143646E-01  2.17610958E+00
  8    8    8      Cl   17  --   1.99004264E+02  1.72867107E+01  1.13579482E+00  7.53327416E+00
  9    9    9      Cl   17  --   1.76240461E+02  1.92410730E+01  7.77425684E-02  7.62107580E+00
  10   10   10     Cl   17  --   1.83053141E+02  1.75272566E+01  1.69522186E+00  7.67109570E+00
  11   11   11     Cl   17  --   1.84919970E+02  1.85874880E+01 -8.73704562E-01  7.65881817E+00
  12   12   12     Cl   17  --   2.13801625E+02  1.80094821E+01  3.20446351E-01  7.77113325E+00
  13   13   13     Cl   17  --   2.16601160E+02  1.73614342E+01 -1.28137953E+00  7.54090987E+00
  14   14   14     Cl   17  --   2.11223223E+02  1.76110299E+01 -6.29252026E-02  7.77232142E+00
  15   15   15     Cl   17  --   1.81009349E+02  1.75501149E+01  2.71583731E-02  7.61617739E+00
  16   16   16     Cl   17  --   2.00841948E+02  1.73293040E+01  1.55403779E-01  7.50087164E+00
  17   17   17     Cl   17  --   1.95442122E+02  1.74474288E+01  8.80790203E-01  7.75886696E+00
  18   18   18     Cl   17  --   1.76034369E+02  1.75690410E+01 -1.86613452E-01  7.62576417E+00
  19   19   19     Cl   17  --   2.08291258E+02  1.84670732E+01 -2.51991054E+00  7.75817241E+00
  20   20   20     Cl   17  --   1.59951182E+02  1.75907790E+01 -3.64507265E-01  7.65560571E+00
  21   21   21     Cl   17  --   1.82298833E+02  1.73578217E+01  5.22335630E-01  7.50142451E+00
  22   22   22     Cl   17  --   1.62752969E+02  1.76578809E+01 -2.48363662E+00  7.62191607E+00
  23   23   23     Cl   17  --   1.66468270E+02  1.74719250E+01  1.49756183E+00  7.67856670E+00
  24   24   24     Cl   17  --   2.02104792E+02  1.73837417E+01 -1.27338765E+00  7.62137247E+00
  25   25   25     Cl   17  --   1.85185864E+02  1.78849484E+01  1.14315629E+00  7.66821314E+00
  26   26   26     Cl   17  --   1.98364568E+02  1.75633611E+01 -8.20174050E-01  7.76973306E+00
  27   27   27     Cl   17  --   2.04911585E+02  1.76933632E+01 -1.06058429E+00  7.76280536E+00
  28   28   28     Cl   17  --   2.02935223E+02  1.76278317E+01  8.71531799E-01  7.75812565E+00
  29   29   29     Cl   17  --   2.00473706E+02  1.74867709E+01  7.93624567E-01  7.62810968E+00
  30   30   30     Cl   17  --   1.97762863E+02  1.73913016E+01  1.25128147E+00  7.49185096E+00
  31   31   31     Cl   17  --   1.78649872E+02  1.75646728E+01 -6.95218417E-01  7.63101469E+00
  32   32   32     Cl   17  --   1.90011102E+02  1.75023667E+01  4.92087854E+00  7.67406137E+00
  33   33   33     Cl   17  --   2.08826815E+02  1.76896790E+01 -4.75281104E-01  7.75792724E+00
  34   34   34     Cl   17  --   2.11834066E+02  1.74111903E+01 -1.50819706E+00  7.70757874E+00
  35   35   35     Cl   17  --   2.00682540E+02  1.86506637E+01 -2.27074541E+00  7.53840581E+00
  36   36   36     Cl   17  --   1.91112721E+02  1.77148689E+01  4.40478575E-01  7.76372421E+00
  37   37   37     Cl   17  --   1.84260185E+02  1.75386426E+01  8.14720005E-01  7.66350917E+00
  38   38   38     Cl   17  --   1.94695074E+02  1.74616959E+01 -3.10919065E-01  7.62609373E+00
  39   39   39     Cl   17  --   2.30504585E+02  1.77050799E+01 -1.02780699E+00  7.79769873E+00
  40   40   40     Cl   17  --   1.95396220E+02  1.79403314E+01  1.47155453E+00  7.59902920E+00
  41   41   41     Cl   17  --   2.12014765E+02  1.77507626E+01 -3.38617160E+00  7.76373056E+00
  42   42   42     Cl   17  --   2.30759245E+02  1.76041483E+01  6.82797665E-01  7.79259516E+00
  43   43   43     Cl   17  --   1.96949877E+02  1.73142417E+01  8.09392430E-01  7.48803950E+00
  44   44   44     Co   27  --   8.31042122E+01  2.49784956E+01  5.98030304E-02  1.57901923E+01
  45   45   45     Co   27  --   8.46402920E+01  2.68428798E+01  1.09444068E+00  1.58019132E+01
  46   46   46     Cu   29  --   9.68909911E+01  2.84477944E+01 -1.81016957E-02  1.03541600E+01
  47   47   47     Cu   29  --   1.02339980E+02  3.25619717E+01 -2.97150649E-01  1.03472651E+01
  48   48   48     Cu   29  --   1.00006520E+02  2.75695629E+01 -9.60860526E-02  1.03481256E+01
  49   49   49     Cu   29  --   9.48510916E+01  3.09608960E+01  2.60505716E-01  1.03578029E+01
  50   50   50     Cu   29  --   9.86675216E+01  2.72538395E+01 -3.77645255E-02  1.03479413E+01
  51   51   51     Cu   29  --   9.22254905E+01  2.80259822E+01 -1.68927322E+00  1.04219798E+01
  52   52   52     Cu   29  --   9.92641986E+01  2.74867905E+01  5.77369286E-02  1.03465336E+01
  53   53   53     Cu   29  --   1.03041164E+02  2.73981007E+01 -7.63664509E-01  1.03620088E+01
  54   54   54     Cu   29  --   1.00143578E+02  2.78260238E+01  1.53345283E+00  1.03682993E+01
------------------------------------------------------------------------------------------------
  Sum                            8.34647969E+03  1.01000258E+03 -5.32018873E-12  4.10000000E+02
```

critic2 took 23.8 s, reading the grids included, with 16 threads (AMD EPYC).

The basins hold 410.000 of the cell's 410 valence electrons, and fill 1236.82 of its 1236.82 Å³. An atom's charge is the valence count that the calculation gives it, less the electrons N in its basin. Its radius is that of a sphere of the basin's volume.

The moments are sums of VASP's spin density in soft-edged spheres round the atoms, as large as can be without overlapping (radii Co 1.01 Å). They miss the spin between the spheres, so they can lie below VASP's projected moments.

| Site | Atoms | Fractional position | Valence | N | Charge (e) | Volume (Å³) | Radius (Å) | Moment in a sphere (μB) |
| --- | --- | --- | --- | --- | --- | --- | --- | --- |
| Al1 | 1 | 0.116 0.787 0.439 | 3 | 0.610 | +2.390 | 4.73 | 1.04 | 0.00 |
| Al2 | 1 | 0.553 0.897 0.197 | 3 | 0.611 | +2.389 | 4.75 | 1.04 | 0.00 |
| Al3 | 1 | 0.769 0.448 0.098 | 3 | 0.612 | +2.388 | 4.78 | 1.05 | 0.00 |
| Co1 | 1 | 0.430 0.122 0.771 | 17 | 15.790 | +1.210 | 12.31 | 1.43 | +2.58 |
| Co2 | 1 | 0.865 0.235 0.545 | 17 | 15.802 | +1.198 | 12.54 | 1.44 | -2.56 |
| Cu1 | 1 | 0.766 0.952 0.594 | 11 | 10.354 | +0.646 | 14.36 | 1.51 | 0.00 |
| Cu2 | 1 | 0.609 0.791 0.921 | 11 | 10.347 | +0.653 | 15.17 | 1.54 | +0.01 |
| Cu3 | 1 | 0.712 0.577 0.379 | 11 | 10.348 | +0.652 | 14.82 | 1.52 | -0.01 |
| Cu4 | 1 | 0.183 0.177 0.634 | 11 | 10.358 | +0.642 | 14.06 | 1.50 | 0.00 |
| Cu5 | 1 | 0.226 0.076 0.378 | 11 | 10.348 | +0.652 | 14.62 | 1.52 | -0.01 |
| Cu6 | 1 | 0.086 0.186 0.969 | 11 | 10.422 | +0.578 | 13.67 | 1.48 | 0.00 |
| Cu7 | 1 | 0.995 0.513 0.473 | 11 | 10.347 | +0.653 | 14.71 | 1.52 | -0.01 |
| Cu8 | 1 | 0.575 0.262 0.454 | 11 | 10.362 | +0.638 | 15.27 | 1.54 | 0.00 |
| Cu9 | 1 | 0.827 0.329 0.812 | 11 | 10.368 | +0.632 | 14.84 | 1.52 | -0.02 |
| B1 | 1 | 0.330 0.343 0.308 | 3 | 1.000 | +2.000 | 2.66 | 0.86 | 0.00 |
| B2 | 1 | 0.660 0.685 0.644 | 3 | 1.003 | +1.997 | 2.68 | 0.86 | 0.00 |
| P1 | 1 | 0.020 0.019 0.028 | 5 | 3.353 | +1.647 | 11.96 | 1.42 | 0.00 |
| P2 | 1 | 0.219 0.572 0.881 | 5 | 2.176 | +2.824 | 6.38 | 1.15 | 0.00 |
| Cl1 | 1 | 0.869 0.003 0.197 | 7 | 7.533 | -0.533 | 29.49 | 1.92 | 0.00 |
| Cl2 | 1 | 0.791 0.145 0.450 | 7 | 7.621 | -0.621 | 26.12 | 1.84 | -0.03 |
| Cl3 | 1 | 0.680 0.842 0.530 | 7 | 7.671 | -0.671 | 27.13 | 1.86 | 0.00 |
| Cl4 | 1 | 0.490 0.219 0.334 | 7 | 7.659 | -0.659 | 27.40 | 1.87 | 0.00 |
| Cl5 | 1 | 0.973 0.818 0.627 | 7 | 7.771 | -0.771 | 31.68 | 1.96 | 0.00 |
| Cl6 | 1 | 0.950 0.988 0.909 | 7 | 7.541 | -0.541 | 32.10 | 1.97 | 0.00 |
| Cl7 | 1 | 0.803 0.626 0.962 | 7 | 7.772 | -0.772 | 31.30 | 1.96 | 0.00 |
| Cl8 | 1 | 0.635 0.987 0.795 | 7 | 7.616 | -0.616 | 26.82 | 1.86 | +0.03 |
| Cl9 | 1 | 0.094 0.591 0.053 | 7 | 7.501 | -0.501 | 29.76 | 1.92 | 0.00 |
| Cl10 | 1 | 0.029 0.711 0.357 | 7 | 7.759 | -0.759 | 28.96 | 1.91 | 0.00 |
| Cl11 | 1 | 0.911 0.420 0.396 | 7 | 7.626 | -0.626 | 26.09 | 1.84 | -0.03 |
| Cl12 | 1 | 0.746 0.760 0.220 | 7 | 7.758 | -0.758 | 30.87 | 1.95 | 0.00 |
| Cl13 | 1 | 0.212 0.372 0.476 | 7 | 7.656 | -0.656 | 23.70 | 1.78 | 0.00 |
| Cl14 | 1 | 0.147 0.504 0.803 | 7 | 7.501 | -0.501 | 27.01 | 1.86 | 0.00 |
| Cl15 | 1 | 0.039 0.312 0.780 | 7 | 7.622 | -0.622 | 24.12 | 1.79 | 0.00 |
| Cl16 | 1 | 0.826 0.571 0.664 | 7 | 7.679 | -0.679 | 24.67 | 1.81 | 0.00 |
| Cl17 | 1 | 0.293 0.159 0.968 | 7 | 7.621 | -0.621 | 29.95 | 1.93 | +0.03 |
| Cl18 | 1 | 0.256 0.272 0.243 | 7 | 7.668 | -0.668 | 27.44 | 1.87 | 0.00 |
| Cl19 | 1 | 0.133 0.973 0.307 | 7 | 7.770 | -0.770 | 29.39 | 1.91 | 0.00 |
| Cl20 | 1 | 0.959 0.320 0.125 | 7 | 7.763 | -0.763 | 30.36 | 1.94 | 0.00 |
| Cl21 | 1 | 0.427 0.919 0.391 | 7 | 7.758 | -0.758 | 30.07 | 1.93 | 0.00 |
| Cl22 | 1 | 0.350 0.021 0.697 | 7 | 7.628 | -0.628 | 29.71 | 1.92 | +0.03 |
| Cl23 | 1 | 0.240 0.743 0.774 | 7 | 7.492 | -0.492 | 29.31 | 1.91 | 0.00 |
| Cl24 | 1 | 0.066 0.098 0.574 | 7 | 7.631 | -0.631 | 26.47 | 1.85 | -0.03 |
| Cl25 | 1 | 0.544 0.705 0.810 | 7 | 7.674 | -0.674 | 28.16 | 1.89 | 0.00 |
| Cl26 | 1 | 0.468 0.808 0.127 | 7 | 7.758 | -0.758 | 30.94 | 1.95 | 0.00 |
| Cl27 | 1 | 0.353 0.497 0.202 | 7 | 7.708 | -0.708 | 31.39 | 1.96 | 0.00 |
| Cl28 | 1 | 0.172 0.849 0.051 | 7 | 7.538 | -0.538 | 29.74 | 1.92 | 0.00 |
| Cl29 | 1 | 0.629 0.480 0.287 | 7 | 7.764 | -0.764 | 28.32 | 1.89 | 0.00 |
| Cl30 | 1 | 0.584 0.612 0.582 | 7 | 7.663 | -0.663 | 27.30 | 1.87 | 0.00 |
| Cl31 | 1 | 0.444 0.319 0.638 | 7 | 7.626 | -0.626 | 28.85 | 1.90 | +0.03 |
| Cl32 | 1 | 0.297 0.653 0.470 | 7 | 7.798 | -0.798 | 34.16 | 2.01 | 0.00 |
| Cl33 | 1 | 0.719 0.271 0.736 | 7 | 7.599 | -0.599 | 28.95 | 1.90 | -0.03 |
| Cl34 | 1 | 0.692 0.358 0.022 | 7 | 7.764 | -0.764 | 31.42 | 1.96 | 0.00 |
| Cl35 | 1 | 0.585 0.074 0.072 | 7 | 7.793 | -0.793 | 34.19 | 2.01 | 0.00 |
| Cl36 | 1 | 0.392 0.452 0.896 | 7 | 7.488 | -0.488 | 29.18 | 1.91 | 0.00 |

For an error bar the charges were found again in r²SCAN+U with lighter settings: 500 eV, a 1×1×1 mesh, a grid of 160×160×160 points and no rVV10.

```
* Integrated atomic properties
# Integrable properties 1 to 4
# Id   cp   ncp   Name  Z   mult     Volume            Pop             Lap          electrons
  1    1    1      B    5   --   1.81753972E+01  3.01417994E+00  2.68718134E-01  1.00935656E+00
  2    2    2      B    5   --   1.82595004E+01  3.00714329E+00  1.71403539E-01  1.01205176E+00
  3    3    3      Al   13  --   3.21488498E+01  1.04755099E+01 -3.30080600E-01  6.14252388E-01
  4    4    4      Al   13  --   3.22372444E+01  1.03380179E+01 -2.65911883E-03  6.15102016E-01
  5    5    5      Al   13  --   3.24600081E+01  1.04398061E+01  4.36545187E-01  6.15784481E-01
  6    6    6      P    15  --   8.06829671E+01  1.31862007E+01 -1.01771596E+00  3.34934973E+00
  7    7    7      P    15  --   4.32209039E+01  1.20969357E+01 -1.35493771E-01  2.18439863E+00
  8    8    8      Cl   17  --   1.99035363E+02  1.71689292E+01  6.75312771E-01  7.53319161E+00
  9    9    9      Cl   17  --   1.76291851E+02  1.77799081E+01  1.43534336E-01  7.62064128E+00
  10   10   10     Cl   17  --   1.82913072E+02  1.76579254E+01 -1.23226058E+00  7.66835781E+00
  11   11   11     Cl   17  --   1.84942416E+02  1.73431759E+01  1.70648906E+00  7.65629395E+00
  12   12   12     Cl   17  --   2.13816661E+02  1.78189665E+01 -7.08600499E-01  7.77080438E+00
  13   13   13     Cl   17  --   2.16685142E+02  1.73885701E+01  2.55947803E-01  7.54186521E+00
  14   14   14     Cl   17  --   2.11175293E+02  1.76518521E+01  4.58034199E-01  7.77199959E+00
  15   15   15     Cl   17  --   1.80948122E+02  1.76728909E+01 -1.78277481E+00  7.61600541E+00
  16   16   16     Cl   17  --   2.00810201E+02  1.71323443E+01 -1.09002712E+00  7.49921773E+00
  17   17   17     Cl   17  --   1.95355982E+02  1.75634322E+01  1.34795874E+00  7.75739244E+00
  18   18   18     Cl   17  --   1.76065805E+02  1.76893606E+01 -6.39671292E-01  7.62585252E+00
  19   19   19     Cl   17  --   2.08340581E+02  1.74155154E+01  1.50524807E-01  7.75728548E+00
  20   20   20     Cl   17  --   1.59871619E+02  1.74744257E+01  6.53923369E-01  7.65257994E+00
  21   21   21     Cl   17  --   1.82371084E+02  1.69599752E+01 -6.53564766E-01  7.49989912E+00
  22   22   22     Cl   17  --   1.62726100E+02  1.84799927E+01  1.65895355E+00  7.62269177E+00
  23   23   23     Cl   17  --   1.66439966E+02  1.73339004E+01  6.73684446E-01  7.67732502E+00
  24   24   24     Cl   17  --   2.02201895E+02  1.74659100E+01  9.89621880E+00  7.62211649E+00
  25   25   25     Cl   17  --   1.85066347E+02  1.76476657E+01 -1.21443682E+00  7.66570995E+00
  26   26   26     Cl   17  --   1.98149180E+02  1.81671481E+01 -1.25515840E+00  7.76782972E+00
  27   27   27     Cl   17  --   2.04943424E+02  1.75490676E+01 -4.12795784E-01  7.76279835E+00
  28   28   28     Cl   17  --   2.02815011E+02  1.77606764E+01  3.61465945E-01  7.75619510E+00
  29   29   29     Cl   17  --   2.00547961E+02  1.73036629E+01 -4.54483011E-01  7.62781274E+00
  30   30   30     Cl   17  --   1.97808031E+02  1.79270242E+01 -1.95292273E+00  7.49095249E+00
  31   31   31     Cl   17  --   1.78601425E+02  1.73803574E+01  4.83974814E-01  7.63076543E+00
  32   32   32     Cl   17  --   1.89969900E+02  1.73555401E+01  3.78289198E-01  7.67126520E+00
  33   33   33     Cl   17  --   2.08785714E+02  1.75112946E+01 -2.48437442E-01  7.75638262E+00
  34   34   34     Cl   17  --   2.11808849E+02  1.72121770E+01  6.45663444E-01  7.70543714E+00
  35   35   35     Cl   17  --   2.00816510E+02  1.73121969E+01  1.16932682E+00  7.54049474E+00
  36   36   36     Cl   17  --   1.91051774E+02  1.76568044E+01 -5.70246892E-01  7.76314345E+00
  37   37   37     Cl   17  --   1.84188236E+02  1.75801506E+01  1.30937582E-01  7.66146997E+00
  38   38   38     Cl   17  --   1.94721169E+02  1.93824097E+01 -8.37414120E-01  7.62571902E+00
  39   39   39     Cl   17  --   2.30544242E+02  1.73990764E+01  7.11494329E-01  7.79711589E+00
  40   40   40     Cl   17  --   1.95485122E+02  1.77204776E+01  3.52210972E-01  7.59955871E+00
  41   41   41     Cl   17  --   2.11929248E+02  1.73553780E+01 -6.26439549E-01  7.76304735E+00
  42   42   42     Cl   17  --   2.30693686E+02  1.74892230E+01 -6.21369849E-01  7.79119307E+00
  43   43   43     Cl   17  --   1.97016130E+02  1.71712350E+01 -1.73777886E+00  7.48709362E+00
  44   44   44     Co   27  --   8.29805236E+01  2.46620521E+01  2.79264500E-01  1.57895740E+01
  45   45   45     Co   27  --   8.45595863E+01  2.48650511E+01  6.12152497E-01  1.58014687E+01
  46   46   46     Cu   29  --   9.68304618E+01  2.79682191E+01 -4.95582594E-01  1.03536123E+01
  47   47   47     Cu   29  --   1.02090665E+02  2.70805049E+01 -1.48457708E-01  1.03462735E+01
  48   48   48     Cu   29  --   9.98362181E+01  2.74867641E+01  1.98271626E-01  1.03471399E+01
  49   49   49     Cu   29  --   9.48679903E+01  2.71484303E+01  7.43625754E-01  1.03579141E+01
  50   50   50     Cu   29  --   9.86917200E+01  2.74152331E+01  3.28752571E-01  1.03473959E+01
  51   51   51     Cu   29  --   9.22929073E+01  2.89225435E+01 -5.55326233E+00  1.04241786E+01
  52   52   52     Cu   29  --   9.92365139E+01  2.88632719E+01 -1.51525578E-01  1.03458676E+01
  53   53   53     Cu   29  --   1.02940991E+02  2.77285901E+01  2.29668003E-01  1.03614885E+01
  54   54   54     Cu   29  --   1.00034135E+02  2.83716316E+01 -1.24918660E+00  1.03672888E+01
------------------------------------------------------------------------------------------------
  Sum                            8.34647969E+03  9.95948726E+02  3.97326616E-12  4.10000002E+02
```

critic2 took 23.4 s, reading the grids included, with 16 threads (AMD EPYC).

Then they were found with those settings in the hybrid HSE06, with no U.

```
       N       E                     dE             d eps       ncg     rms          rms(c)
DAV:   1    -0.238548109650E+03   -0.23855E+03   -0.74241E+00  1504   0.240E+01    0.952E+00
DAV:   2    -0.238665924285E+03   -0.11781E+00   -0.21266E+00  1696   0.152E+01    0.975E+00
DAV:   3    -0.238651035108E+03    0.14889E-01   -0.27089E-01  1776   0.685E+00    0.843E+00
DAV:   4    -0.238650277029E+03    0.75808E-03   -0.42209E-02  1568   0.900E-01    0.649E+00
DAV:   5    -0.238645356772E+03    0.49203E-02   -0.46114E-03   960   0.130E+00    0.486E+00
DAV:   6    -0.238642824384E+03    0.25324E-02   -0.24228E-03   752   0.675E-01    0.363E+00
DAV:   7    -0.238641563780E+03    0.12606E-02   -0.21889E-03   672   0.351E-01    0.271E+00
DAV:   8    -0.238640884899E+03    0.67888E-03   -0.10231E-03   544   0.356E-01    0.202E+00
DAV:   9    -0.238640588531E+03    0.29637E-03   -0.14342E-03   608   0.337E-01    0.151E+00
DAV:  10    -0.238640482160E+03    0.10637E-03   -0.10987E-03   576   0.345E-01    0.113E+00
DAV:  11    -0.238640449480E+03    0.32680E-04   -0.72849E-04   544   0.298E-01    0.841E-01
DAV:  12    -0.238640472259E+03   -0.22779E-04   -0.75197E-04   592   0.293E-01    0.625E-01
DAV:  13    -0.238640499939E+03   -0.27680E-04   -0.47352E-04   544   0.266E-01    0.465E-01
DAV:  14    -0.238640535312E+03   -0.35373E-04   -0.43915E-04   544   0.245E-01
   1 F= -.23864054E+03 E0= -.23864054E+03  d E =-.568946E-20  mag=    -0.0000
```

```
* Integrated atomic properties
# Integrable properties 1 to 4
# Id   cp   ncp   Name  Z   mult     Volume            Pop             Lap          electrons
  1    1    1      B    5   --   1.82001923E+01  3.01786805E+00  2.38804373E-01  1.01319227E+00
  2    2    2      B    5   --   1.82570774E+01  3.00964327E+00  1.62928164E-01  1.01466581E+00
  3    3    3      Al   13  --   3.27158803E+01  1.04949230E+01 -3.59279984E-01  6.33206459E-01
  4    4    4      Al   13  --   3.28073406E+01  1.03572446E+01 -1.37937358E-02  6.33956893E-01
  5    5    5      Al   13  --   3.30042709E+01  1.04585966E+01  4.46967068E-01  6.34026020E-01
  6    6    6      P    15  --   7.96078510E+01  1.31485804E+01 -9.97170300E-01  3.31210775E+00
  7    7    7      P    15  --   4.30507018E+01  1.21020530E+01 -1.22311540E-01  2.18885416E+00
  8    8    8      Cl   17  --   1.99326371E+02  1.71685030E+01  6.16422981E-01  7.53372431E+00
  9    9    9      Cl   17  --   1.76260805E+02  1.77664093E+01  1.49357380E-01  7.60766468E+00
  10   10   10     Cl   17  --   1.83197377E+02  1.76493566E+01 -1.12737754E+00  7.66063186E+00
  11   11   11     Cl   17  --   1.85199167E+02  1.73352472E+01  1.65228757E+00  7.64958161E+00
  12   12   12     Cl   17  --   2.14003568E+02  1.78111451E+01 -5.54820369E-01  7.76271095E+00
  13   13   13     Cl   17  --   2.17258254E+02  1.73890119E+01  8.42014717E-01  7.54253579E+00
  14   14   14     Cl   17  --   2.11259387E+02  1.76429933E+01  4.70692611E-01  7.76217711E+00
  15   15   15     Cl   17  --   1.80971450E+02  1.76606923E+01 -1.66259146E+00  7.60393805E+00
  16   16   16     Cl   17  --   2.00892310E+02  1.71271074E+01 -1.16049484E+00  7.49267419E+00
  17   17   17     Cl   17  --   1.95415326E+02  1.75547124E+01  1.35945575E+00  7.74884925E+00
  18   18   18     Cl   17  --   1.76066580E+02  1.76755372E+01 -4.52228669E-01  7.61209255E+00
  19   19   19     Cl   17  --   2.08458283E+02  1.74073424E+01  9.69392296E-02  7.74941655E+00
  20   20   20     Cl   17  --   1.60052334E+02  1.74630257E+01  4.49481671E-01  7.64169893E+00
  21   21   21     Cl   17  --   1.82278198E+02  1.69519539E+01 -7.79200204E-01  7.49105823E+00
  22   22   22     Cl   17  --   1.63340335E+02  1.84741582E+01  1.27352912E+00  7.61593209E+00
  23   23   23     Cl   17  --   1.66718344E+02  1.73247597E+01  5.66380238E-01  7.66839021E+00
  24   24   24     Cl   17  --   2.02379394E+02  1.74627186E+01  9.44940125E+00  7.61805361E+00
  25   25   25     Cl   17  --   1.85172166E+02  1.76408622E+01 -1.23896493E+00  7.65918028E+00
  26   26   26     Cl   17  --   1.98275654E+02  1.81582771E+01 -1.59028300E+00  7.75981573E+00
  27   27   27     Cl   17  --   2.05116078E+02  1.75431644E+01 -2.10309139E-01  7.75627002E+00
  28   28   28     Cl   17  --   2.02927279E+02  1.77514040E+01  3.99565078E-01  7.74811946E+00
  29   29   29     Cl   17  --   2.01018965E+02  1.72991143E+01 -4.98111898E-01  7.62291986E+00
  30   30   30     Cl   17  --   1.97805825E+02  1.79216161E+01 -1.93891986E+00  7.48457963E+00
  31   31   31     Cl   17  --   1.78621257E+02  1.73671316E+01  4.16995906E-01  7.61735924E+00
  32   32   32     Cl   17  --   1.90080353E+02  1.73486054E+01  4.32455056E-01  7.66392973E+00
  33   33   33     Cl   17  --   2.08976204E+02  1.75023355E+01 -1.88411446E-01  7.74824395E+00
  34   34   34     Cl   17  --   2.12029559E+02  1.72101723E+01  6.22801518E-01  7.70305525E+00
  35   35   35     Cl   17  --   2.01014642E+02  1.73132613E+01  1.27846607E+00  7.54149812E+00
  36   36   36     Cl   17  --   1.91139865E+02  1.76450044E+01 -5.89227949E-01  7.75207017E+00
  37   37   37     Cl   17  --   1.84298518E+02  1.75731668E+01  2.14676263E-01  7.65462016E+00
  38   38   38     Cl   17  --   1.94865601E+02  1.93768971E+01 -5.58336574E-01  7.62000827E+00
  39   39   39     Cl   17  --   2.30606703E+02  1.73940856E+01  6.54821285E-01  7.79230706E+00
  40   40   40     Cl   17  --   1.95486188E+02  1.77130135E+01  6.28925235E-01  7.59205478E+00
  41   41   41     Cl   17  --   2.12129802E+02  1.73468642E+01 -6.81974182E-01  7.75449037E+00
  42   42   42     Cl   17  --   2.30631462E+02  1.74838471E+01 -6.20283538E-01  7.78706172E+00
  43   43   43     Cl   17  --   1.96979966E+02  1.71648003E+01 -1.66055733E+00  7.47980032E+00
  44   44   44     Co   27  --   8.35991524E+01  2.46668784E+01  2.42571285E-01  1.57950752E+01
  45   45   45     Co   27  --   8.49068753E+01  2.48577273E+01  5.84278838E-01  1.57950300E+01
  46   46   46     Cu   29  --   9.61586077E+01  2.79947691E+01 -5.58504722E-01  1.03798968E+01
  47   47   47     Cu   29  --   1.01030974E+02  2.71045891E+01 -1.30495399E-01  1.03699248E+01
  48   48   48     Cu   29  --   9.89822035E+01  2.75100827E+01  1.99540917E-01  1.03703601E+01
  49   49   49     Cu   29  --   9.43552816E+01  2.71765704E+01  3.67611697E-01  1.03863401E+01
  50   50   50     Cu   29  --   9.78732921E+01  2.74398397E+01  4.04201133E-01  1.03719103E+01
  51   51   51     Cu   29  --   9.20593693E+01  2.89562070E+01 -5.23270021E+00  1.04578417E+01
  52   52   52     Cu   29  --   9.83655003E+01  2.88861793E+01 -3.36695331E-01  1.03684164E+01
  53   53   53     Cu   29  --   1.02019495E+02  2.77519524E+01  2.58750230E-01  1.03849885E+01
  54   54   54     Cu   29  --   9.92320571E+01  2.83961193E+01 -1.21727849E+00  1.03916943E+01
------------------------------------------------------------------------------------------------
  Sum                            8.34647969E+03  9.95948121E+02  2.77666778E-12  4.10000002E+02
```

The error bar is the root of the sum of the squares of the two changes in each element's mean. It covers the settings and the choice between these two functionals, and not the choice of how to divide space.

| Element | First run (e) | Lighter settings (e) | HSE06 (e) | ± |
| --- | --- | --- | --- | --- |
| Al | +2.389 | +2.385 | +2.366 | 0.019 |
| Co | +1.204 | +1.204 | +1.205 | 0.001 |
| Cu | +0.638 | +0.639 | +0.613 | 0.026 |
| B | +1.999 | +1.989 | +1.986 | 0.010 |
| P | +2.235 | +2.233 | +2.250 | 0.016 |
| Cl | -0.661 | -0.660 | -0.653 | 0.007 |

Hirshfeld's rule divides space otherwise. It shares the density at each point among the atoms in proportion to their free, neutral densities, and usually gives smaller charges. Here it was applied to the smooth valence density of the first run.

```
* Integrated atomic properties
# Integrable properties 1 to 4
# Id   cp   ncp   Name  Z   mult     Volume            Pop             Lap          electrons
  1    1    1      B    5   --   7.88708729E+01  4.89997319E+00  2.28435801E+00  2.89885397E+00
  2    2    2      B    5   --   7.75457905E+01  4.89526352E+00  2.28029636E+00  2.89549103E+00
  3    3    3      Al   13  --   1.66774443E+02  1.28632147E+01  3.35463273E+00  2.74022931E+00
  4    4    4      Al   13  --   1.68323071E+02  1.26035906E+01  3.34165568E+00  2.73432071E+00
  5    5    5      Al   13  --   1.64502226E+02  1.25994779E+01  3.33391849E+00  2.72323621E+00
  6    6    6      P    15  --   1.35215944E+02  1.46529992E+01  2.46829912E+00  4.79648563E+00
  7    7    7      P    15  --   1.32778564E+02  1.52010561E+01  2.72902838E+00  4.64008667E+00
  8    8    8      Cl   17  --   1.77632519E+02  1.67767708E+01 -7.02463026E-01  7.02132282E+00
  9    9    9      Cl   17  --   1.43494363E+02  1.87342713E+01 -5.04980121E-01  7.11556928E+00
  10   10   10     Cl   17  --   1.56924070E+02  1.69015624E+01 -7.17630811E-01  7.04498958E+00
  11   11   11     Cl   17  --   1.58001979E+02  1.79762819E+01 -6.90327571E-01  7.04697870E+00
  12   12   12     Cl   17  --   1.71828733E+02  1.73843985E+01 -8.91129854E-01  7.14122166E+00
  13   13   13     Cl   17  --   1.92970835E+02  1.68570462E+01 -7.04749603E-01  7.03456234E+00
  14   14   14     Cl   17  --   1.68925327E+02  1.69757925E+01 -9.08994665E-01  7.13206643E+00
  15   15   15     Cl   17  --   1.47442868E+02  1.70482836E+01 -4.74112879E-01  7.11544678E+00
  16   16   16     Cl   17  --   1.84001954E+02  1.67451838E+01 -6.34820210E-01  6.91455356E+00
  17   17   17     Cl   17  --   1.57438597E+02  1.68268289E+01 -8.43505730E-01  7.13304010E+00
  18   18   18     Cl   17  --   1.42922020E+02  1.70642981E+01 -4.98729935E-01  7.12225366E+00
  19   19   19     Cl   17  --   1.67297161E+02  1.78463682E+01 -8.61338094E-01  7.13271116E+00
  20   20   20     Cl   17  --   1.36086737E+02  1.69664791E+01 -7.09432676E-01  7.02994022E+00
  21   21   21     Cl   17  --   1.66098127E+02  1.67657460E+01 -6.36250534E-01  6.90704100E+00
  22   22   22     Cl   17  --   1.34639314E+02  1.72065339E+01 -3.90458457E-01  7.16655287E+00
  23   23   23     Cl   17  --   1.40958343E+02  1.68354525E+01 -7.96785167E-01  7.04158228E+00
  24   24   24     Cl   17  --   1.67446858E+02  1.69486504E+01 -5.15828603E-01  7.18942132E+00
  25   25   25     Cl   17  --   1.60203441E+02  1.72799026E+01 -6.77645013E-01  7.06268614E+00
  26   26   26     Cl   17  --   1.57755799E+02  1.69221891E+01 -9.42264078E-01  7.12382141E+00
  27   27   27     Cl   17  --   1.64983306E+02  1.70638969E+01 -9.24648205E-01  7.12841168E+00
  28   28   28     Cl   17  --   1.63349659E+02  1.69955523E+01 -8.71788066E-01  7.12076486E+00
  29   29   29     Cl   17  --   1.64945171E+02  1.70428706E+01 -4.79197692E-01  7.18703074E+00
  30   30   30     Cl   17  --   1.82460679E+02  1.68084655E+01 -6.23902733E-01  6.90677764E+00
  31   31   31     Cl   17  --   1.44807603E+02  1.70583213E+01 -5.09806999E-01  7.12614644E+00
  32   32   32     Cl   17  --   1.62762602E+02  1.69000266E+01 -7.10788614E-01  7.07139145E+00
  33   33   33     Cl   17  --   1.66740167E+02  1.70515125E+01 -8.92842667E-01  7.11483447E+00
  34   34   34     Cl   17  --   1.84869618E+02  1.68183273E+01 -7.36488536E-01  7.11567494E+00
  35   35   35     Cl   17  --   1.80030281E+02  1.81622727E+01 -6.85884869E-01  7.04803983E+00
  36   36   36     Cl   17  --   1.49947251E+02  1.70443351E+01 -9.92499979E-01  7.08838062E+00
  37   37   37     Cl   17  --   1.59490538E+02  1.69328899E+01 -6.77140899E-01  7.05726817E+00
  38   38   38     Cl   17  --   1.62163062E+02  1.70256894E+01 -4.64093841E-01  7.19295130E+00
  39   39   39     Cl   17  --   1.85866041E+02  1.71069514E+01 -9.10154687E-01  7.19450813E+00
  40   40   40     Cl   17  --   1.62618319E+02  1.75023486E+01 -4.19148655E-01  7.16413479E+00
  41   41   41     Cl   17  --   1.69075280E+02  1.71092197E+01 -9.00460725E-01  7.11677055E+00
  42   42   42     Cl   17  --   1.87928560E+02  1.70075985E+01 -8.87985048E-01  7.19077416E+00
  43   43   43     Cl   17  --   1.82510262E+02  1.67259031E+01 -6.17204935E-01  6.89743244E+00
  44   44   44     Co   27  --   1.55681782E+02  2.60115146E+01  1.45661597E+00  1.68039824E+01
  45   45   45     Co   27  --   1.54383027E+02  2.78510951E+01  1.42339393E+00  1.67911499E+01
  46   46   46     Cu   29  --   1.32345931E+02  2.89545744E+01  3.42289542E-01  1.08667954E+01
  47   47   47     Cu   29  --   1.43172334E+02  3.30655056E+01  3.51210934E-01  1.08562635E+01
  48   48   48     Cu   29  --   1.35940197E+02  2.80735139E+01  3.73208450E-01  1.08574975E+01
  49   49   49     Cu   29  --   1.28541166E+02  3.14792164E+01  3.44914079E-01  1.08820039E+01
  50   50   50     Cu   29  --   1.34765991E+02  2.77592542E+01  3.65665907E-01  1.08588043E+01
  51   51   51     Cu   29  --   1.22516007E+02  2.84646091E+01 -1.55166433E-01  1.08655893E+01
  52   52   52     Cu   29  --   1.33532301E+02  2.79931094E+01  3.96766681E-01  1.08583304E+01
  53   53   53     Cu   29  --   1.39616471E+02  2.78916868E+01  3.54476766E-01  1.08613574E+01
  54   54   54     Cu   29  --   1.35356130E+02  2.83247086E+01  3.59919590E-01  1.08724687E+01
------------------------------------------------------------------------------------------------
  Sum                            8.34647969E+03  1.01000258E+03  5.25247401E-10  4.10000000E+02
```

critic2 took 32.1 s, reading the grids included, with 16 threads (AMD EPYC).

| Element | Valence | Mean N | Hirshfeld charge (e) | Bader charge (e) |
| --- | --- | --- | --- | --- |
| Al | 3 | 2.733 | +0.267 | +2.389 |
| Co | 17 | 16.798 | +0.202 | +1.204 |
| Cu | 11 | 10.864 | +0.136 | +0.638 |
| B | 3 | 2.897 | +0.103 | +1.999 |
| P | 5 | 4.718 | +0.282 | +2.235 |
| Cl | 7 | 7.089 | -0.089 | -0.661 |

The nominal charges are oxidation states that were assumed with the composition, and not calculated, so they need not be this structure's. Against them the mean Bader charges are Al +2.39 for +3 (80%), Co +1.20 for +3 (40%), Cu +0.64 for +1 (64%), B +2.00 for +3 (67%), P +2.24 for +3 (75%) and Cl -0.66 for -1 (66%).

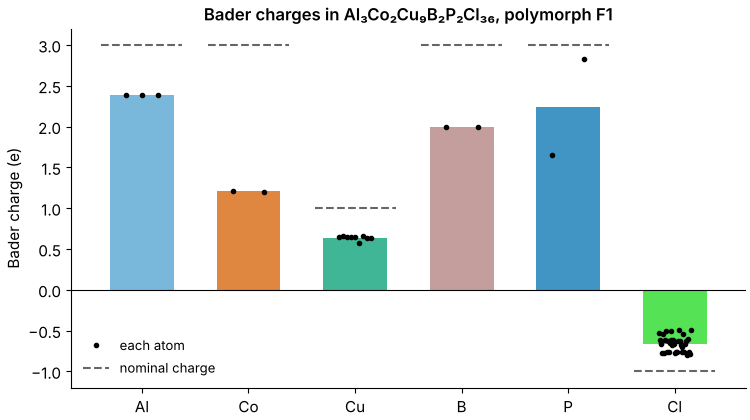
Ordering F1-1 (P1). The Bader charge of each atom (dots) and each element's mean (bars), with the assumed nominal charges (dashed).

Neighbours are pairs with no third atom in the sphere that they span, and within 1.2 times either atom's nearest distance, with each distance scaled by the two covalent radii. A contact with under a fifth of the density of the densest one between the same elements is left out, as is one whose line dips twice. Along each pair's straight line the density of all electrons was interpolated, and its least value found. That lies close to the bond critical point of an unbent bond. It is low where closed shells touch, and higher where electrons are shared. Its place divides the distance into two radii.

| Pair | Distance (Å) | In the cell | Least density (e/Å³) | First radius (Å) | Second radius (Å) |
| --- | --- | --- | --- | --- | --- |
| P2–Cl14 | 1.938 | 1 | 1.129 | 0.72 | 1.22 |
| P2–Cl36 | 1.943 | 1 | 1.113 | 0.72 | 1.22 |
| P2–Cl23 | 1.949 | 1 | 1.102 | 0.72 | 1.23 |
| P2–Cl9 | 1.952 | 1 | 1.093 | 0.72 | 1.23 |
| P1–Cl1 | 2.027 | 1 | 0.942 | 0.77 | 1.26 |
| P1–Cl6 | 2.043 | 1 | 0.922 | 0.78 | 1.27 |
| P1–Cl28 | 2.043 | 1 | 0.916 | 0.78 | 1.27 |
| B1–Cl27 | 1.801 | 1 | 0.961 | 0.52 | 1.28 |
| B2–Cl3 | 1.849 | 1 | 0.868 | 0.54 | 1.31 |
| B2–Cl25 | 1.871 | 1 | 0.827 | 0.54 | 1.33 |
| B1–Cl18 | 1.872 | 1 | 0.826 | 0.54 | 1.33 |
| B2–Cl30 | 1.872 | 1 | 0.830 | 0.54 | 1.33 |
| B1–Cl4 | 1.874 | 1 | 0.823 | 0.54 | 1.33 |
| B2–Cl16 | 1.874 | 1 | 0.819 | 0.54 | 1.33 |
| B1–Cl13 | 1.919 | 1 | 0.744 | 0.56 | 1.36 |
| Cu6–P1 | 2.123 | 1 | 0.730 | 1.02 | 1.10 |
| Co2–Cl33 | 2.231 | 1 | 0.533 | 1.00 | 1.23 |
| Co1–Cl31 | 2.257 | 1 | 0.499 | 1.02 | 1.24 |
| Co1–Cl22 | 2.258 | 1 | 0.497 | 1.02 | 1.24 |
| Co1–Cl17 | 2.260 | 1 | 0.494 | 0.99 | 1.27 |
| Co2–Cl24 | 2.280 | 1 | 0.471 | 1.00 | 1.28 |
| Co2–Cl11 | 2.294 | 1 | 0.454 | 1.01 | 1.28 |
| Co2–Cl2 | 2.294 | 1 | 0.458 | 1.01 | 1.28 |
| Co1–Cl8 | 2.300 | 1 | 0.448 | 1.01 | 1.29 |
| Al2–Cl35 | 2.096 | 1 | 0.532 | 0.80 | 1.30 |
| Al1–Cl32 | 2.104 | 1 | 0.523 | 0.80 | 1.30 |
| Al3–Cl34 | 2.146 | 1 | 0.478 | 0.82 | 1.33 |
| Al3–Cl20 | 2.151 | 1 | 0.472 | 0.82 | 1.33 |
| Al3–Cl7 | 2.156 | 1 | 0.466 | 0.82 | 1.34 |
| Al2–Cl21 | 2.165 | 1 | 0.456 | 0.82 | 1.34 |
| Al1–Cl19 | 2.166 | 1 | 0.457 | 0.82 | 1.34 |
| Al1–Cl5 | 2.172 | 1 | 0.448 | 0.80 | 1.37 |
| Al1–Cl10 | 2.173 | 1 | 0.446 | 0.80 | 1.37 |
| Al2–Cl26 | 2.174 | 1 | 0.448 | 0.80 | 1.37 |
| Al3–Cl29 | 2.178 | 1 | 0.445 | 0.81 | 1.37 |
| Al2–Cl12 | 2.188 | 1 | 0.431 | 0.81 | 1.38 |
| Cu9–Cl33 | 2.174 | 1 | 0.599 | 1.00 | 1.17 |
| Cu4–Cl22 | 2.200 | 1 | 0.563 | 1.01 | 1.19 |
| Cu8–Cl31 | 2.206 | 1 | 0.557 | 1.01 | 1.19 |
| Cu9–Cl15 | 2.220 | 1 | 0.537 | 1.02 | 1.20 |
| Cu6–Cl17 | 2.247 | 1 | 0.511 | 1.03 | 1.21 |
| Cu2–Cl8 | 2.257 | 1 | 0.496 | 1.04 | 1.22 |
| Cu8–Cl4 | 2.257 | 1 | 0.492 | 1.04 | 1.22 |
| Cu7–Cl11 | 2.260 | 1 | 0.492 | 1.04 | 1.22 |
| Cu8–Cl2 | 2.277 | 1 | 0.474 | 1.05 | 1.23 |
| Cu7–Cl10 | 2.279 | 1 | 0.468 | 1.05 | 1.23 |
| Cu1–Cl8 | 2.280 | 1 | 0.473 | 1.05 | 1.23 |
| Cu3–Cl12 | 2.281 | 1 | 0.468 | 1.05 | 1.23 |
| Cu4–Cl24 | 2.284 | 1 | 0.464 | 1.05 | 1.23 |
| Cu1–Cl2 | 2.289 | 1 | 0.462 | 1.05 | 1.24 |
| Cu3–Cl11 | 2.294 | 1 | 0.458 | 1.06 | 1.24 |
| Cu5–Cl18 | 2.294 | 1 | 0.455 | 1.06 | 1.24 |
| Cu5–Cl24 | 2.294 | 1 | 0.457 | 1.06 | 1.24 |
| Cu6–Cl15 | 2.294 | 1 | 0.460 | 1.06 | 1.24 |
| Cu3–Cl30 | 2.295 | 1 | 0.453 | 1.06 | 1.24 |
| Cu5–Cl21 | 2.300 | 1 | 0.448 | 1.06 | 1.24 |
| Cu2–Cl26 | 2.306 | 1 | 0.443 | 1.06 | 1.25 |
| Cu1–Cl3 | 2.308 | 1 | 0.440 | 1.06 | 1.25 |
| Cu2–Cl25 | 2.341 | 1 | 0.409 | 1.08 | 1.26 |
| Cu1–Cl5 | 2.342 | 1 | 0.409 | 1.08 | 1.26 |
| Cu7–Cl13 | 2.354 | 1 | 0.400 | 1.06 | 1.29 |
| Cu4–Cl15 | 2.356 | 1 | 0.402 | 1.08 | 1.27 |
| Cu9–Cl34 | 2.358 | 1 | 0.394 | 1.08 | 1.27 |
| Cu2–Cl7 | 2.365 | 1 | 0.387 | 1.09 | 1.28 |
| Cu5–Cl19 | 2.367 | 1 | 0.387 | 1.09 | 1.28 |
| Cu4–Cl13 | 2.373 | 1 | 0.384 | 1.09 | 1.28 |
| Cu7–Cl16 | 2.377 | 1 | 0.380 | 1.07 | 1.31 |
| Cu3–Cl29 | 2.405 | 1 | 0.356 | 1.08 | 1.32 |
| Cu6–Cl20 | 2.409 | 1 | 0.352 | 1.08 | 1.32 |
| Cu8–Cl29 | 2.680 | 1 | 0.203 | 1.23 | 1.45 |
| Cu9–Cl16 | 2.680 | 1 | 0.206 | 1.23 | 1.45 |

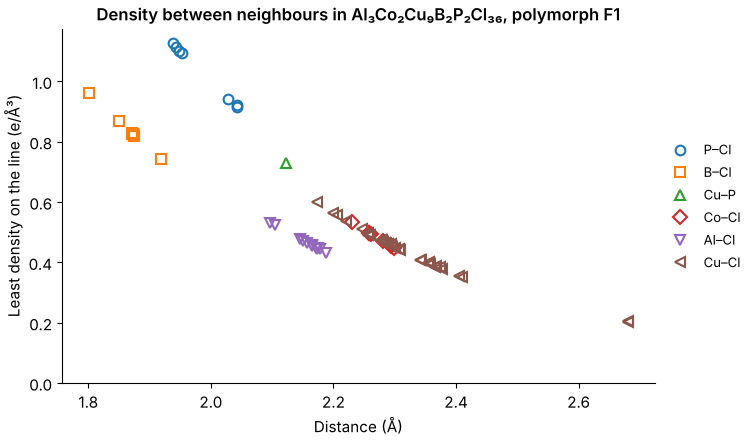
Ordering F1-1 (P1). The least electron density on the straight line between each pair of neighbours, against their distance.

This is the density in e/Å³ along the densest contact of each pair of elements, against the share of the way from the first atom to the second.

| Share | P–Cl, 1.94 Å | B–Cl, 1.80 Å | Cu–P, 2.12 Å | Co–Cl, 2.23 Å | Al–Cl, 2.10 Å | Cu–Cl, 2.17 Å |
| --- | --- | --- | --- | --- | --- | --- |
| 0.15 | 20.7 | 4.26 | 34.3 | 22.9 | 16.6 | 32.3 |
| 0.20 | 6.03 | 1.51 | 15.4 | 10.9 | 5.71 | 14 |
| 0.25 | 2.14 | 1.01 | 6.27 | 4.48 | 1.99 | 5.52 |
| 0.30 | 1.28 | 0.962 | 2.7 | 1.89 | 0.852 | 2.3 |
| 0.35 | 1.13 | 0.999 | 1.37 | 0.928 | 0.559 | 1.12 |
| 0.40 | 1.14 | 1.06 | 0.887 | 0.599 | 0.543 | 0.709 |
| 0.45 | 1.18 | 1.15 | 0.744 | 0.533 | 0.628 | 0.601 |
| 0.50 | 1.26 | 1.28 | 0.741 | 0.596 | 0.772 | 0.642 |
| 0.55 | 1.38 | 1.46 | 0.819 | 0.749 | 0.968 | 0.791 |
| 0.60 | 1.55 | 1.68 | 0.931 | 0.984 | 1.22 | 1.03 |
| 0.65 | 1.75 | 1.9 | 1.05 | 1.3 | 1.53 | 1.35 |
| 0.70 | 1.97 | 2.14 | 1.19 | 1.68 | 1.85 | 1.72 |
| 0.75 | 2.37 | 2.81 | 1.61 | 2.05 | 2.19 | 2.08 |
| 0.80 | 4.63 | 6.46 | 3.88 | 2.86 | 3.45 | 3.06 |
| 0.85 | 17.6 | 24.1 | 14.5 | 9.07 | 12.2 | 10.2 |

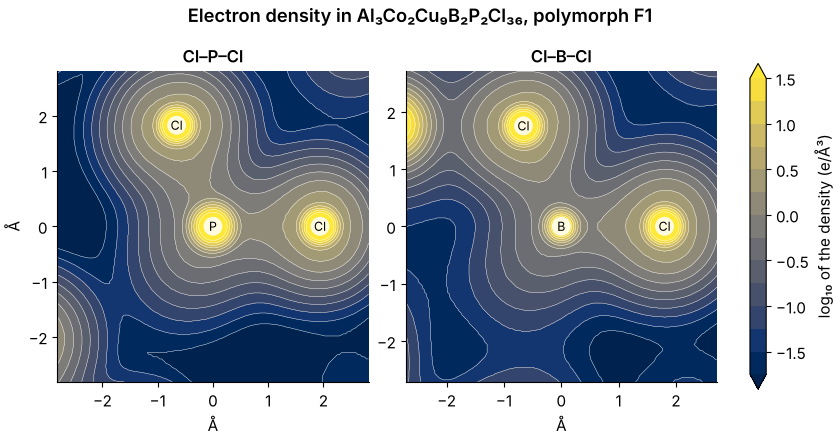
Ordering F1-1 (P1). The density of all electrons in planes through Cl–P–Cl and Cl–B–Cl, with contours a quarter of a decade apart. Atoms within 0.35 Å of a plane are labelled.

The electron localisation function, ELF, is near 1 where electrons pair, 0.5 in a uniform gas, and near 0 between closed shells. It was found from the smooth valence orbitals, as the mean of the two spins', on a grid of 70×70×70 points, so it is only qualitative near a nucleus, and means nothing inside the cores. These are its values along the same lines.

| Share | P–Cl | B–Cl | Cu–P | Co–Cl | Al–Cl | Cu–Cl |
| --- | --- | --- | --- | --- | --- | --- |
| 0.25 | 0.63 | 0.64 | 0.11 | 0.38 | 0.43 | 0.09 |
| 0.30 | 0.80 | 0.81 | 0.18 | 0.22 | 0.64 | 0.14 |
| 0.35 | 0.86 | 0.87 | 0.21 | 0.13 | 0.76 | 0.15 |
| 0.40 | 0.87 | 0.89 | 0.21 | 0.10 | 0.82 | 0.14 |
| 0.45 | 0.87 | 0.90 | 0.31 | 0.22 | 0.85 | 0.23 |
| 0.50 | 0.85 | 0.89 | 0.55 | 0.49 | 0.86 | 0.46 |
| 0.55 | 0.84 | 0.88 | 0.78 | 0.73 | 0.87 | 0.71 |
| 0.60 | 0.81 | 0.85 | 0.90 | 0.84 | 0.86 | 0.83 |
| 0.65 | 0.77 | 0.81 | 0.94 | 0.87 | 0.85 | 0.86 |
| 0.70 | 0.69 | 0.73 | 0.94 | 0.85 | 0.81 | 0.85 |
| 0.75 | 0.56 | 0.60 | 0.92 | 0.80 | 0.73 | 0.80 |

| Pair | Mean ELF where the density is least |
| --- | --- |
| P–Cl | 0.85 |
| B–Cl | 0.74 |
| Cu–P | 0.45 |
| Co–Cl | 0.19 |
| Al–Cl | 0.81 |
| Cu–Cl | 0.19 |

Only the outer shell of Al and B counts in this ELF, which raises it beside those elements even where a bond is ionic. A high value there doesn't show covalent bonding.

Its maxima above 0.6 that lie over 0.45 Å from every nucleus mark bonding pairs, lone pairs, or the closed outer shell of an anion or a cation. One this close to a heavy atom can lie inside its core. In a void with almost no density the function is unreliable. Those over 0.5 Å beyond the nearest atom's covalent radius aren't listed. This is the highest beside each site.

| Nearest site | ELF | Fractional position | Distance (Å) | Next nearest | Its distance (Å) |
| --- | --- | --- | --- | --- | --- |
| P1 | 0.94 | 0.043 0.071 0.000 | 0.67 | Cu6 | 1.47 |
| Cl13 | 0.93 | 0.243 0.400 0.500 | 0.74 | B1 | 2.26 |
| Cl3 | 0.92 | 0.614 0.886 0.514 | 0.77 | B2 | 2.24 |
| Cl30 | 0.92 | 0.586 0.543 0.629 | 0.78 | B2 | 2.20 |
| Cl18 | 0.92 | 0.300 0.271 0.171 | 0.78 | B1 | 2.22 |
| Cl16 | 0.92 | 0.843 0.600 0.700 | 0.73 | B2 | 2.18 |
| Cl4 | 0.92 | 0.543 0.200 0.271 | 0.77 | B1 | 2.28 |
| Cl14 | 0.92 | 0.200 0.486 0.743 | 0.75 | P2 | 2.28 |
| Cl25 | 0.92 | 0.471 0.743 0.800 | 0.80 | B2 | 2.21 |
| Cl23 | 0.92 | 0.257 0.771 0.814 | 0.78 | P2 | 2.29 |
| Cl9 | 0.92 | 0.129 0.614 0.086 | 0.81 | P2 | 2.32 |
| Cl36 | 0.92 | 0.386 0.386 0.943 | 0.77 | P2 | 2.34 |
| Cl28 | 0.92 | 0.214 0.871 0.071 | 0.77 | P1 | 2.30 |
| Cl1 | 0.92 | 0.843 0.943 0.214 | 0.78 | P1 | 2.46 |
| Cl2 | 0.92 | 0.843 0.129 0.386 | 0.77 | Cu1 | 2.62 |
| Cl27 | 0.92 | 0.386 0.529 0.229 | 0.80 | B1 | 2.23 |
| Cl6 | 0.92 | 0.900 0.057 0.886 | 0.80 | P1 | 2.38 |
| Cl8 | 0.92 | 0.671 0.014 0.814 | 0.75 | Cu1 | 2.59 |
| Cl11 | 0.91 | 0.957 0.400 0.329 | 0.80 | Co2 | 2.65 |
| Cl24 | 0.91 | 0.057 0.029 0.614 | 0.79 | Co2 | 2.64 |
| Cl29 | 0.91 | 0.557 0.529 0.286 | 0.79 | Al3 | 2.61 |
| Cl26 | 0.91 | 0.457 0.743 0.171 | 0.76 | Al2 | 2.58 |
| Cl21 | 0.91 | 0.414 0.857 0.443 | 0.77 | Al2 | 2.61 |
| Cl34 | 0.91 | 0.614 0.386 0.029 | 0.79 | Al3 | 2.62 |
| Cl10 | 0.91 | 0.957 0.757 0.357 | 0.78 | Al1 | 2.54 |
| Cl12 | 0.91 | 0.800 0.743 0.157 | 0.77 | Al2 | 2.61 |
| Cl7 | 0.91 | 0.857 0.643 0.971 | 0.77 | Al3 | 2.54 |
| Cl33 | 0.91 | 0.686 0.214 0.786 | 0.81 | Cu9 | 2.62 |
| Cl20 | 0.91 | 0.957 0.286 0.200 | 0.81 | Al3 | 2.60 |
| Cl17 | 0.91 | 0.314 0.100 0.029 | 0.83 | Cu6 | 2.68 |
| Cl5 | 0.91 | 0.000 0.829 0.671 | 0.77 | Al1 | 2.60 |
| Cl22 | 0.91 | 0.400 0.986 0.643 | 0.77 | Cu4 | 2.58 |
| Cl19 | 0.91 | 0.186 0.957 0.243 | 0.77 | Al1 | 2.50 |
| Cl31 | 0.91 | 0.371 0.357 0.629 | 0.80 | Cu8 | 2.54 |
| Cl15 | 0.91 | 0.043 0.386 0.757 | 0.81 | Cl14 | 2.42 |
| Cl32 | 0.90 | 0.343 0.614 0.414 | 0.80 | Al1 | 2.53 |
| Cl35 | 0.90 | 0.557 0.100 0.014 | 0.77 | Al2 | 2.53 |
| B1 | 0.89 | 0.343 0.414 0.257 | 0.84 | Cl27 | 0.96 |
| B2 | 0.89 | 0.671 0.757 0.586 | 0.88 | Cl3 | 0.98 |
| P2 | 0.87 | 0.229 0.643 0.843 | 0.80 | Cl23 | 1.16 |

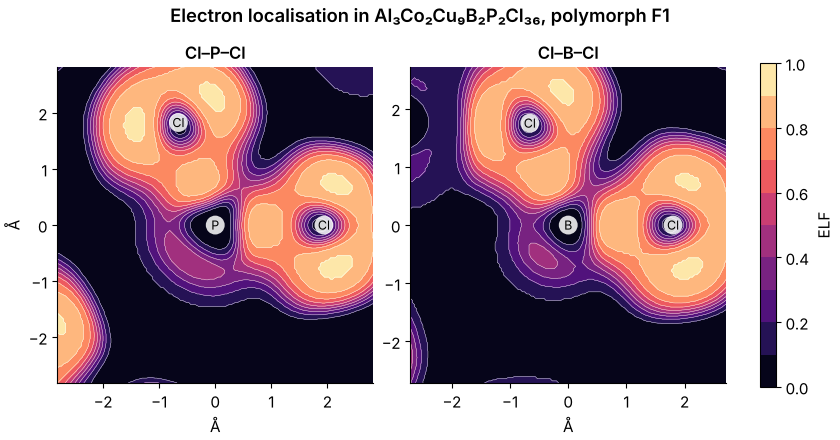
Ordering F1-1 (P1). The electron localisation function of the valence electrons in planes through Cl–P–Cl and Cl–B–Cl. Atoms within 0.35 Å of a plane are labelled, and values inside their cores mean nothing. Any specks or ragged edges where the density is low are numerical noise.

VASP averages an electron's electrostatic energy in the smooth density over a small sphere round each nucleus. Between atoms of one element, a lower energy tends to bind the core electrons more tightly. It isn't a core level, which also feels exchange and correlation, and the true shape of the atom's own shells inside its sphere. So calculated core levels can split by more or less. These are VASP's values in eV, with the atoms in order of atomic number.

```
 average (electrostatic) potential at core
       1 -33.2754       2 -33.5326       3 -81.1893       4 -81.1120       5 -81.6256
       6-137.7627       7-140.4292       8-152.0411       9-151.7397      10-151.9273
      11-151.7976      12-151.4986      13-152.1026      14-151.6857      15-151.4960
      16-153.7188      17-151.4766      18-151.8158      19-151.5179      20-152.1795
      21-153.6419      22-151.5761      23-152.1380      24-150.8499      25-151.8317
      26-151.3825      27-151.6480      28-151.3500      29-150.9101      30-153.7119
      31-151.6317      32-151.9619      33-151.4255      34-151.2341      35-152.0757
      36-151.9070      37-152.0115      38-150.8694      39-150.7159      40-151.1127
      41-151.6403      42-150.5260      43-153.6855      44 -93.7682      45 -94.0907
      46 -60.4732      47 -60.4658      48 -60.5969      49 -60.3232      50 -60.4058
      51 -61.4428      52 -60.6675      53 -60.4540      54 -60.4819
```

| Site | Energy at the core (eV) | Below the element's mean (eV) | Madelung potential of the Bader charges (V) | Of the nominal charges (V) |
| --- | --- | --- | --- | --- |
| Al1 | -81.189 | -0.12 | -19.05 | -24.73 |
| Al2 | -81.112 | -0.20 | -19.28 | -24.65 |
| Al3 | -81.626 | +0.32 | -18.13 | -23.32 |
| Co1 | -93.768 | -0.16 | -10.63 | -20.51 |
| Co2 | -94.091 | +0.16 | -10.37 | -19.60 |
| Cu1 | -60.473 | -0.12 | -6.57 | -7.67 |
| Cu2 | -60.466 | -0.12 | -6.66 | -9.46 |
| Cu3 | -60.597 | +0.01 | -6.57 | -9.22 |
| Cu4 | -60.323 | -0.27 | -6.08 | -7.31 |
| Cu5 | -60.406 | -0.18 | -6.50 | -8.60 |
| Cu6 | -61.443 | +0.85 | -2.03 | -1.95 |
| Cu7 | -60.667 | +0.08 | -6.23 | -8.71 |
| Cu8 | -60.454 | -0.14 | -6.72 | -7.79 |
| Cu9 | -60.482 | -0.11 | -6.20 | -8.27 |
| B1 | -33.275 | -0.13 | -18.47 | -27.56 |
| B2 | -33.533 | +0.13 | -18.02 | -26.91 |
| P1 | -137.763 | -1.33 | -11.95 | -21.48 |
| P2 | -140.429 | +1.33 | -20.44 | -30.82 |
| Cl1 | -152.041 | +0.24 | +5.18 | +10.40 |
| Cl2 | -151.740 | -0.06 | +6.11 | +14.27 |
| Cl3 | -151.927 | +0.13 | +8.53 | +13.66 |
| Cl4 | -151.798 | 0.00 | +8.22 | +13.38 |
| Cl5 | -151.499 | -0.30 | +8.66 | +10.58 |
| Cl6 | -152.103 | +0.30 | +5.45 | +10.17 |
| Cl7 | -151.686 | -0.12 | +9.24 | +10.39 |
| Cl8 | -151.496 | -0.30 | +5.75 | +13.30 |
| Cl9 | -153.719 | +1.92 | +8.61 | +7.20 |
| Cl10 | -151.477 | -0.32 | +8.21 | +9.91 |
| Cl11 | -151.816 | +0.01 | +6.56 | +13.56 |
| Cl12 | -151.518 | -0.28 | +8.10 | +9.65 |
| Cl13 | -152.179 | +0.38 | +8.98 | +14.47 |
| Cl14 | -153.642 | +1.84 | +9.02 | +8.51 |
| Cl15 | -151.576 | -0.22 | +6.62 | +11.51 |
| Cl16 | -152.138 | +0.34 | +9.45 | +14.48 |
| Cl17 | -150.850 | -0.95 | +5.69 | +11.90 |
| Cl18 | -151.832 | +0.03 | +8.33 | +12.32 |
| Cl19 | -151.382 | -0.42 | +8.71 | +12.02 |
| Cl20 | -151.648 | -0.15 | +9.36 | +12.25 |
| Cl21 | -151.350 | -0.45 | +8.35 | +10.73 |
| Cl22 | -150.910 | -0.89 | +5.87 | +12.69 |
| Cl23 | -153.712 | +1.91 | +8.55 | +7.43 |
| Cl24 | -151.632 | -0.17 | +6.44 | +13.75 |
| Cl25 | -151.962 | +0.16 | +8.57 | +11.98 |
| Cl26 | -151.425 | -0.38 | +8.38 | +10.81 |
| Cl27 | -151.234 | -0.57 | +7.96 | +10.12 |
| Cl28 | -152.076 | +0.27 | +5.50 | +9.17 |
| Cl29 | -151.907 | +0.11 | +8.87 | +12.05 |
| Cl30 | -152.012 | +0.21 | +8.36 | +12.18 |
| Cl31 | -150.869 | -0.93 | +5.25 | +11.35 |
| Cl32 | -150.716 | -1.09 | +7.96 | +8.36 |
| Cl33 | -151.113 | -0.69 | +4.72 | +11.93 |
| Cl34 | -151.640 | -0.16 | +8.69 | +11.12 |
| Cl35 | -150.526 | -1.27 | +7.09 | +8.82 |
| Cl36 | -153.685 | +1.88 | +8.16 | +7.53 |

The Madelung potentials are Ewald sums over point charges at the other nuclei. A higher one binds electrons more tightly, but it leaves out the atom's own charge and the shapes of its neighbours, so it need not follow small shifts. Their energy, E = ½ Σ qV, is -4.89 eV per atom with the Bader charges and -10.48 with the nominal ones.

### Means over the orderings

The weights are scaled to add to one: 0.529 and 0.471. The spread is the weighted standard deviation.

| Element | Bader charge (e) | Spread between orderings (e) | Volume (Å³) |
| --- | --- | --- | --- |
| Al | +2.389 | 0.000 | 4.75 |
| Co | +1.204 | 0.000 | 12.43 |
| Cu | +0.639 | 0.000 | 14.62 |
| B | +2.000 | 0.001 | 2.67 |
| P | +2.235 | 0.001 | 9.16 |
| Cl | -0.661 | 0.000 | 29.08 |

| Pair | Distance (Å) | Least density (e/Å³) | Orderings that have it |
| --- | --- | --- | --- |
| P–Cl | 1.985 | 1.031 | F1-2 (P1) and F1-1 (P1) |
| B–Cl | 1.867 | 0.837 | F1-2 (P1) and F1-1 (P1) |
| Cu–P | 2.121 | 0.731 | F1-2 (P1) and F1-1 (P1) |
| Co–Cl | 2.273 | 0.481 | F1-2 (P1) and F1-1 (P1) |
| Al–Cl | 2.156 | 0.467 | F1-2 (P1) and F1-1 (P1) |
| Cu–Cl | 2.323 | 0.438 | F1-2 (P1) and F1-1 (P1) |

## Thermal expansion and heat capacity of polymorph F1

The phonons here are calculated in the learned interatomic potential that was used for the structure search.

A harmonic crystal doesn't expand. A real one does because its frequencies change with strain, so that straining it can lower the phonons' free energy at the cost of some elastic energy. Two routes are taken. The first expands to first order about the static structure, which gives every direction. The second finds the least of the free energy over several volumes, which also gives the bulk modulus against temperature, but it keeps the static shape of the cell at each volume. Neither includes the change of frequency that the phonons' own amplitudes bring.

Polymorph F1 is an ensemble of orderings. The values are for ordering F1-2 (P1, 54 atoms), ordering F1-1 (P1, 54 atoms) and ordering F1-13 (P1, 54 atoms), which stand for 47%, 42% and 11% of its weight at 300 K, each for itself and for any uncalculated orderings that are assigned to it. Its values are their averages with those weights, scaled to add up to one, at every temperature, and a spread is their weighted standard deviation. Each is a periodic ordering, so disorder within a crystal isn't included.

### Ordering F1-2

The ordering (P1, 54 atoms) was taken from DFT and relaxed again in the learned potential, since phonons need a structure at rest in the forces that are used. Its volume went from 23.057 to 23.747 Å³ per atom, a change of 3.0%, and the furthest that an atom moved within the cell was 0.115 Å. The conventional cell is then a = 11.518, b = 11.690 and c = 11.736 Å, with α = 69.2°, β = 65.7° and γ = 66.1°.

The force constants come from moving each of the 54 atoms of the primitive cell by ±0.02 Å along three axes, in a supercell of 324 atoms whose shortest repeat is 19.5 Å. On a mesh of 6×6×6 wave vectors, which avoids Γ, the frequencies reach 23.80 THz and average 6.25 THz. The lowest is 0.11 THz, so none is imaginary.

The mesh's modes are spread as follows, per atom of the crystal. Each mode is divided among the elements by their shares of its kinetic energy.

| Frequency (THz) | All | B | Al | P | Cl | Co | Cu |
| --- | --- | --- | --- | --- | --- | --- | --- |
| 0.00 to 0.79 | 0.0496 | 0.0004 | 0.0014 | 0.0013 | 0.0260 | 0.0028 | 0.0177 |
| 0.79 to 1.59 | 0.3990 | 0.0020 | 0.0068 | 0.0097 | 0.1953 | 0.0141 | 0.1710 |
| 1.59 to 2.38 | 0.4568 | 0.0023 | 0.0105 | 0.0061 | 0.2882 | 0.0176 | 0.1320 |
| 2.38 to 3.17 | 0.2529 | 0.0008 | 0.0064 | 0.0019 | 0.1883 | 0.0208 | 0.0348 |
| 3.17 to 3.97 | 0.1751 | 0.0010 | 0.0073 | 0.0041 | 0.1280 | 0.0043 | 0.0305 |
| 3.97 to 4.76 | 0.0998 | 0.0010 | 0.0038 | 0.0001 | 0.0794 | 0.0009 | 0.0147 |
| 4.76 to 5.55 | 0.2315 | 0.0012 | 0.0137 | 0.0002 | 0.1878 | 0.0023 | 0.0262 |
| 5.55 to 6.35 | 0.1855 | 0.0003 | 0.0030 | 0.0038 | 0.1534 | 0.0021 | 0.0229 |
| 6.35 to 7.14 | 0.1464 | 0.0004 | 0.0025 | 0.0003 | 0.1285 | 0.0009 | 0.0139 |
| 7.14 to 7.94 | 0.1886 | 0.0006 | 0.0008 | 0.0098 | 0.1600 | 0.0008 | 0.0166 |
| 7.94 to 8.73 | 0.1296 | 0.0017 | 0.0002 | 0.0001 | 0.1050 | 0.0161 | 0.0065 |
| 8.73 to 9.52 | 0.1481 | 0.0018 | 0.0001 | 0.0035 | 0.1163 | 0.0162 | 0.0102 |
| 9.52 to 10.32 | 0.0370 | 0.0000 | 0.0001 | 0.0000 | 0.0228 | 0.0119 | 0.0023 |
| 10.32 to 11.11 | 0.0556 | 0.0000 | 0.0002 | 0.0000 | 0.0550 | 0.0001 | 0.0001 |
| 11.90 to 12.70 | 0.0370 | 0.0004 | 0.0000 | 0.0000 | 0.0366 | 0.0000 | 0.0001 |
| 13.49 to 14.28 | 0.0725 | 0.0001 | 0.0352 | 0.0002 | 0.0370 | 0.0000 | 0.0001 |
| 14.28 to 15.08 | 0.0571 | 0.0001 | 0.0369 | 0.0004 | 0.0196 | 0.0000 | 0.0001 |
| 15.08 to 15.87 | 0.0556 | 0.0001 | 0.0246 | 0.0115 | 0.0193 | 0.0000 | 0.0001 |
| 15.87 to 16.66 | 0.0556 | 0.0001 | 0.0131 | 0.0223 | 0.0197 | 0.0000 | 0.0003 |
| 18.25 to 19.04 | 0.0159 | 0.0138 | 0.0000 | 0.0001 | 0.0019 | 0.0000 | 0.0000 |
| 19.04 to 19.84 | 0.0357 | 0.0276 | 0.0001 | 0.0027 | 0.0052 | 0.0000 | 0.0000 |
| 19.84 to 20.63 | 0.0761 | 0.0222 | 0.0001 | 0.0325 | 0.0213 | 0.0000 | 0.0000 |
| 20.63 to 21.43 | 0.0019 | 0.0015 | 0.0000 | 0.0001 | 0.0003 | 0.0000 | 0.0000 |
| 23.01 to 23.81 | 0.0370 | 0.0318 | 0.0000 | 0.0000 | 0.0052 | 0.0000 | 0.0000 |

#### Heat capacity and entropy

With x = hν/kT, a mode adds k·x²eˣ/(eˣ − 1)² to the heat capacity, k[x/(eˣ − 1) − ln(1 − e⁻ˣ)] to the entropy, and hν/2 + kT ln(1 − e⁻ˣ) to the free energy. These are averaged over the mesh, and given per atom. The mean square frequency is 67.05 THz², which corresponds to a Debye temperature of (h/k)·√(5⟨ν²⟩/3) = 507 K.

| T (K) | Free energy (meV) | Energy (meV) | Entropy (k) | Cv (k) | Cv (J/(g K)) |
| --- | --- | --- | --- | --- | --- |
| 0 | 38.77 | 38.77 | 0.0000 | 0.0000 | 0.0000 |
| 30 | 38.46 | 39.40 | 0.3625 | 0.6447 | 0.1359 |
| 40 | 38.06 | 40.06 | 0.5810 | 0.8783 | 0.1851 |
| 50 | 37.46 | 40.91 | 0.7988 | 1.0763 | 0.2268 |
| 75 | 35.18 | 43.67 | 1.3145 | 1.4750 | 0.3108 |
| 100 | 31.83 | 47.19 | 1.7818 | 1.7732 | 0.3737 |
| 125 | 27.54 | 51.26 | 2.2027 | 1.9975 | 0.4210 |
| 150 | 22.37 | 55.76 | 2.5827 | 2.1692 | 0.4571 |
| 200 | 9.78 | 65.66 | 3.2423 | 2.4097 | 0.5078 |
| 250 | −5.42 | 76.40 | 3.7979 | 2.5649 | 0.5405 |
| 300 | −22.83 | 87.69 | 4.2754 | 2.6693 | 0.5625 |
| 350 | −42.17 | 99.36 | 4.6926 | 2.7419 | 0.5778 |
| 400 | −63.20 | 111.29 | 5.0624 | 2.7939 | 0.5888 |
| 450 | −85.74 | 123.42 | 5.3937 | 2.8321 | 0.5968 |
| 500 | −109.64 | 135.68 | 5.6937 | 2.8609 | 0.6029 |
| 600 | −161.03 | 160.52 | 6.2191 | 2.9004 | 0.6112 |
| 700 | −216.61 | 185.63 | 6.6682 | 2.9254 | 0.6165 |
| 800 | −275.79 | 210.92 | 7.0600 | 2.9422 | 0.6200 |
| 900 | −338.15 | 236.32 | 7.4073 | 2.9539 | 0.6225 |
| 1000 | −403.35 | 261.82 | 7.7190 | 2.9624 | 0.6243 |

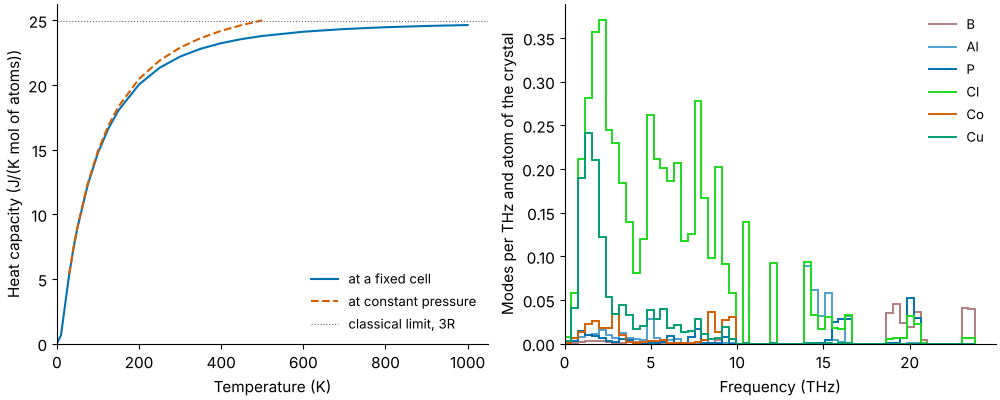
The lattice's heat capacity in ordering F1-2 (left), and the density of the phonons from which it comes, divided among the elements by their shares of each mode's kinetic energy (right). The curve at constant pressure ends before the strain from warming passes 1.7% in the mean or 3% in one direction.

#### Stiffness

The cell was strained by ±0.6% in each of the six Voigt directions, with shears as engineering strains, and its atoms were relaxed each time. x, y and z are the Cartesian axes in which the conventional cell's unit vectors are a = (1.000, 0.000, 0.000), b = (0.405, 0.914, 0.000), c = (0.412, 0.205, 0.888). Stresses are in GPa, and positive in tension.

| Strain | xx | yy | zz | yz | xz | xy | Energy (meV/atom) | Largest shift (Å) |
| --- | --- | --- | --- | --- | --- | --- | --- | --- |
| +xx | 0.140 | 0.072 | 0.058 | 0.007 | 0.004 | 0.005 | 0.065 | 0.024 |
| −xx | −0.147 | −0.076 | −0.062 | −0.007 | −0.005 | −0.004 | 0.067 | 0.024 |
| +yy | 0.072 | 0.137 | 0.058 | 0.010 | 0.004 | 0.001 | 0.063 | 0.020 |
| −yy | −0.076 | −0.143 | −0.062 | −0.010 | −0.003 | −0.001 | 0.065 | 0.020 |
| +zz | 0.058 | 0.058 | 0.130 | 0.015 | 0.009 | −0.002 | 0.059 | 0.030 |
| −zz | −0.062 | −0.062 | −0.140 | −0.016 | −0.008 | 0.002 | 0.062 | 0.027 |
| +yz | 0.007 | 0.009 | 0.015 | 0.046 | 0.001 | 0.000 | 0.023 | 0.014 |
| −yz | −0.007 | −0.011 | −0.016 | −0.046 | −0.001 | 0.000 | 0.023 | 0.014 |
| +xz | 0.004 | 0.003 | 0.008 | 0.001 | 0.036 | 0.004 | 0.018 | 0.014 |
| −xz | −0.005 | −0.004 | −0.009 | −0.001 | −0.035 | −0.004 | 0.018 | 0.015 |
| +xy | 0.004 | 0.000 | −0.003 | 0.000 | 0.005 | 0.051 | 0.025 | 0.013 |
| −xy | −0.005 | −0.002 | 0.001 | 0.000 | −0.004 | −0.050 | 0.025 | 0.014 |

Each column of the stiffness is the difference between two such stresses over 0.012. So C₁₁ = (0.140 − (−0.147))/0.012 = 23.9 GPa. Making the matrix symmetric and giving it the relaxed structure's symmetry changes no entry by more than 0.1 GPa.

| C (GPa) | xx | yy | zz | yz | xz | xy |
| --- | --- | --- | --- | --- | --- | --- |
| xx | 23.9 | 12.3 | 10.0 | 1.2 | 0.7 | 0.7 |
| yy | 12.3 | 23.3 | 10.0 | 1.7 | 0.6 | 0.1 |
| zz | 10.0 | 10.0 | 22.5 | 2.6 | 1.4 | −0.4 |
| yz | 1.2 | 1.7 | 2.6 | 7.7 | 0.2 | 0.0 |
| xz | 0.7 | 0.6 | 1.4 | 0.2 | 6.0 | 0.7 |
| xy | 0.7 | 0.1 | −0.4 | 0.0 | 0.7 | 8.4 |

Its least eigenvalue is 5.6 GPa, so it resists every strain. Its inverse is the compliance S, and one over the sum of S's upper left nine entries is the static bulk modulus under even pressure, 14.3 GPa.

#### Grüneisen parameters

The force constants were calculated again in each of the twelve strained cells. A mode with eigenvector e and angular frequency ω then has γᵢ = −⟨e|∂D/∂εᵢ|e⟩/(2ω²) = −∂ln ω/∂εᵢ, where D is the dynamical matrix, and its volume parameter is the mean of γ along x, y and z. The optical modes at Γ are these. Modes within 0.005 THz share their mean. No separate long-range electric term is added to the phonons, so the splitting of longitudinal from transverse optical modes is missing at Γ and rough near it.

| Mode | THz | Mostly | γ xx | γ yy | γ zz | γ volume |
| --- | --- | --- | --- | --- | --- | --- |
| 4 | 0.82 | Cu 65% | 0.99 | 3.63 | 4.37 | 3.00 |
| 5 | 0.89 | Cu 58% | 1.02 | 1.02 | 2.21 | 1.42 |
| 6 | 0.94 | Cu 56% | −0.41 | −0.38 | 2.46 | 0.56 |
| 7 | 1.04 | Cl 57% | 1.15 | 3.20 | 1.63 | 1.99 |
| 8 | 1.07 | Cl 52% | 1.77 | 1.03 | 2.25 | 1.68 |
| 9 | 1.09 | Cu 71% | 0.63 | 2.03 | 3.56 | 2.07 |
| 10 | 1.15 | Cl 59% | 2.62 | 1.43 | 3.10 | 2.38 |
| 11 | 1.17 | Cl 63% | 0.91 | 1.11 | 1.99 | 1.33 |
| 12 | 1.17 | Cl 49% | 0.91 | 1.11 | 1.99 | 1.33 |
| 13 | 1.24 | Cl 54% | 0.27 | 0.50 | 1.97 | 0.91 |
| 14 | 1.28 | Cu 49% | 1.88 | 1.57 | 1.58 | 1.68 |
| 15 | 1.30 | Cl 59% | 3.01 | 1.04 | 2.08 | 2.04 |
| 16 | 1.34 | Cl 47% | 0.84 | 0.86 | 0.78 | 0.82 |
| 17 | 1.34 | Cu 52% | 0.84 | 0.86 | 0.78 | 0.82 |
| 18 | 1.37 | Cl 62% | 0.93 | 1.07 | 1.68 | 1.22 |
| 19 | 1.42 | Cl 52% | 0.90 | 0.56 | 1.70 | 1.05 |
| 20 | 1.44 | Cl 55% | 1.76 | 0.67 | 1.38 | 1.27 |
| 21 | 1.46 | Cl 49% | 1.03 | 0.55 | 1.39 | 0.99 |
| 22 | 1.50 | Cu 53% | 1.15 | 1.09 | 1.37 | 1.20 |
| 23 | 1.53 | Cl 53% | 1.55 | 1.09 | 1.41 | 1.35 |
| 24 | 1.54 | Cu 52% | 0.89 | 1.07 | 0.93 | 0.96 |
| 25 | 1.61 | Cl 61% | 0.98 | 1.66 | 2.21 | 1.62 |
| 26 | 1.65 | Cl 61% | 1.57 | 1.20 | 1.53 | 1.43 |
| 27 | 1.68 | Cl 64% | 1.37 | 1.39 | 1.11 | 1.29 |
| 28 | 1.70 | Cl 51% | 1.05 | 0.83 | 1.07 | 0.98 |
| 29 | 1.72 | Cl 52% | 1.07 | 1.10 | 1.18 | 1.11 |
| 30 | 1.74 | Cl 49% | 1.30 | 0.91 | 1.36 | 1.19 |
| 31 | 1.78 | Cl 72% | 2.17 | 2.11 | 2.13 | 2.13 |
| 32 | 1.80 | Cu 48% | 1.29 | 1.46 | 0.50 | 1.08 |
| 33 | 1.82 | Cl 56% | 1.25 | 0.75 | 1.32 | 1.11 |
| 34 | 1.84 | Cl 52% | 1.15 | 1.24 | 0.86 | 1.08 |
| 35 | 1.87 | Cl 65% | 1.61 | 1.47 | 1.84 | 1.64 |
| 36 | 1.91 | Cl 59% | 2.10 | 2.36 | 1.46 | 1.97 |
| 37 | 1.97 | Cl 67% | 1.77 | 1.84 | 1.22 | 1.61 |
| 38 | 1.99 | Cl 63% | 0.93 | 1.52 | 1.44 | 1.30 |
| 39 | 2.00 | Cl 65% | 1.24 | 1.88 | 2.01 | 1.71 |
| 40 | 2.07 | Cl 75% | 1.69 | 1.69 | 1.89 | 1.76 |
| 41 | 2.11 | Cl 63% | 1.83 | 1.76 | 1.49 | 1.69 |
| 42 | 2.14 | Cl 67% | 1.46 | 1.72 | 1.67 | 1.62 |
| 43 | 2.14 | Cl 72% | 1.46 | 1.72 | 1.67 | 1.62 |
| 44 | 2.21 | Cl 69% | 1.56 | 1.65 | 1.77 | 1.66 |
| 45 | 2.25 | Cl 69% | 1.61 | 1.77 | 1.92 | 1.77 |
| 46 | 2.26 | Cl 76% | 2.12 | 1.62 | 1.45 | 1.73 |
| 47 | 2.31 | Cl 73% | 1.63 | 2.15 | 1.44 | 1.74 |
| 48 | 2.34 | Cl 72% | 1.79 | 2.10 | 1.56 | 1.82 |
| 49 | 2.37 | Cl 72% | 2.24 | 1.65 | 1.78 | 1.89 |
| 50 | 2.39 | Cl 69% | 1.62 | 1.47 | 1.68 | 1.59 |
| 51 | 2.39 | Cl 62% | 1.28 | 1.67 | 1.25 | 1.40 |
| 52 | 2.47 | Cl 67% | 1.60 | 1.28 | 1.25 | 1.38 |
| 53 | 2.55 | Cl 82% | 1.92 | 2.42 | 2.16 | 2.17 |
| 54 | 2.57 | Cl 77% | 1.37 | 1.80 | 1.61 | 1.59 |
| 55 | 2.65 | Cl 76% | 1.57 | 1.78 | 2.05 | 1.80 |
| 56 | 2.75 | Cl 83% | 1.57 | 1.76 | 1.80 | 1.71 |
| 57 | 2.80 | Cl 73% | 1.33 | 1.04 | 1.02 | 1.13 |
| 58 | 2.89 | Cl 79% | 1.34 | 1.52 | 1.22 | 1.36 |
| 59 | 2.91 | Cl 71% | 0.96 | 1.89 | 1.69 | 1.51 |
| 60 | 2.95 | Cl 86% | 1.92 | 2.04 | 1.58 | 1.85 |
| 61 | 3.02 | Cl 72% | 0.80 | 1.04 | 1.26 | 1.03 |
| 62 | 3.13 | Cl 71% | 1.31 | 1.31 | 1.14 | 1.25 |
| 63 | 3.19 | Cl 72% | 0.92 | 1.20 | 0.82 | 0.98 |
| 64 | 3.25 | Cl 75% | 1.53 | 1.59 | 0.93 | 1.35 |
| 65 | 3.31 | Cl 76% | 0.76 | 1.42 | 1.16 | 1.11 |
| 66 | 3.36 | Cl 74% | 0.96 | 1.64 | 1.38 | 1.33 |
| 67 | 3.45 | Cl 68% | 1.60 | 1.34 | 0.87 | 1.27 |
| 68 | 3.54 | Cl 60% | 0.52 | 0.55 | 0.71 | 0.60 |
| 69 | 3.61 | Cl 82% | 0.66 | 0.69 | 0.59 | 0.65 |
| 70 | 3.65 | Cl 68% | 1.66 | 1.40 | 1.04 | 1.37 |
| 71 | 3.79 | Cl 76% | 0.91 | 0.86 | 0.93 | 0.90 |
| 72 | 3.80 | Cl 74% | 1.00 | 0.93 | 1.03 | 0.99 |
| 73 | 4.14 | Cl 79% | 1.02 | 0.94 | 1.26 | 1.07 |
| 74 | 4.26 | Cl 72% | 1.58 | 1.76 | 0.88 | 1.41 |
| 75 | 4.36 | Cl 84% | 1.04 | 0.98 | 1.23 | 1.08 |
| 76 | 4.45 | Cl 82% | 1.03 | 1.30 | 0.92 | 1.08 |
| 77 | 4.56 | Cl 83% | 1.10 | 1.22 | 1.10 | 1.14 |
| 78 | 4.73 | Cl 84% | 0.83 | 1.00 | 1.35 | 1.06 |
| 79 | 4.79 | Cl 77% | 1.31 | 1.24 | 1.04 | 1.20 |
| 80 | 4.84 | Cl 82% | 1.11 | 0.77 | 0.61 | 0.83 |
| 81 | 4.92 | Cl 76% | 0.38 | 0.26 | 0.26 | 0.30 |
| 82 | 5.00 | Cl 81% | 0.41 | 0.25 | 0.28 | 0.31 |
| 83 | 5.03 | Cl 77% | 0.92 | 0.71 | 0.42 | 0.68 |
| 84 | 5.08 | Cl 74% | 0.29 | 0.25 | 0.27 | 0.27 |
| 85 | 5.17 | Cl 80% | 0.50 | 0.51 | 0.70 | 0.57 |
| 86 | 5.21 | Cl 70% | 0.43 | 0.58 | 0.50 | 0.50 |
| 87 | 5.31 | Cl 81% | 1.00 | 1.03 | 0.71 | 0.91 |
| 88 | 5.35 | Cl 94% | 0.48 | 0.41 | 0.50 | 0.46 |
| 89 | 5.43 | Cl 97% | 0.31 | 0.56 | 0.49 | 0.46 |
| 90 | 5.51 | Cl 81% | 1.42 | 1.37 | 0.70 | 1.17 |
| 91 | 5.59 | Cl 77% | 1.69 | 0.77 | 0.69 | 1.05 |
| 92 | 5.60 | Cl 83% | 1.14 | 0.96 | 1.13 | 1.08 |
| 93 | 5.68 | Cl 83% | 1.03 | 1.11 | 0.69 | 0.95 |
| 94 | 5.75 | Cl 82% | 1.19 | 1.04 | 0.76 | 1.00 |
| 95 | 5.78 | Cl 79% | 0.86 | 1.10 | 0.43 | 0.79 |
| 96 | 5.94 | Cl 80% | 0.49 | 0.40 | 0.34 | 0.41 |
| 97 | 6.08 | Cl 85% | 0.47 | 0.40 | 0.28 | 0.38 |
| 98 | 6.21 | Cl 89% | 0.33 | 0.39 | 0.43 | 0.38 |
| 99 | 6.25 | Cl 89% | 0.54 | 0.83 | 0.54 | 0.64 |
| 100 | 6.31 | Cl 88% | 0.41 | 0.66 | 0.56 | 0.55 |
| 101 | 6.36 | Cl 84% | 1.12 | 0.91 | 0.77 | 0.93 |
| 102 | 6.43 | Cl 87% | 0.72 | 1.06 | 0.64 | 0.81 |
| 103 | 6.50 | Cl 91% | 0.79 | 0.67 | 0.62 | 0.69 |
| 104 | 6.64 | Cl 85% | 0.80 | 1.03 | 0.82 | 0.88 |
| 105 | 6.74 | Cl 87% | 0.70 | 0.94 | 1.17 | 0.94 |
| 106 | 6.78 | Cl 87% | 0.88 | 0.77 | 0.77 | 0.80 |
| 107 | 6.87 | Cl 89% | 0.79 | 0.78 | 0.76 | 0.78 |
| 108 | 7.14 | Cl 89% | 0.82 | 1.07 | 0.68 | 0.86 |
| 109 | 7.37 | Cl 82% | 0.85 | 0.62 | 0.50 | 0.66 |
| 110 | 7.46 | Cl 85% | 0.91 | 0.70 | 0.41 | 0.67 |
| 111 | 7.50 | Cl 83% | 0.15 | 0.18 | 0.07 | 0.13 |
| 112 | 7.58 | Cl 83% | 0.27 | 0.03 | 0.15 | 0.15 |
| 113 | 7.61 | Cl 93% | 0.76 | 0.53 | 0.31 | 0.53 |
| 114 | 7.63 | Cl 84% | 0.58 | 0.69 | 0.54 | 0.60 |
| 115 | 7.67 | Cl 83% | 0.10 | 0.25 | 0.15 | 0.17 |
| 116 | 7.69 | Cl 89% | 0.35 | 0.51 | 0.52 | 0.46 |
| 117 | 7.82 | Cl 75% | 0.87 | 0.40 | 0.24 | 0.50 |
| 118 | 7.86 | Cl 88% | 0.67 | 0.42 | 0.52 | 0.54 |
| 119 | 8.01 | Cl 82% | 0.77 | 0.41 | 0.41 | 0.53 |
| 120 | 8.15 | Cl 90% | 0.40 | 0.35 | 0.30 | 0.35 |
| 121 | 8.19 | Cl 94% | 0.30 | 0.04 | 0.37 | 0.24 |
| 122 | 8.23 | Cl 91% | 0.31 | 0.36 | 0.25 | 0.31 |
| 123 | 8.37 | Cl 76% | 0.35 | 0.55 | 0.44 | 0.45 |
| 124 | 8.61 | Cl 66% | 0.75 | 0.43 | 0.43 | 0.53 |
| 125 | 8.63 | Cl 66% | 0.36 | 0.40 | 0.34 | 0.36 |
| 126 | 8.77 | Cl 93% | 0.25 | 0.27 | 0.04 | 0.19 |
| 127 | 8.90 | Cl 79% | 0.39 | 0.34 | 0.31 | 0.35 |
| 128 | 8.97 | Cl 92% | 0.59 | 0.05 | 0.06 | 0.24 |
| 129 | 9.07 | Cl 90% | 0.41 | 0.37 | 0.30 | 0.36 |
| 130 | 9.12 | Cl 92% | 0.19 | 0.38 | 0.38 | 0.32 |
| 131 | 9.18 | Cl 66% | 0.21 | 0.16 | 0.29 | 0.22 |
| 132 | 9.35 | Cl 58% | 0.33 | 0.42 | 0.59 | 0.44 |
| 133 | 9.45 | Cl 59% | 0.39 | 0.25 | 0.58 | 0.41 |
| 134 | 9.57 | Cl 61% | 0.29 | 0.09 | 0.28 | 0.22 |
| 135 | 9.75 | Cl 63% | 0.38 | 0.25 | 0.21 | 0.28 |
| 136 | 10.37 | Cl 99% | 0.19 | 0.19 | 0.19 | 0.19 |
| 137 | 10.43 | Cl 99% | 0.19 | 0.22 | 0.14 | 0.18 |
| 138 | 10.48 | Cl 100% | 0.20 | 0.22 | 0.23 | 0.22 |
| 139 | 12.10 | Cl 99% | 0.06 | 0.10 | 0.11 | 0.09 |
| 140 | 12.17 | Cl 99% | 0.20 | 0.06 | 0.22 | 0.16 |
| 141 | 13.88 | Al 65% | 0.12 | 0.08 | 0.13 | 0.11 |
| 142 | 14.05 | Cl 99% | 0.02 | 0.01 | −0.01 | 0.01 |
| 143 | 14.15 | Al 65% | 0.28 | 0.05 | −0.16 | 0.06 |
| 144 | 14.20 | Al 65% | 0.12 | 0.22 | 0.07 | 0.14 |
| 145 | 14.29 | Al 64% | 0.13 | −0.09 | 0.04 | 0.03 |
| 146 | 14.60 | Al 64% | 0.09 | 0.22 | 0.21 | 0.17 |
| 147 | 14.84 | Al 66% | 0.18 | 0.33 | 0.18 | 0.23 |
| 148 | 15.24 | Al 64% | −0.09 | 0.22 | 0.55 | 0.22 |
| 149 | 15.39 | Al 65% | 0.20 | 0.26 | 0.20 | 0.22 |
| 150 | 15.57 | P 58% | −0.02 | −0.04 | 0.07 | 0.01 |
| 151 | 15.93 | P 59% | 0.03 | −0.01 | 0.11 | 0.04 |
| 152 | 16.40 | Al 57% | 0.18 | 0.19 | 0.09 | 0.15 |
| 153 | 16.56 | P 53% | 0.08 | 0.04 | 0.08 | 0.07 |
| 154 | 18.95 | B 86% | 0.14 | −0.18 | 0.14 | 0.03 |
| 155 | 19.13 | B 87% | 0.04 | −0.03 | 0.13 | 0.05 |
| 156 | 19.79 | B 82% | 0.06 | 0.08 | 0.13 | 0.09 |
| 157 | 19.87 | P 58% | 0.02 | 0.02 | −0.04 | 0.00 |
| 158 | 20.12 | P 64% | 0.04 | −0.05 | 0.04 | 0.01 |
| 159 | 20.45 | P 47% | 0.07 | 0.14 | 0.04 | 0.08 |
| 160 | 20.56 | B 65% | 0.18 | 0.25 | 0.11 | 0.18 |
| 161 | 23.31 | B 86% | 0.07 | 0.04 | 0.03 | 0.05 |
| 162 | 23.75 | B 86% | 0.05 | 0.01 | 0.02 | 0.03 |

Over the whole mesh, with the branches numbered by frequency at each wave vector:

| Branch | Range (THz) | Mean γ | Its standard deviation | Heat capacity at 300 K (k) | Mostly |
| --- | --- | --- | --- | --- | --- |
| 1 | 0.11 to 0.72 | 2.77 | 1.32 | 0.999 | Cl 51% |
| 2 | 0.15 to 0.81 | 1.83 | 0.50 | 0.999 | Cl 55% |
| 3 | 0.29 to 0.85 | 2.21 | 0.65 | 0.999 | Cl 49% |
| 4 | 0.77 to 0.93 | 1.88 | 0.54 | 0.998 | Cl 47% |
| 5 | 0.85 to 0.97 | 1.68 | 0.32 | 0.998 | Cu 48% |
| 6 | 0.90 to 1.01 | 1.59 | 0.46 | 0.998 | Cl 46% |
| 7 | 0.93 to 1.04 | 1.84 | 0.41 | 0.998 | Cl 48% |
| 8 | 0.97 to 1.07 | 1.90 | 0.32 | 0.998 | Cl 49% |
| 9 | 0.99 to 1.11 | 1.85 | 0.34 | 0.998 | Cl 48% |
| 10 | 1.04 to 1.15 | 1.63 | 0.32 | 0.997 | Cl 51% |
| 11 | 1.09 to 1.17 | 1.55 | 0.38 | 0.997 | Cl 51% |
| 12 | 1.14 to 1.20 | 1.41 | 0.33 | 0.997 | Cl 50% |
| 13 | 1.17 to 1.25 | 1.32 | 0.31 | 0.997 | Cl 49% |
| 14 | 1.21 to 1.28 | 1.38 | 0.30 | 0.997 | Cl 50% |
| 15 | 1.25 to 1.30 | 1.37 | 0.28 | 0.997 | Cl 51% |
| 16 | 1.27 to 1.34 | 1.40 | 0.30 | 0.996 | Cl 51% |
| 17 | 1.31 to 1.37 | 1.26 | 0.26 | 0.996 | Cl 49% |
| 18 | 1.34 to 1.40 | 1.18 | 0.18 | 0.996 | Cl 49% |
| 19 | 1.37 to 1.43 | 1.18 | 0.24 | 0.996 | Cl 49% |
| 20 | 1.40 to 1.46 | 1.19 | 0.20 | 0.996 | Cl 48% |
| 21 | 1.43 to 1.49 | 1.16 | 0.17 | 0.995 | Cl 50% |
| 22 | 1.47 to 1.52 | 1.14 | 0.21 | 0.995 | Cl 49% |
| 23 | 1.49 to 1.57 | 1.14 | 0.19 | 0.995 | Cl 49% |
| 24 | 1.52 to 1.60 | 1.21 | 0.18 | 0.995 | Cl 51% |
| 25 | 1.56 to 1.63 | 1.19 | 0.22 | 0.995 | Cl 52% |
| 26 | 1.60 to 1.66 | 1.21 | 0.18 | 0.994 | Cl 53% |
| 27 | 1.63 to 1.69 | 1.28 | 0.21 | 0.994 | Cl 55% |
| 28 | 1.66 to 1.72 | 1.23 | 0.19 | 0.994 | Cl 54% |
| 29 | 1.69 to 1.74 | 1.34 | 0.19 | 0.994 | Cl 56% |
| 30 | 1.71 to 1.77 | 1.43 | 0.19 | 0.994 | Cl 57% |
| 31 | 1.75 to 1.82 | 1.40 | 0.21 | 0.993 | Cl 58% |
| 32 | 1.78 to 1.84 | 1.44 | 0.23 | 0.993 | Cl 59% |
| 33 | 1.81 to 1.86 | 1.45 | 0.20 | 0.993 | Cl 59% |
| 34 | 1.83 to 1.91 | 1.42 | 0.22 | 0.993 | Cl 59% |
| 35 | 1.86 to 1.93 | 1.46 | 0.22 | 0.992 | Cl 60% |
| 36 | 1.89 to 1.97 | 1.53 | 0.23 | 0.992 | Cl 62% |
| 37 | 1.92 to 1.99 | 1.58 | 0.20 | 0.992 | Cl 64% |
| 38 | 1.95 to 2.02 | 1.61 | 0.22 | 0.992 | Cl 64% |
| 39 | 2.00 to 2.06 | 1.51 | 0.20 | 0.991 | Cl 63% |
| 40 | 2.04 to 2.09 | 1.69 | 0.21 | 0.991 | Cl 68% |
| 41 | 2.07 to 2.12 | 1.68 | 0.16 | 0.991 | Cl 69% |
| 42 | 2.11 to 2.17 | 1.64 | 0.18 | 0.990 | Cl 70% |
| 43 | 2.14 to 2.19 | 1.70 | 0.16 | 0.990 | Cl 71% |
| 44 | 2.18 to 2.23 | 1.69 | 0.19 | 0.990 | Cl 71% |
| 45 | 2.21 to 2.26 | 1.64 | 0.16 | 0.989 | Cl 69% |
| 46 | 2.23 to 2.30 | 1.70 | 0.15 | 0.989 | Cl 70% |
| 47 | 2.27 to 2.33 | 1.69 | 0.15 | 0.989 | Cl 71% |
| 48 | 2.31 to 2.36 | 1.73 | 0.16 | 0.988 | Cl 71% |
| 49 | 2.34 to 2.39 | 1.72 | 0.17 | 0.988 | Cl 71% |
| 50 | 2.37 to 2.45 | 1.65 | 0.13 | 0.988 | Cl 70% |
| 51 | 2.40 to 2.48 | 1.72 | 0.13 | 0.987 | Cl 70% |
| 52 | 2.45 to 2.51 | 1.67 | 0.14 | 0.987 | Cl 70% |
| 53 | 2.49 to 2.57 | 1.66 | 0.18 | 0.986 | Cl 72% |
| 54 | 2.57 to 2.64 | 1.77 | 0.13 | 0.986 | Cl 78% |
| 55 | 2.63 to 2.68 | 1.82 | 0.12 | 0.985 | Cl 78% |
| 56 | 2.72 to 2.78 | 1.56 | 0.31 | 0.984 | Cl 79% |
| 57 | 2.77 to 2.82 | 1.48 | 0.23 | 0.983 | Cl 76% |
| 58 | 2.80 to 2.89 | 1.26 | 0.10 | 0.983 | Cl 75% |
| 59 | 2.89 to 2.94 | 1.49 | 0.17 | 0.982 | Cl 80% |
| 60 | 2.93 to 2.97 | 1.72 | 0.18 | 0.982 | Cl 81% |
| 61 | 2.99 to 3.05 | 0.88 | 0.16 | 0.981 | Cl 69% |
| 62 | 3.05 to 3.14 | 1.13 | 0.16 | 0.980 | Cl 70% |
| 63 | 3.14 to 3.20 | 1.02 | 0.06 | 0.979 | Cl 73% |
| 64 | 3.20 to 3.25 | 1.36 | 0.06 | 0.978 | Cl 79% |
| 65 | 3.28 to 3.35 | 1.05 | 0.06 | 0.977 | Cl 75% |
| 66 | 3.35 to 3.42 | 1.21 | 0.06 | 0.976 | Cl 74% |
| 67 | 3.43 to 3.52 | 1.19 | 0.10 | 0.975 | Cl 68% |
| 68 | 3.53 to 3.56 | 0.70 | 0.06 | 0.974 | Cl 62% |
| 69 | 3.57 to 3.61 | 0.89 | 0.22 | 0.973 | Cl 78% |
| 70 | 3.59 to 3.66 | 1.09 | 0.20 | 0.972 | Cl 70% |
| 71 | 3.77 to 3.81 | 0.98 | 0.03 | 0.970 | Cl 78% |
| 72 | 3.79 to 3.84 | 0.98 | 0.04 | 0.970 | Cl 74% |
| 73 | 4.14 to 4.17 | 1.04 | 0.08 | 0.964 | Cl 79% |
| 74 | 4.24 to 4.31 | 1.37 | 0.08 | 0.962 | Cl 71% |
| 75 | 4.34 to 4.40 | 1.05 | 0.04 | 0.960 | Cl 83% |
| 76 | 4.43 to 4.48 | 1.07 | 0.07 | 0.959 | Cl 82% |
| 77 | 4.48 to 4.60 | 1.39 | 0.11 | 0.957 | Cl 82% |
| 78 | 4.73 to 4.79 | 0.93 | 0.18 | 0.953 | Cl 81% |
| 79 | 4.76 to 4.84 | 0.82 | 0.18 | 0.952 | Cl 80% |
| 80 | 4.83 to 4.89 | 0.82 | 0.11 | 0.951 | Cl 80% |
| 81 | 4.92 to 4.98 | 0.52 | 0.17 | 0.950 | Cl 77% |
| 82 | 4.95 to 5.03 | 0.44 | 0.11 | 0.948 | Cl 80% |
| 83 | 5.02 to 5.05 | 0.50 | 0.14 | 0.948 | Cl 78% |
| 84 | 5.06 to 5.10 | 0.50 | 0.17 | 0.947 | Cl 76% |
| 85 | 5.11 to 5.19 | 0.56 | 0.06 | 0.945 | Cl 76% |
| 86 | 5.19 to 5.24 | 0.63 | 0.10 | 0.944 | Cl 73% |
| 87 | 5.28 to 5.34 | 0.74 | 0.11 | 0.942 | Cl 84% |
| 88 | 5.34 to 5.38 | 0.52 | 0.15 | 0.941 | Cl 92% |
| 89 | 5.41 to 5.45 | 0.62 | 0.12 | 0.939 | Cl 91% |
| 90 | 5.47 to 5.59 | 1.02 | 0.10 | 0.938 | Cl 87% |
| 91 | 5.56 to 5.63 | 1.05 | 0.03 | 0.936 | Cl 80% |
| 92 | 5.61 to 5.66 | 1.06 | 0.04 | 0.935 | Cl 81% |
| 93 | 5.65 to 5.71 | 0.95 | 0.06 | 0.934 | Cl 81% |
| 94 | 5.71 to 5.77 | 0.87 | 0.09 | 0.933 | Cl 78% |
| 95 | 5.75 to 5.81 | 0.79 | 0.07 | 0.932 | Cl 79% |
| 96 | 5.94 to 5.99 | 0.46 | 0.05 | 0.928 | Cl 80% |
| 97 | 6.05 to 6.09 | 0.39 | 0.01 | 0.925 | Cl 85% |
| 98 | 6.19 to 6.22 | 0.47 | 0.06 | 0.922 | Cl 88% |
| 99 | 6.24 to 6.30 | 0.54 | 0.08 | 0.920 | Cl 88% |
| 100 | 6.29 to 6.36 | 0.72 | 0.07 | 0.919 | Cl 87% |
| 101 | 6.35 to 6.42 | 0.81 | 0.04 | 0.917 | Cl 86% |
| 102 | 6.40 to 6.45 | 0.77 | 0.03 | 0.916 | Cl 89% |
| 103 | 6.49 to 6.53 | 0.71 | 0.03 | 0.914 | Cl 90% |
| 104 | 6.62 to 6.66 | 0.87 | 0.01 | 0.911 | Cl 86% |
| 105 | 6.74 to 6.75 | 0.95 | 0.01 | 0.908 | Cl 87% |
| 106 | 6.78 to 6.82 | 0.86 | 0.02 | 0.907 | Cl 86% |
| 107 | 6.85 to 6.87 | 0.74 | 0.02 | 0.905 | Cl 88% |
| 108 | 7.13 to 7.15 | 0.85 | 0.01 | 0.898 | Cl 89% |
| 109 | 7.35 to 7.38 | 0.62 | 0.02 | 0.892 | Cl 83% |
| 110 | 7.43 to 7.48 | 0.64 | 0.06 | 0.890 | Cl 84% |
| 111 | 7.50 to 7.53 | 0.16 | 0.04 | 0.888 | Cl 83% |
| 112 | 7.57 to 7.60 | 0.17 | 0.03 | 0.886 | Cl 84% |
| 113 | 7.60 to 7.62 | 0.50 | 0.03 | 0.885 | Cl 91% |
| 114 | 7.62 to 7.66 | 0.53 | 0.05 | 0.884 | Cl 85% |
| 115 | 7.67 to 7.69 | 0.26 | 0.06 | 0.883 | Cl 84% |
| 116 | 7.68 to 7.71 | 0.49 | 0.02 | 0.883 | Cl 90% |
| 117 | 7.80 to 7.82 | 0.51 | 0.01 | 0.879 | Cl 77% |
| 118 | 7.83 to 7.87 | 0.56 | 0.02 | 0.878 | Cl 87% |
| 119 | 8.01 to 8.03 | 0.49 | 0.03 | 0.874 | Cl 80% |
| 120 | 8.13 to 8.18 | 0.32 | 0.03 | 0.870 | Cl 91% |
| 121 | 8.18 to 8.20 | 0.26 | 0.03 | 0.868 | Cl 94% |
| 122 | 8.21 to 8.23 | 0.33 | 0.03 | 0.867 | Cl 92% |
| 123 | 8.36 to 8.38 | 0.44 | 0.00 | 0.863 | Cl 76% |
| 124 | 8.60 to 8.63 | 0.46 | 0.03 | 0.856 | Cl 67% |
| 125 | 8.64 to 8.71 | 0.40 | 0.02 | 0.854 | Cl 67% |
| 126 | 8.77 to 8.79 | 0.21 | 0.02 | 0.851 | Cl 91% |
| 127 | 8.89 to 8.94 | 0.32 | 0.02 | 0.846 | Cl 80% |
| 128 | 8.97 to 8.98 | 0.26 | 0.03 | 0.845 | Cl 91% |
| 129 | 9.04 to 9.07 | 0.35 | 0.01 | 0.842 | Cl 90% |
| 130 | 9.11 to 9.13 | 0.31 | 0.01 | 0.840 | Cl 91% |
| 131 | 9.18 to 9.19 | 0.23 | 0.01 | 0.838 | Cl 67% |
| 132 | 9.35 to 9.42 | 0.41 | 0.04 | 0.832 | Cl 59% |
| 133 | 9.43 to 9.45 | 0.44 | 0.05 | 0.830 | Cl 59% |
| 134 | 9.57 to 9.60 | 0.22 | 0.01 | 0.825 | Cl 61% |
| 135 | 9.75 to 9.79 | 0.28 | 0.00 | 0.819 | Cl 62% |
| 136 | 10.36 to 10.38 | 0.19 | 0.00 | 0.799 | Cl 99% |
| 137 | 10.42 to 10.43 | 0.18 | 0.00 | 0.797 | Cl 99% |
| 138 | 10.47 to 10.49 | 0.22 | 0.00 | 0.795 | Cl 100% |
| 139 | 12.09 to 12.11 | 0.09 | 0.00 | 0.739 | Cl 99% |
| 140 | 12.16 to 12.18 | 0.16 | 0.00 | 0.736 | Cl 99% |
| 141 | 13.89 to 13.95 | 0.11 | 0.00 | 0.672 | Al 65% |
| 142 | 14.05 to 14.06 | 0.00 | 0.00 | 0.667 | Cl 99% |
| 143 | 14.10 to 14.19 | 0.08 | 0.01 | 0.664 | Al 65% |
| 144 | 14.20 to 14.33 | 0.10 | 0.03 | 0.660 | Al 65% |
| 145 | 14.29 to 14.44 | 0.05 | 0.02 | 0.656 | Al 65% |
| 146 | 14.59 to 14.69 | 0.17 | 0.01 | 0.646 | Al 64% |
| 147 | 14.83 to 14.91 | 0.23 | 0.01 | 0.637 | Al 66% |
| 148 | 15.23 to 15.28 | 0.22 | 0.01 | 0.623 | Al 62% |
| 149 | 15.37 to 15.46 | 0.21 | 0.01 | 0.617 | Al 61% |
| 150 | 15.57 to 15.65 | 0.03 | 0.01 | 0.609 | P 52% |
| 151 | 15.93 to 15.99 | 0.04 | 0.00 | 0.597 | P 59% |
| 152 | 16.40 to 16.46 | 0.15 | 0.00 | 0.579 | Al 55% |
| 153 | 16.55 to 16.64 | 0.07 | 0.00 | 0.573 | P 51% |
| 154 | 18.95 to 19.08 | 0.03 | 0.00 | 0.487 | B 86% |
| 155 | 19.07 to 19.21 | 0.05 | 0.00 | 0.483 | B 86% |
| 156 | 19.76 to 19.86 | 0.07 | 0.01 | 0.460 | B 64% |
| 157 | 19.87 to 19.94 | 0.02 | 0.01 | 0.457 | P 46% |
| 158 | 20.12 to 20.19 | 0.02 | 0.00 | 0.449 | P 62% |
| 159 | 20.45 to 20.55 | 0.06 | 0.01 | 0.437 | P 56% |
| 160 | 20.54 to 20.64 | 0.20 | 0.01 | 0.434 | B 75% |
| 161 | 23.30 to 23.38 | 0.05 | 0.00 | 0.350 | B 86% |
| 162 | 23.75 to 23.80 | 0.03 | 0.00 | 0.337 | B 86% |

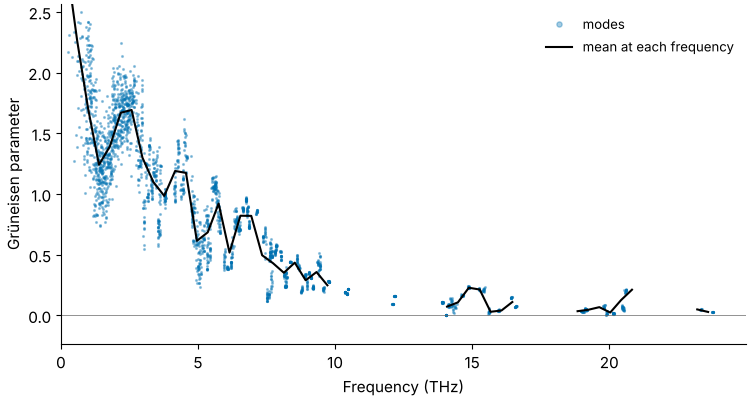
The volume Grüneisen parameters of 2,500 modes of ordering F1-2 picked at random from the mesh, of which 16 lie outside the plot. A positive one softens as the crystal swells. Modes with a negative one hold 0.0% of the heat capacity at 300 K.

#### Expansion to first order

Warming at a fixed cell builds up a thermal pressure, positive in compression, whose slope with temperature is Σ c·γᵢ/V over the modes, where c is a mode's heat capacity. Letting the cell yield turns that into α = S·Σ c·γ/V. At 300 K, Cv = 2.6693 k per atom and V = 23.747 Å³ per atom, so Cv/V = 1.5519 MPa/K.

| Direction | γ, weighted by heat capacity | Thermal pressure's slope (MPa/K) | α (10⁻⁶/K) |
| --- | --- | --- | --- |
| xx | 0.948 | 1.472 | 26.71 |
| yy | 0.969 | 1.504 | 31.32 |
| zz | 1.028 | 1.595 | 48.06 |
| yz | 0.058 | 0.090 | −14.80 |
| xz | −0.011 | −0.017 | −20.40 |
| xy | 0.004 | 0.007 | 1.77 |

The first three add up to a volume coefficient of 106.1×10⁻⁶/K, and the shears are engineering strains. The tensor's principal values are 22.1, 29.6, 54.4×10⁻⁶/K. Zero-point motion alone swells the static cell by 0.85% in volume. The heat capacity at constant pressure adds T·V·α·C·α, which is 0.0836 k per atom at 300 K.

| T (K) | γ = αBV/Cv | α along a (10⁻⁶/K) | along b | along c | α volume | Volume over the static one (%) | Cp (J/(K mol of atoms)) |
| --- | --- | --- | --- | --- | --- | --- | --- |
| 30 | 1.579 | 6.79 | 9.69 | 13.27 | 41.50 | 0.898 | 5.372 |
| 40 | 1.513 | 9.93 | 13.70 | 17.01 | 54.18 | 0.946 | 7.328 |
| 50 | 1.451 | 12.49 | 16.87 | 19.83 | 63.67 | 1.005 | 8.992 |
| 75 | 1.317 | 17.16 | 22.24 | 24.64 | 79.23 | 1.186 | 12.361 |
| 100 | 1.222 | 20.22 | 25.40 | 27.60 | 88.35 | 1.396 | 14.905 |
| 125 | 1.155 | 22.24 | 27.34 | 29.50 | 94.06 | 1.625 | 16.836 |
| 150 | 1.106 | 23.61 | 28.60 | 30.78 | 97.83 | 1.865 | 18.331 |
| 200 | 1.041 | 25.26 | 30.04 | 32.34 | 102.27 | 2.366 | 20.466 |
| 250 | 1.001 | 26.16 | 30.79 | 33.20 | 104.66 | 2.884 | 21.890 |
| 300 | 0.975 | 26.70 | 31.22 | 33.72 | 106.08 | 3.412 | 22.889 |
| 350 | 0.957 | 27.05 | 31.49 | 34.05 | 106.99 | 3.944 | 23.623 |
| 400 | 0.944 | 27.29 | 31.68 | 34.29 | 107.61 | 4.481 | 24.184 |
| 450 | 0.935 | 27.46 | 31.80 | 34.45 | 108.04 | 5.020 | 24.629 |
| 500 | 0.929 | 27.58 | 31.89 | 34.57 | 108.35 | 5.561 | 24.996 |

Under 30 K the mesh is too coarse for the few modes that count. By 600 K the strain from warming has passed 1.7% in the mean or 3% in one direction, and a theory of first order gives no value.

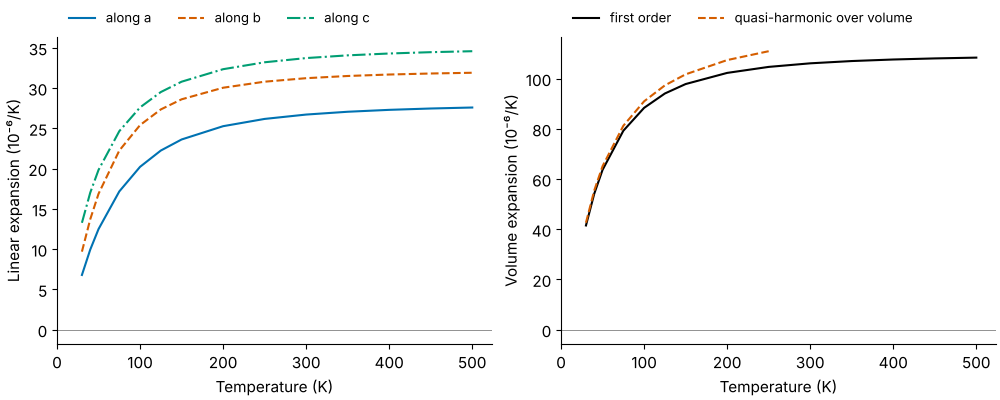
The coefficients of thermal expansion of ordering F1-2, along the conventional cell's axes to first order (left) and of its volume (right). The first-order curves end before the strain from warming passes 1.7% in the mean or 3% in one direction. The quasi-harmonic curve ends where its least free energy leaves the volumes in the fit, or at 1,000 K.

#### The quasi-harmonic approximation over volume

At each of these volumes the cell's shape and the atoms were relaxed in the static potential, and the phonons were calculated again. Energies are in meV per atom, the static one being measured from the static minimum.

| Change (%) | Volume (Å³/atom) | Static energy | Static pressure (GPa) | Lowest mode (THz) | Mean (THz) | Phonons' free energy at 0 K | 300 K | 600 K | 900 K | In the fit |
| --- | --- | --- | --- | --- | --- | --- | --- | --- | --- | --- |
| −3.5 | 22.916 | 1.43 | 0.581 | 0.12 | 6.360 | 39.46 | −20.18 | −155.87 | −330.45 | yes |
| −2.0 | 23.272 | 0.45 | 0.311 | 0.12 | 6.310 | 39.14 | −21.35 | −158.14 | −333.85 | yes |
| −1.0 | 23.510 | 0.11 | 0.149 | 0.11 | 6.279 | 38.95 | −22.10 | −159.60 | −336.02 | yes |
| 0.0 | 23.747 | 0.00 | 0.000 | 0.11 | 6.249 | 38.77 | −22.83 | −161.03 | −338.15 | yes |
| 1.0 | 23.985 | 0.10 | −0.136 | 0.10 | 6.221 | 38.59 | −23.53 | −162.37 | −340.15 | yes |
| 2.0 | 24.222 | 0.40 | −0.261 | 0.08 | 6.194 | 38.43 | −24.21 | −163.70 | −342.14 | yes |
| 3.5 | 24.578 | 1.17 | −0.426 | 0.06 | 6.157 | 38.20 | −25.22 | −165.69 | −345.10 | yes |
| 5.0 | 24.934 | 2.27 | −0.565 | 0.03i | 6.122 | 37.98 | −26.24 | −167.67 | −348.06 | no |
| 7.0 | 25.409 | 4.18 | −0.716 | 0.05i | 6.083 | 37.74 | −27.42 | −169.98 | −351.50 | no |
| 9.5 | 26.003 | 7.11 | −0.857 | 0.08i | 6.040 | 37.47 | −28.88 | −172.85 | −355.79 | no |

Modes that are imaginary or under 0.1 THz are left out of the sums, and take their entropy with them. So the fit uses the longest run of volumes round the static one in which a real lowest mode keeps a third of its frequency, the share that is left out changes by under 0.05%, the cell relaxed, and the results lie on smooth curves.

The static energy is fitted by a third-order Birch–Murnaghan curve, which gives the calculated pressures within 0.01 GPa, and the phonons' free energy by a parabola, which misses it at 300 K by at most 0.014 meV per atom. Their sum F is least at the equilibrium volume. There B = V·∂²F/∂V², α = (∂s/∂V)/B with s the entropy, and Cp = Cv + T·V·B·α².

| T (K) | Volume (Å³/atom) | B (GPa) | α volume (10⁻⁶/K) | The same to first order | Cp (J/(K mol of atoms)) |
| --- | --- | --- | --- | --- | --- |
| 0 | 23.9478 | 14.0 | 0.0 | 0.0 | 0.000 |
| 50 | 23.9865 | 13.8 | 65.1 | 63.7 | 9.074 |
| 75 | 24.0309 | 13.6 | 81.2 | 79.2 | 12.443 |
| 100 | 24.0829 | 13.4 | 90.9 | 88.4 | 14.982 |
| 125 | 24.1398 | 13.3 | 97.3 | 94.1 | 16.909 |
| 150 | 24.2001 | 13.1 | 101.7 | 97.8 | 18.398 |
| 200 | 24.3272 | 12.7 | 107.4 | 102.3 | 20.522 |
| 250 | 24.4602 | 12.4 | 110.9 | 104.7 | 21.935 |

By 300 K the least free energy has left the volumes in the fit, and no value is given.

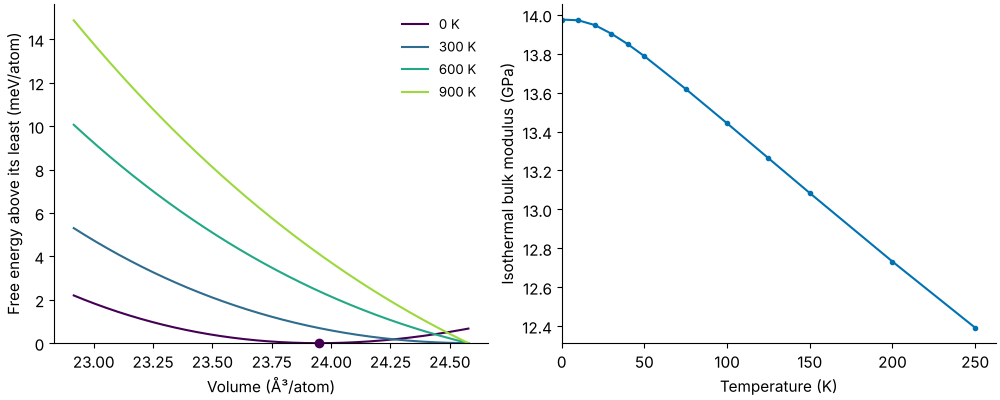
The fitted quasi-harmonic free energy of ordering F1-2 against volume, each curve measured from its own lowest value, with a dot on each minimum that lies inside the range (left). The bulk modulus is the curvature at the minimum (right).

#### Error bars

The first-order calculation was repeated with a supercell of 216 atoms, a mesh of 6×4×4 and strains of ±1.0%. Its lowest mode is 0.10 THz. At 300 K the two runs give the following.

| Run | α along a (10⁻⁶/K) | along b | along c | α volume | γ = αBV/Cv | Static B (GPa) | Cp (J/(K mol of atoms)) | Entropy (J/(K mol of atoms)) |
| --- | --- | --- | --- | --- | --- | --- | --- | --- |
| Main | 26.70 | 31.22 | 33.72 | 106.08 | 0.97 | 14.26 | 22.89 | 35.55 |
| Repeated | 26.87 | 31.56 | 33.20 | 106.30 | 0.98 | 14.27 | 22.89 | 35.56 |

The route over volume ends at 250 K, so the two theories' difference there is carried to 300 K in proportion to the temperature.

The potential was tested against r²SCAN+rVV10 (with parallel spins, and U = 2.70 eV on Co, from the calculation of U) in a cell of 54 atoms of ordering F1-2, at rest and with every atom moved at random by about 0.06 Å along each axis, one way and then the opposite way. The part of the forces that changes sign is harmonic, and the part that keeps its sign is anharmonic.

| Part | DFT's rms force (eV/Å) | The potential's over DFT's, by least squares | Rms miss |
| --- | --- | --- | --- |
| Harmonic | 0.9109 | 1.03 | 4% |
| Anharmonic | 0.2848 | 1.00 | 3% |

Scaling each set of constants to match DFT gives a further row. The expansion goes as the cubic constants over the square of the harmonic ones, γ as their plain ratio, B as the harmonic ones, and the entropy as −1.5R times their logarithm.

| Value | Source | Arithmetic | Change |
| --- | --- | --- | --- |
| Volume expansion, first order (10⁻⁶/K) | supercell, mesh and strain | 106.30 − 106.08 | 0.22 |
| Volume expansion, first order (10⁻⁶/K) | the two theories | (110.91 − 104.66) × 300/250 | 7.50 |
| Volume expansion, first order (10⁻⁶/K) | the potential against DFT | 106.08 × (1.03²/1.00 − 1) | 6.46 |
| Grüneisen parameter, αBV/Cv | supercell, mesh and strain | 0.98 − 0.97 | 0.01 |
| Grüneisen parameter, αBV/Cv | the two theories | 7.50 × 0.0092, which is BV/Cv in 10⁶ K | 0.07 |
| Grüneisen parameter, αBV/Cv | the potential against DFT | 0.97 × (1.03/1.00 − 1) | 0.03 |
| Cp (J/(K mol of atoms)) | supercell, mesh and strain | 22.89 − 22.89 | 0.00 |
| Cp (J/(K mol of atoms)) | the expansion's bar | 2 × 9.90/106.08 × 0.70, which is Cp − Cv | 0.13 |
| Vibrational entropy (J/(K mol of atoms)) | supercell, mesh and strain | 35.56 − 35.55 | 0.01 |
| Vibrational entropy (J/(K mol of atoms)) | the potential against DFT | 1.5R × ln 1.03 | 0.37 |
| Static bulk modulus (GPa) | supercell, mesh and strain | 14.27 − 14.26 | 0.01 |
| Static bulk modulus (GPa) | the potential against DFT | 14.26 × (1/1.03 − 1) | −0.42 |

A value's bar is the root of the sum of the squares of its changes, and at least one in the last place that is printed.

### Ordering F1-1

The ordering (P1, 54 atoms) was taken from DFT and relaxed again in the learned potential, since phonons need a structure at rest in the forces that are used. Its volume went from 22.904 to 23.589 Å³ per atom, a change of 3.0%, and the furthest that an atom moved within the cell was 0.135 Å. The conventional cell is then a = 11.505, b = 11.607 and c = 11.733 Å, with α = 69.0°, β = 65.9° and γ = 66.3°.

The force constants come from moving each of the 54 atoms of the primitive cell by ±0.02 Å along three axes, in a supercell of 324 atoms whose shortest repeat is 19.5 Å. On a mesh of 6×6×6 wave vectors, which avoids Γ, the frequencies reach 23.40 THz and average 6.25 THz. The lowest is 0.11 THz, so none is imaginary.

The mesh's modes are spread as follows, per atom of the crystal. Each mode is divided among the elements by their shares of its kinetic energy.

| Frequency (THz) | All | B | Al | P | Cl | Co | Cu |
| --- | --- | --- | --- | --- | --- | --- | --- |
| 0.00 to 0.78 | 0.0482 | 0.0004 | 0.0013 | 0.0012 | 0.0235 | 0.0026 | 0.0192 |
| 0.78 to 1.56 | 0.3865 | 0.0015 | 0.0077 | 0.0096 | 0.1888 | 0.0144 | 0.1646 |
| 1.56 to 2.34 | 0.4417 | 0.0018 | 0.0106 | 0.0061 | 0.2753 | 0.0171 | 0.1307 |
| 2.34 to 3.12 | 0.2685 | 0.0016 | 0.0056 | 0.0022 | 0.1968 | 0.0193 | 0.0430 |
| 3.12 to 3.90 | 0.1932 | 0.0011 | 0.0075 | 0.0039 | 0.1427 | 0.0066 | 0.0314 |
| 3.90 to 4.68 | 0.1043 | 0.0016 | 0.0048 | 0.0002 | 0.0830 | 0.0006 | 0.0141 |
| 4.68 to 5.46 | 0.1787 | 0.0005 | 0.0129 | 0.0002 | 0.1464 | 0.0012 | 0.0175 |
| 5.46 to 6.24 | 0.2147 | 0.0005 | 0.0024 | 0.0037 | 0.1781 | 0.0035 | 0.0265 |
| 6.24 to 7.02 | 0.1272 | 0.0002 | 0.0017 | 0.0004 | 0.1097 | 0.0006 | 0.0146 |
| 7.02 to 7.80 | 0.2037 | 0.0005 | 0.0014 | 0.0095 | 0.1766 | 0.0005 | 0.0152 |
| 7.80 to 8.58 | 0.1288 | 0.0019 | 0.0001 | 0.0004 | 0.1049 | 0.0103 | 0.0110 |
| 8.58 to 9.36 | 0.1512 | 0.0020 | 0.0001 | 0.0034 | 0.1202 | 0.0154 | 0.0101 |
| 9.36 to 10.14 | 0.0533 | 0.0000 | 0.0001 | 0.0003 | 0.0329 | 0.0186 | 0.0014 |
| 10.14 to 10.92 | 0.0556 | 0.0000 | 0.0005 | 0.0000 | 0.0547 | 0.0002 | 0.0001 |
| 11.70 to 12.48 | 0.0370 | 0.0002 | 0.0000 | 0.0000 | 0.0368 | 0.0000 | 0.0000 |
| 13.26 to 14.04 | 0.0370 | 0.0000 | 0.0240 | 0.0000 | 0.0129 | 0.0000 | 0.0000 |
| 14.04 to 14.82 | 0.0926 | 0.0001 | 0.0485 | 0.0004 | 0.0434 | 0.0000 | 0.0001 |
| 14.82 to 15.60 | 0.0185 | 0.0000 | 0.0119 | 0.0004 | 0.0062 | 0.0000 | 0.0000 |
| 15.60 to 16.38 | 0.0556 | 0.0001 | 0.0099 | 0.0250 | 0.0204 | 0.0000 | 0.0002 |
| 16.38 to 17.16 | 0.0370 | 0.0001 | 0.0155 | 0.0085 | 0.0128 | 0.0000 | 0.0002 |
| 18.72 to 19.50 | 0.0185 | 0.0161 | 0.0000 | 0.0001 | 0.0023 | 0.0000 | 0.0000 |
| 19.50 to 20.29 | 0.0434 | 0.0071 | 0.0000 | 0.0226 | 0.0137 | 0.0000 | 0.0000 |
| 20.29 to 21.07 | 0.0677 | 0.0419 | 0.0001 | 0.0127 | 0.0129 | 0.0000 | 0.0000 |
| 21.07 to 21.85 | 0.0185 | 0.0160 | 0.0000 | 0.0001 | 0.0023 | 0.0000 | 0.0000 |
| 22.63 to 23.41 | 0.0185 | 0.0159 | 0.0000 | 0.0000 | 0.0025 | 0.0000 | 0.0000 |

#### Heat capacity and entropy

With x = hν/kT, a mode adds k·x²eˣ/(eˣ − 1)² to the heat capacity, k[x/(eˣ − 1) − ln(1 − e⁻ˣ)] to the entropy, and hν/2 + kT ln(1 − e⁻ˣ) to the free energy. These are averaged over the mesh, and given per atom. The mean square frequency is 67.03 THz², which corresponds to a Debye temperature of (h/k)·√(5⟨ν²⟩/3) = 507 K.

| T (K) | Free energy (meV) | Energy (meV) | Entropy (k) | Cv (k) | Cv (J/(g K)) |
| --- | --- | --- | --- | --- | --- |
| 0 | 38.80 | 38.80 | 0.0000 | 0.0000 | 0.0000 |
| 30 | 38.50 | 39.43 | 0.3599 | 0.6426 | 0.1354 |
| 40 | 38.09 | 40.09 | 0.5779 | 0.8768 | 0.1848 |
| 50 | 37.50 | 40.93 | 0.7954 | 1.0748 | 0.2265 |
| 75 | 35.23 | 43.69 | 1.3104 | 1.4733 | 0.3105 |
| 100 | 31.89 | 47.21 | 1.7772 | 1.7718 | 0.3734 |
| 125 | 27.60 | 51.28 | 2.1978 | 1.9964 | 0.4207 |
| 150 | 22.45 | 55.77 | 2.5777 | 2.1682 | 0.4569 |
| 200 | 9.88 | 65.67 | 3.2371 | 2.4089 | 0.5077 |
| 250 | −5.30 | 76.41 | 3.7925 | 2.5644 | 0.5404 |
| 300 | −22.69 | 87.70 | 4.2699 | 2.6689 | 0.5625 |
| 350 | −42.00 | 99.36 | 4.6871 | 2.7416 | 0.5778 |
| 400 | −63.01 | 111.29 | 5.0567 | 2.7937 | 0.5887 |
| 450 | −85.52 | 123.42 | 5.3881 | 2.8320 | 0.5968 |
| 500 | −109.40 | 135.68 | 5.6881 | 2.8608 | 0.6029 |
| 600 | −160.74 | 160.52 | 6.2134 | 2.9004 | 0.6112 |
| 700 | −216.27 | 185.63 | 6.6626 | 2.9254 | 0.6165 |
| 800 | −275.40 | 210.92 | 7.0544 | 2.9422 | 0.6200 |
| 900 | −337.72 | 236.32 | 7.4016 | 2.9539 | 0.6225 |
| 1000 | −402.87 | 261.82 | 7.7133 | 2.9624 | 0.6243 |

#### Stiffness

The cell was strained by ±0.6% in each of the six Voigt directions, with shears as engineering strains, and its atoms were relaxed each time. x, y and z are the Cartesian axes in which the conventional cell's unit vectors are a = (1.000, 0.000, 0.000), b = (0.402, 0.916, 0.000), c = (0.408, 0.213, 0.888). Stresses are in GPa, and positive in tension.

| Strain | xx | yy | zz | yz | xz | xy | Energy (meV/atom) | Largest shift (Å) |
| --- | --- | --- | --- | --- | --- | --- | --- | --- |
| +xx | 0.143 | 0.073 | 0.057 | 0.006 | 0.003 | 0.007 | 0.066 | 0.024 |
| −xx | −0.151 | −0.077 | −0.060 | −0.007 | −0.004 | −0.006 | 0.068 | 0.024 |
| +yy | 0.073 | 0.144 | 0.059 | 0.009 | 0.003 | 0.005 | 0.066 | 0.017 |
| −yy | −0.078 | −0.150 | −0.063 | −0.008 | −0.003 | −0.006 | 0.068 | 0.017 |
| +zz | 0.057 | 0.059 | 0.129 | 0.018 | 0.010 | −0.001 | 0.058 | 0.031 |
| −zz | −0.060 | −0.064 | −0.139 | −0.018 | −0.009 | 0.001 | 0.061 | 0.028 |
| +yz | 0.006 | 0.008 | 0.017 | 0.047 | 0.002 | −0.001 | 0.023 | 0.016 |
| −yz | −0.007 | −0.009 | −0.019 | −0.047 | −0.003 | 0.001 | 0.023 | 0.016 |
| +xz | 0.003 | 0.002 | 0.009 | 0.002 | 0.036 | 0.005 | 0.018 | 0.018 |
| −xz | −0.004 | −0.003 | −0.010 | −0.003 | −0.036 | −0.005 | 0.018 | 0.018 |
| +xy | 0.006 | 0.005 | −0.001 | −0.001 | 0.005 | 0.053 | 0.026 | 0.015 |
| −xy | −0.007 | −0.006 | 0.000 | 0.001 | −0.005 | −0.053 | 0.026 | 0.015 |

Each column of the stiffness is the difference between two such stresses over 0.012. So C₁₁ = (0.143 − (−0.151))/0.012 = 24.5 GPa. Making the matrix symmetric and giving it the relaxed structure's symmetry changes no entry by more than 0.1 GPa.

| C (GPa) | xx | yy | zz | yz | xz | xy |
| --- | --- | --- | --- | --- | --- | --- |
| xx | 24.5 | 12.6 | 9.7 | 1.1 | 0.6 | 1.1 |
| yy | 12.6 | 24.4 | 10.2 | 1.4 | 0.5 | 0.9 |
| zz | 9.7 | 10.2 | 22.3 | 3.0 | 1.6 | −0.1 |
| yz | 1.1 | 1.4 | 3.0 | 7.8 | 0.4 | −0.1 |
| xz | 0.6 | 0.5 | 1.6 | 0.4 | 6.0 | 0.9 |
| xy | 1.1 | 0.9 | −0.1 | −0.1 | 0.9 | 8.9 |

Its least eigenvalue is 5.5 GPa, so it resists every strain. Its inverse is the compliance S, and one over the sum of S's upper left nine entries is the static bulk modulus under even pressure, 14.3 GPa.

#### Grüneisen parameters

The force constants were calculated again in each of the twelve strained cells. A mode with eigenvector e and angular frequency ω then has γᵢ = −⟨e|∂D/∂εᵢ|e⟩/(2ω²) = −∂ln ω/∂εᵢ, where D is the dynamical matrix, and its volume parameter is the mean of γ along x, y and z. The optical modes at Γ are these. Modes within 0.005 THz share their mean. No separate long-range electric term is added to the phonons, so the splitting of longitudinal from transverse optical modes is missing at Γ and rough near it.

| Mode | THz | Mostly | γ xx | γ yy | γ zz | γ volume |
| --- | --- | --- | --- | --- | --- | --- |
| 4 | 0.77 | Cu 74% | 1.29 | 2.65 | 2.58 | 2.17 |
| 5 | 0.86 | Cu 61% | 1.30 | 0.87 | 1.14 | 1.10 |
| 6 | 0.97 | Cu 47% | 0.34 | 0.28 | 2.47 | 1.03 |
| 7 | 1.02 | Cl 53% | 2.50 | 2.00 | 2.42 | 2.31 |
| 8 | 1.05 | Cl 51% | 1.01 | 2.76 | 1.86 | 1.88 |
| 9 | 1.13 | Cu 58% | 0.80 | 1.26 | 1.33 | 1.13 |
| 10 | 1.13 | Cl 51% | 2.19 | 1.77 | 2.99 | 2.32 |
| 11 | 1.19 | Cl 51% | 1.49 | 1.86 | 2.43 | 1.92 |
| 12 | 1.21 | Cl 49% | 1.07 | 1.15 | 1.26 | 1.16 |
| 13 | 1.27 | Cu 56% | 1.25 | 1.09 | 1.45 | 1.26 |
| 14 | 1.28 | Cl 67% | 0.70 | 0.19 | 2.13 | 1.01 |
| 15 | 1.32 | Cl 56% | 1.18 | 0.64 | 1.25 | 1.02 |
| 16 | 1.33 | Cl 51% | 1.06 | 1.85 | 1.46 | 1.46 |
| 17 | 1.36 | Cl 47% | 1.63 | 0.67 | 1.33 | 1.21 |
| 18 | 1.38 | Cl 60% | 1.26 | 1.26 | 2.15 | 1.56 |
| 19 | 1.43 | Cl 59% | 2.15 | 1.03 | 2.08 | 1.75 |
| 20 | 1.47 | Cu 47% | 1.23 | 0.71 | 1.24 | 1.06 |
| 21 | 1.47 | Cu 52% | 1.23 | 0.71 | 1.24 | 1.06 |
| 22 | 1.52 | Cu 49% | 0.76 | 1.19 | 0.85 | 0.93 |
| 23 | 1.52 | Cl 46% | 1.18 | 1.15 | 0.93 | 1.09 |
| 24 | 1.56 | Cl 57% | 2.25 | 1.56 | 1.34 | 1.72 |
| 25 | 1.62 | Cl 49% | 1.64 | 0.96 | 1.68 | 1.42 |
| 26 | 1.65 | Cl 64% | 0.71 | 1.60 | 2.15 | 1.49 |
| 27 | 1.67 | Cl 52% | 1.23 | 1.11 | 1.20 | 1.18 |
| 28 | 1.70 | Cu 48% | 0.87 | 1.16 | 1.61 | 1.21 |
| 29 | 1.73 | Cu 49% | 0.83 | 1.08 | 1.02 | 0.98 |
| 30 | 1.75 | Cl 60% | 1.88 | 1.63 | 1.05 | 1.52 |
| 31 | 1.76 | Cl 56% | 1.49 | 1.68 | 2.04 | 1.74 |
| 32 | 1.80 | Cl 58% | 2.43 | 2.29 | 1.43 | 2.05 |
| 33 | 1.82 | Cl 50% | 1.26 | 0.93 | 1.19 | 1.13 |
| 34 | 1.84 | Cl 58% | 1.36 | 1.33 | 1.35 | 1.35 |
| 35 | 1.88 | Cl 62% | 1.68 | 1.85 | 1.64 | 1.73 |
| 36 | 1.92 | Cl 60% | 1.80 | 2.59 | 1.69 | 2.03 |
| 37 | 2.00 | Cl 55% | 1.21 | 1.70 | 0.94 | 1.28 |
| 38 | 2.01 | Cl 63% | 1.27 | 1.79 | 1.59 | 1.55 |
| 39 | 2.03 | Cl 69% | 1.71 | 2.13 | 1.99 | 1.94 |
| 40 | 2.09 | Cl 76% | 1.82 | 2.23 | 1.71 | 1.92 |
| 41 | 2.11 | Cl 72% | 1.34 | 1.50 | 1.88 | 1.58 |
| 42 | 2.13 | Cl 70% | 1.87 | 2.18 | 1.79 | 1.94 |
| 43 | 2.17 | Cl 72% | 1.81 | 1.62 | 1.59 | 1.67 |
| 44 | 2.23 | Cl 68% | 2.09 | 2.01 | 1.58 | 1.90 |
| 45 | 2.24 | Cl 79% | 1.97 | 1.89 | 1.44 | 1.77 |
| 46 | 2.28 | Cl 75% | 2.08 | 1.81 | 1.99 | 1.96 |
| 47 | 2.31 | Cl 73% | 2.05 | 2.43 | 1.74 | 2.07 |
| 48 | 2.32 | Cl 72% | 2.38 | 1.59 | 1.53 | 1.84 |
| 49 | 2.39 | Cl 63% | 1.39 | 1.32 | 1.12 | 1.28 |
| 50 | 2.40 | Cl 66% | 1.37 | 1.72 | 1.38 | 1.49 |
| 51 | 2.45 | Cl 73% | 1.69 | 1.96 | 1.68 | 1.78 |
| 52 | 2.51 | Cl 71% | 1.41 | 1.57 | 1.37 | 1.45 |
| 53 | 2.52 | Cl 75% | 1.91 | 2.08 | 2.10 | 2.03 |
| 54 | 2.59 | Cl 70% | 1.67 | 2.05 | 1.36 | 1.69 |
| 55 | 2.70 | Cl 77% | 1.46 | 1.79 | 2.16 | 1.81 |
| 56 | 2.73 | Cl 81% | 1.68 | 1.85 | 1.97 | 1.84 |
| 57 | 2.84 | Cl 72% | 1.34 | 1.05 | 1.14 | 1.18 |
| 58 | 2.95 | Cl 80% | 1.39 | 1.64 | 1.32 | 1.45 |
| 59 | 2.97 | Cl 70% | 0.65 | 1.39 | 1.19 | 1.08 |
| 60 | 3.01 | Cl 80% | 1.06 | 1.96 | 1.70 | 1.57 |
| 61 | 3.07 | Cl 72% | 1.29 | 1.16 | 0.98 | 1.14 |
| 62 | 3.13 | Cl 73% | 1.06 | 1.12 | 0.96 | 1.04 |
| 63 | 3.16 | Cl 79% | 0.91 | 1.47 | 1.31 | 1.23 |
| 64 | 3.19 | Cl 69% | 1.26 | 1.20 | 0.89 | 1.11 |
| 65 | 3.27 | Cl 73% | 0.77 | 1.19 | 1.06 | 1.01 |
| 66 | 3.31 | Cl 74% | 1.34 | 1.43 | 1.33 | 1.37 |
| 67 | 3.38 | Cl 73% | 1.78 | 1.44 | 1.19 | 1.47 |
| 68 | 3.49 | Cl 58% | 0.54 | 0.51 | 0.56 | 0.54 |
| 69 | 3.53 | Cl 86% | 0.92 | 1.13 | 1.15 | 1.07 |
| 70 | 3.62 | Cl 76% | 0.82 | 1.01 | 0.73 | 0.85 |
| 71 | 3.72 | Cl 72% | 1.42 | 1.44 | 0.96 | 1.27 |
| 72 | 3.76 | Cl 70% | 1.08 | 1.01 | 0.99 | 1.02 |
| 73 | 3.92 | Cl 87% | 1.23 | 1.04 | 1.01 | 1.09 |
| 74 | 4.15 | Cl 80% | 1.28 | 1.41 | 1.34 | 1.34 |
| 75 | 4.26 | Cl 76% | 1.62 | 1.70 | 1.12 | 1.48 |
| 76 | 4.35 | Cl 70% | 1.65 | 1.51 | 0.92 | 1.36 |
| 77 | 4.46 | Cl 82% | 0.93 | 0.91 | 0.74 | 0.86 |
| 78 | 4.64 | Cl 88% | 1.14 | 1.27 | 1.05 | 1.16 |
| 79 | 4.81 | Cl 83% | 1.22 | 0.46 | 0.09 | 0.59 |
| 80 | 4.98 | Cl 81% | 0.18 | 0.05 | 0.17 | 0.13 |
| 81 | 5.01 | Cl 78% | 0.28 | 0.00 | 0.27 | 0.19 |
| 82 | 5.06 | Cl 76% | 0.51 | 0.55 | 0.34 | 0.47 |
| 83 | 5.13 | Cl 83% | 1.13 | 1.19 | 0.90 | 1.07 |
| 84 | 5.18 | Cl 70% | 0.56 | 0.58 | 0.46 | 0.53 |
| 85 | 5.27 | Cl 79% | 0.74 | 0.99 | 1.05 | 0.92 |
| 86 | 5.31 | Cl 82% | 0.74 | 0.90 | 0.71 | 0.78 |
| 87 | 5.34 | Cl 95% | 0.47 | 0.47 | 0.46 | 0.47 |
| 88 | 5.44 | Cl 97% | 0.33 | 0.55 | 0.47 | 0.45 |
| 89 | 5.53 | Cl 79% | 1.46 | 1.17 | 0.43 | 1.02 |
| 90 | 5.57 | Cl 76% | 0.88 | 0.96 | 0.35 | 0.73 |
| 91 | 5.61 | Cl 80% | 1.22 | 1.12 | 0.42 | 0.92 |
| 92 | 5.67 | Cl 85% | 1.29 | 1.06 | 1.09 | 1.15 |
| 93 | 5.78 | Cl 81% | 1.00 | 0.96 | 0.72 | 0.89 |
| 94 | 5.88 | Cl 81% | 0.69 | 0.63 | 0.56 | 0.63 |
| 95 | 5.94 | Cl 78% | 0.70 | 0.71 | 0.49 | 0.63 |
| 96 | 6.02 | Cl 81% | 0.70 | 0.91 | 0.70 | 0.77 |
| 97 | 6.10 | Cl 86% | 0.66 | 0.62 | 0.51 | 0.60 |
| 98 | 6.17 | Cl 91% | 0.54 | 0.65 | 0.62 | 0.60 |
| 99 | 6.21 | Cl 88% | 0.41 | 0.37 | 0.39 | 0.39 |
| 100 | 6.31 | Cl 87% | 0.67 | 0.76 | 0.57 | 0.67 |
| 101 | 6.36 | Cl 88% | 0.60 | 0.93 | 0.70 | 0.74 |
| 102 | 6.52 | Cl 85% | 0.87 | 1.12 | 0.82 | 0.94 |
| 103 | 6.63 | Cl 82% | 0.65 | 0.94 | 0.77 | 0.79 |
| 104 | 6.68 | Cl 88% | 0.88 | 0.84 | 0.60 | 0.77 |
| 105 | 6.82 | Cl 88% | 0.63 | 0.75 | 0.50 | 0.62 |
| 106 | 6.86 | Cl 86% | 0.72 | 0.78 | 0.62 | 0.71 |
| 107 | 7.05 | Cl 89% | 0.75 | 0.87 | 0.66 | 0.76 |
| 108 | 7.10 | Cl 82% | 0.34 | 0.73 | 0.56 | 0.54 |
| 109 | 7.31 | Cl 91% | 0.72 | 0.90 | 0.68 | 0.77 |
| 110 | 7.39 | Cl 89% | 0.68 | 0.70 | 0.54 | 0.64 |
| 111 | 7.48 | Cl 88% | 0.74 | 0.47 | 0.40 | 0.54 |
| 112 | 7.49 | Cl 84% | 0.33 | 0.33 | 0.29 | 0.32 |
| 113 | 7.53 | Cl 85% | 0.64 | 0.43 | 0.33 | 0.47 |
| 114 | 7.58 | Cl 84% | 0.28 | 0.03 | 0.09 | 0.13 |
| 115 | 7.64 | Cl 89% | 0.72 | 0.80 | 0.46 | 0.66 |
| 116 | 7.68 | Cl 83% | 0.09 | 0.20 | 0.13 | 0.14 |
| 117 | 7.78 | Cl 92% | 0.56 | 0.32 | 0.43 | 0.44 |
| 118 | 7.83 | Cl 72% | 0.84 | 0.53 | 0.43 | 0.60 |
| 119 | 8.00 | Cl 81% | 0.70 | 0.18 | 0.04 | 0.31 |
| 120 | 8.09 | Cl 91% | 0.37 | 0.33 | 0.40 | 0.37 |
| 121 | 8.13 | Cl 88% | 0.56 | 0.46 | 0.33 | 0.45 |
| 122 | 8.27 | Cl 93% | 0.24 | 0.34 | 0.32 | 0.30 |
| 123 | 8.38 | Cl 76% | 0.27 | 0.56 | 0.34 | 0.39 |
| 124 | 8.51 | Cl 64% | 0.73 | 0.40 | 0.39 | 0.51 |
| 125 | 8.67 | Cl 66% | 0.39 | 0.35 | 0.36 | 0.37 |
| 126 | 8.89 | Cl 84% | 0.46 | 0.43 | 0.40 | 0.43 |
| 127 | 8.94 | Cl 95% | 0.50 | 0.54 | 0.18 | 0.41 |
| 128 | 8.98 | Cl 90% | 0.55 | 0.08 | 0.13 | 0.25 |
| 129 | 9.05 | Cl 82% | 0.44 | 0.24 | 0.27 | 0.32 |
| 130 | 9.08 | Cl 81% | 0.32 | 0.36 | 0.75 | 0.48 |
| 131 | 9.12 | Cl 78% | 0.24 | 0.33 | 0.60 | 0.39 |
| 132 | 9.20 | Cl 63% | 0.30 | 0.30 | 0.72 | 0.44 |
| 133 | 9.37 | Cl 63% | 0.23 | 0.32 | 0.32 | 0.29 |
| 134 | 9.59 | Cl 61% | 0.25 | 0.18 | 0.25 | 0.23 |
| 135 | 9.89 | Cl 63% | 0.37 | 0.39 | 0.23 | 0.33 |
| 136 | 10.32 | Cl 99% | 0.09 | 0.12 | 0.14 | 0.12 |
| 137 | 10.37 | Cl 98% | 0.21 | 0.20 | 0.19 | 0.20 |
| 138 | 10.43 | Cl 99% | 0.20 | 0.19 | 0.13 | 0.17 |
| 139 | 12.17 | Cl 99% | 0.20 | 0.06 | 0.22 | 0.16 |
| 140 | 12.25 | Cl 100% | 0.16 | 0.23 | 0.18 | 0.19 |
| 141 | 13.59 | Al 65% | 0.00 | 0.12 | 0.23 | 0.12 |
| 142 | 13.93 | Al 64% | 0.18 | −0.01 | 0.08 | 0.08 |
| 143 | 14.05 | Cl 99% | 0.03 | 0.00 | 0.00 | 0.01 |
| 144 | 14.21 | Al 65% | 0.25 | −0.01 | 0.01 | 0.09 |
| 145 | 14.25 | Al 65% | 0.21 | 0.14 | 0.00 | 0.12 |
| 146 | 14.28 | Al 66% | 0.18 | 0.14 | −0.12 | 0.07 |
| 147 | 14.69 | Al 64% | 0.09 | 0.23 | 0.30 | 0.21 |
| 148 | 15.22 | Al 65% | −0.08 | 0.32 | 0.57 | 0.27 |
| 149 | 15.65 | P 58% | 0.00 | −0.04 | 0.04 | 0.00 |
| 150 | 15.97 | P 60% | 0.07 | −0.03 | 0.07 | 0.04 |
| 151 | 16.34 | Al 54% | 0.10 | 0.18 | 0.06 | 0.11 |
| 152 | 16.42 | P 42% | 0.04 | 0.07 | 0.03 | 0.05 |
| 153 | 16.59 | Al 56% | 0.08 | 0.11 | 0.10 | 0.09 |
| 154 | 19.01 | B 87% | 0.19 | −0.19 | 0.20 | 0.07 |
| 155 | 19.83 | P 61% | 0.02 | 0.03 | −0.04 | 0.00 |
| 156 | 20.10 | P 60% | 0.06 | −0.05 | 0.04 | 0.01 |
| 157 | 20.24 | B 74% | 0.05 | 0.03 | 0.13 | 0.07 |
| 158 | 20.43 | B 66% | 0.16 | 0.20 | 0.12 | 0.16 |
| 159 | 20.49 | P 38% | 0.11 | 0.16 | 0.06 | 0.11 |
| 160 | 20.82 | B 80% | 0.01 | 0.25 | 0.20 | 0.15 |
| 161 | 21.56 | B 87% | 0.27 | 0.21 | 0.02 | 0.17 |
| 162 | 23.32 | B 86% | 0.07 | 0.04 | 0.02 | 0.04 |

Over the whole mesh, with the branches numbered by frequency at each wave vector:

| Branch | Range (THz) | Mean γ | Its standard deviation | Heat capacity at 300 K (k) | Mostly |
| --- | --- | --- | --- | --- | --- |
| 1 | 0.11 to 0.69 | 3.05 | 1.18 | 0.999 | Cl 48% |
| 2 | 0.18 to 0.79 | 1.86 | 0.51 | 0.999 | Cl 53% |
| 3 | 0.30 to 0.84 | 2.01 | 0.72 | 0.999 | Cl 46% |
| 4 | 0.71 to 0.89 | 1.62 | 0.40 | 0.998 | Cu 48% |
| 5 | 0.82 to 0.95 | 1.45 | 0.42 | 0.998 | Cu 47% |
| 6 | 0.86 to 1.00 | 1.59 | 0.43 | 0.998 | Cl 49% |
| 7 | 0.91 to 1.04 | 1.72 | 0.37 | 0.998 | Cl 50% |
| 8 | 0.97 to 1.09 | 1.75 | 0.28 | 0.998 | Cl 51% |
| 9 | 1.00 to 1.12 | 1.77 | 0.26 | 0.998 | Cl 50% |
| 10 | 1.06 to 1.16 | 1.67 | 0.34 | 0.997 | Cl 50% |
| 11 | 1.10 to 1.19 | 1.58 | 0.31 | 0.997 | Cl 49% |
| 12 | 1.13 to 1.21 | 1.45 | 0.36 | 0.997 | Cl 50% |
| 13 | 1.16 to 1.26 | 1.26 | 0.31 | 0.997 | Cl 49% |
| 14 | 1.20 to 1.29 | 1.36 | 0.30 | 0.997 | Cl 50% |
| 15 | 1.23 to 1.32 | 1.44 | 0.30 | 0.996 | Cl 51% |
| 16 | 1.25 to 1.35 | 1.44 | 0.27 | 0.996 | Cl 51% |
| 17 | 1.30 to 1.38 | 1.34 | 0.27 | 0.996 | Cl 49% |
| 18 | 1.34 to 1.41 | 1.31 | 0.24 | 0.996 | Cl 50% |
| 19 | 1.37 to 1.44 | 1.26 | 0.26 | 0.996 | Cl 50% |
| 20 | 1.41 to 1.47 | 1.19 | 0.25 | 0.996 | Cl 49% |
| 21 | 1.43 to 1.49 | 1.26 | 0.20 | 0.995 | Cl 48% |
| 22 | 1.45 to 1.52 | 1.22 | 0.22 | 0.995 | Cl 48% |
| 23 | 1.50 to 1.55 | 1.15 | 0.19 | 0.995 | Cl 48% |
| 24 | 1.52 to 1.60 | 1.27 | 0.18 | 0.995 | Cl 50% |
| 25 | 1.54 to 1.64 | 1.29 | 0.22 | 0.995 | Cl 51% |
| 26 | 1.59 to 1.66 | 1.29 | 0.18 | 0.994 | Cl 51% |
| 27 | 1.63 to 1.70 | 1.36 | 0.21 | 0.994 | Cl 53% |
| 28 | 1.66 to 1.72 | 1.45 | 0.26 | 0.994 | Cl 53% |
| 29 | 1.69 to 1.75 | 1.46 | 0.23 | 0.994 | Cl 53% |
| 30 | 1.72 to 1.77 | 1.50 | 0.25 | 0.994 | Cl 55% |
| 31 | 1.75 to 1.80 | 1.42 | 0.24 | 0.993 | Cl 54% |
| 32 | 1.77 to 1.82 | 1.50 | 0.20 | 0.993 | Cl 56% |
| 33 | 1.81 to 1.86 | 1.60 | 0.19 | 0.993 | Cl 61% |
| 34 | 1.84 to 1.90 | 1.67 | 0.18 | 0.993 | Cl 64% |
| 35 | 1.87 to 1.94 | 1.63 | 0.15 | 0.992 | Cl 62% |
| 36 | 1.89 to 1.97 | 1.61 | 0.22 | 0.992 | Cl 61% |
| 37 | 1.93 to 2.00 | 1.67 | 0.19 | 0.992 | Cl 62% |
| 38 | 1.97 to 2.03 | 1.63 | 0.19 | 0.992 | Cl 63% |
| 39 | 2.00 to 2.07 | 1.66 | 0.17 | 0.991 | Cl 65% |
| 40 | 2.04 to 2.11 | 1.74 | 0.19 | 0.991 | Cl 68% |
| 41 | 2.08 to 2.14 | 1.76 | 0.16 | 0.991 | Cl 68% |
| 42 | 2.11 to 2.17 | 1.82 | 0.21 | 0.990 | Cl 72% |
| 43 | 2.15 to 2.20 | 1.85 | 0.17 | 0.990 | Cl 73% |
| 44 | 2.18 to 2.24 | 1.86 | 0.18 | 0.990 | Cl 73% |
| 45 | 2.21 to 2.28 | 1.79 | 0.13 | 0.989 | Cl 73% |
| 46 | 2.25 to 2.31 | 1.87 | 0.17 | 0.989 | Cl 72% |
| 47 | 2.27 to 2.35 | 1.83 | 0.20 | 0.989 | Cl 73% |
| 48 | 2.32 to 2.38 | 1.76 | 0.20 | 0.988 | Cl 71% |
| 49 | 2.36 to 2.43 | 1.66 | 0.19 | 0.988 | Cl 69% |
| 50 | 2.40 to 2.45 | 1.64 | 0.19 | 0.988 | Cl 69% |
| 51 | 2.44 to 2.48 | 1.69 | 0.17 | 0.987 | Cl 70% |
| 52 | 2.48 to 2.54 | 1.74 | 0.11 | 0.987 | Cl 72% |
| 53 | 2.52 to 2.59 | 1.60 | 0.16 | 0.986 | Cl 71% |
| 54 | 2.57 to 2.64 | 1.76 | 0.15 | 0.986 | Cl 73% |
| 55 | 2.65 to 2.71 | 1.73 | 0.12 | 0.985 | Cl 79% |
| 56 | 2.71 to 2.78 | 1.95 | 0.10 | 0.984 | Cl 83% |
| 57 | 2.79 to 2.86 | 1.13 | 0.09 | 0.983 | Cl 72% |
| 58 | 2.87 to 2.95 | 1.11 | 0.14 | 0.982 | Cl 71% |
| 59 | 2.93 to 3.00 | 1.23 | 0.08 | 0.981 | Cl 77% |
| 60 | 2.97 to 3.04 | 1.26 | 0.19 | 0.981 | Cl 76% |
| 61 | 3.01 to 3.07 | 1.25 | 0.27 | 0.980 | Cl 76% |
| 62 | 3.07 to 3.13 | 0.87 | 0.17 | 0.980 | Cl 69% |
| 63 | 3.12 to 3.19 | 1.13 | 0.09 | 0.979 | Cl 76% |
| 64 | 3.18 to 3.23 | 1.17 | 0.10 | 0.978 | Cl 75% |
| 65 | 3.22 to 3.27 | 1.15 | 0.10 | 0.978 | Cl 75% |
| 66 | 3.29 to 3.34 | 1.18 | 0.13 | 0.977 | Cl 74% |
| 67 | 3.38 to 3.44 | 1.28 | 0.11 | 0.976 | Cl 74% |
| 68 | 3.44 to 3.51 | 0.83 | 0.15 | 0.975 | Cl 67% |
| 69 | 3.52 to 3.54 | 0.89 | 0.09 | 0.974 | Cl 77% |
| 70 | 3.62 to 3.69 | 1.04 | 0.12 | 0.972 | Cl 79% |
| 71 | 3.69 to 3.74 | 1.30 | 0.10 | 0.971 | Cl 71% |
| 72 | 3.74 to 3.79 | 1.02 | 0.07 | 0.970 | Cl 71% |
| 73 | 3.89 to 3.93 | 1.09 | 0.02 | 0.968 | Cl 85% |
| 74 | 4.09 to 4.17 | 1.33 | 0.04 | 0.964 | Cl 78% |
| 75 | 4.21 to 4.31 | 1.39 | 0.09 | 0.962 | Cl 76% |
| 76 | 4.33 to 4.40 | 1.39 | 0.06 | 0.960 | Cl 72% |
| 77 | 4.44 to 4.50 | 0.78 | 0.04 | 0.958 | Cl 81% |
| 78 | 4.62 to 4.70 | 1.35 | 0.08 | 0.955 | Cl 87% |
| 79 | 4.80 to 4.83 | 0.55 | 0.05 | 0.952 | Cl 84% |
| 80 | 4.95 to 4.99 | 0.14 | 0.02 | 0.949 | Cl 81% |
| 81 | 4.99 to 5.06 | 0.22 | 0.06 | 0.948 | Cl 79% |
| 82 | 5.04 to 5.09 | 0.37 | 0.08 | 0.947 | Cl 76% |
| 83 | 5.12 to 5.16 | 0.67 | 0.17 | 0.946 | Cl 78% |
| 84 | 5.16 to 5.19 | 0.81 | 0.13 | 0.945 | Cl 76% |
| 85 | 5.20 to 5.28 | 0.88 | 0.11 | 0.944 | Cl 78% |
| 86 | 5.29 to 5.33 | 0.77 | 0.19 | 0.942 | Cl 85% |
| 87 | 5.33 to 5.36 | 0.55 | 0.14 | 0.941 | Cl 93% |
| 88 | 5.43 to 5.49 | 0.63 | 0.12 | 0.939 | Cl 94% |
| 89 | 5.50 to 5.56 | 0.91 | 0.07 | 0.937 | Cl 81% |
| 90 | 5.56 to 5.63 | 0.95 | 0.09 | 0.936 | Cl 80% |
| 91 | 5.60 to 5.65 | 0.96 | 0.12 | 0.935 | Cl 81% |
| 92 | 5.65 to 5.71 | 0.99 | 0.16 | 0.934 | Cl 81% |
| 93 | 5.72 to 5.79 | 0.73 | 0.08 | 0.932 | Cl 79% |
| 94 | 5.88 to 5.91 | 0.59 | 0.11 | 0.929 | Cl 79% |
| 95 | 5.92 to 5.98 | 0.83 | 0.10 | 0.928 | Cl 78% |
| 96 | 6.01 to 6.05 | 0.55 | 0.07 | 0.926 | Cl 83% |
| 97 | 6.10 to 6.14 | 0.72 | 0.05 | 0.924 | Cl 86% |
| 98 | 6.15 to 6.20 | 0.58 | 0.04 | 0.923 | Cl 91% |
| 99 | 6.20 to 6.22 | 0.41 | 0.08 | 0.922 | Cl 88% |
| 100 | 6.23 to 6.32 | 0.65 | 0.08 | 0.920 | Cl 87% |
| 101 | 6.33 to 6.47 | 0.81 | 0.05 | 0.917 | Cl 88% |
| 102 | 6.49 to 6.57 | 0.95 | 0.04 | 0.914 | Cl 85% |
| 103 | 6.58 to 6.64 | 0.83 | 0.05 | 0.912 | Cl 83% |
| 104 | 6.69 to 6.73 | 0.76 | 0.04 | 0.909 | Cl 87% |
| 105 | 6.76 to 6.83 | 0.68 | 0.05 | 0.907 | Cl 87% |
| 106 | 6.83 to 6.86 | 0.59 | 0.04 | 0.906 | Cl 86% |
| 107 | 7.02 to 7.07 | 0.76 | 0.03 | 0.900 | Cl 89% |
| 108 | 7.11 to 7.14 | 0.53 | 0.02 | 0.898 | Cl 82% |
| 109 | 7.31 to 7.34 | 0.77 | 0.01 | 0.893 | Cl 91% |
| 110 | 7.35 to 7.39 | 0.65 | 0.02 | 0.892 | Cl 88% |
| 111 | 7.44 to 7.50 | 0.45 | 0.05 | 0.889 | Cl 87% |
| 112 | 7.48 to 7.54 | 0.36 | 0.04 | 0.888 | Cl 85% |
| 113 | 7.52 to 7.56 | 0.42 | 0.05 | 0.887 | Cl 84% |
| 114 | 7.57 to 7.59 | 0.19 | 0.05 | 0.886 | Cl 84% |
| 115 | 7.64 to 7.66 | 0.63 | 0.03 | 0.884 | Cl 88% |
| 116 | 7.67 to 7.69 | 0.20 | 0.03 | 0.883 | Cl 84% |
| 117 | 7.75 to 7.79 | 0.48 | 0.03 | 0.881 | Cl 90% |
| 118 | 7.82 to 7.84 | 0.59 | 0.01 | 0.879 | Cl 74% |
| 119 | 7.99 to 8.05 | 0.28 | 0.03 | 0.874 | Cl 86% |
| 120 | 8.06 to 8.09 | 0.42 | 0.02 | 0.872 | Cl 84% |
| 121 | 8.13 to 8.19 | 0.41 | 0.02 | 0.869 | Cl 91% |
| 122 | 8.22 to 8.27 | 0.30 | 0.01 | 0.867 | Cl 93% |
| 123 | 8.37 to 8.40 | 0.40 | 0.00 | 0.863 | Cl 77% |
| 124 | 8.51 to 8.59 | 0.48 | 0.01 | 0.858 | Cl 66% |
| 125 | 8.68 to 8.74 | 0.39 | 0.01 | 0.853 | Cl 66% |
| 126 | 8.89 to 8.94 | 0.40 | 0.01 | 0.846 | Cl 87% |
| 127 | 8.93 to 8.95 | 0.41 | 0.01 | 0.846 | Cl 94% |
| 128 | 8.96 to 8.99 | 0.26 | 0.01 | 0.844 | Cl 88% |
| 129 | 9.04 to 9.06 | 0.35 | 0.03 | 0.842 | Cl 82% |
| 130 | 9.07 to 9.09 | 0.44 | 0.03 | 0.841 | Cl 81% |
| 131 | 9.12 to 9.14 | 0.39 | 0.01 | 0.840 | Cl 77% |
| 132 | 9.20 to 9.25 | 0.44 | 0.01 | 0.836 | Cl 64% |
| 133 | 9.35 to 9.38 | 0.29 | 0.00 | 0.832 | Cl 62% |
| 134 | 9.59 to 9.62 | 0.23 | 0.00 | 0.824 | Cl 61% |
| 135 | 9.89 to 9.92 | 0.33 | 0.00 | 0.815 | Cl 62% |
| 136 | 10.31 to 10.33 | 0.12 | 0.00 | 0.801 | Cl 98% |
| 137 | 10.36 to 10.38 | 0.20 | 0.00 | 0.799 | Cl 98% |
| 138 | 10.42 to 10.44 | 0.17 | 0.00 | 0.797 | Cl 99% |
| 139 | 12.16 to 12.18 | 0.16 | 0.00 | 0.736 | Cl 99% |
| 140 | 12.24 to 12.25 | 0.19 | 0.00 | 0.733 | Cl 100% |
| 141 | 13.58 to 13.71 | 0.12 | 0.00 | 0.682 | Al 65% |
| 142 | 13.89 to 13.98 | 0.09 | 0.00 | 0.671 | Al 64% |
| 143 | 14.05 to 14.05 | 0.01 | 0.00 | 0.667 | Cl 99% |
| 144 | 14.17 to 14.26 | 0.09 | 0.02 | 0.661 | Al 65% |
| 145 | 14.23 to 14.36 | 0.09 | 0.02 | 0.658 | Al 66% |
| 146 | 14.28 to 14.44 | 0.09 | 0.02 | 0.656 | Al 66% |
| 147 | 14.70 to 14.82 | 0.20 | 0.01 | 0.642 | Al 65% |
| 148 | 15.21 to 15.26 | 0.27 | 0.00 | 0.623 | Al 64% |
| 149 | 15.64 to 15.72 | 0.00 | 0.00 | 0.607 | P 58% |
| 150 | 15.97 to 16.02 | 0.04 | 0.00 | 0.595 | P 60% |
| 151 | 16.31 to 16.37 | 0.10 | 0.01 | 0.583 | Al 48% |
| 152 | 16.43 to 16.53 | 0.07 | 0.01 | 0.578 | P 36% |
| 153 | 16.58 to 16.65 | 0.09 | 0.00 | 0.573 | Al 56% |
| 154 | 19.01 to 19.10 | 0.07 | 0.00 | 0.486 | B 87% |
| 155 | 19.83 to 19.87 | 0.00 | 0.00 | 0.459 | P 61% |
| 156 | 20.09 to 20.12 | 0.02 | 0.00 | 0.450 | P 57% |
| 157 | 20.24 to 20.34 | 0.08 | 0.01 | 0.444 | B 72% |
| 158 | 20.42 to 20.51 | 0.14 | 0.02 | 0.439 | B 53% |
| 159 | 20.48 to 20.57 | 0.11 | 0.01 | 0.436 | B 44% |
| 160 | 20.83 to 20.91 | 0.16 | 0.01 | 0.425 | B 82% |
| 161 | 21.56 to 21.63 | 0.17 | 0.00 | 0.402 | B 87% |
| 162 | 23.33 to 23.40 | 0.04 | 0.00 | 0.349 | B 86% |

#### Expansion to first order

Warming at a fixed cell builds up a thermal pressure, positive in compression, whose slope with temperature is Σ c·γᵢ/V over the modes, where c is a mode's heat capacity. Letting the cell yield turns that into α = S·Σ c·γ/V. At 300 K, Cv = 2.6689 k per atom and V = 23.589 Å³ per atom, so Cv/V = 1.5621 MPa/K.

| Direction | γ, weighted by heat capacity | Thermal pressure's slope (MPa/K) | α (10⁻⁶/K) |
| --- | --- | --- | --- |
| xx | 0.989 | 1.544 | 30.40 |
| yy | 1.012 | 1.581 | 31.73 |
| zz | 0.994 | 1.553 | 44.88 |
| yz | 0.076 | 0.118 | −11.24 |
| xz | −0.021 | −0.033 | −21.58 |
| xy | −0.022 | −0.035 | −8.30 |

The first three add up to a volume coefficient of 107.0×10⁻⁶/K, and the shears are engineering strains. The tensor's principal values are 20.9, 35.0, 51.1×10⁻⁶/K. Zero-point motion alone swells the static cell by 0.86% in volume. The heat capacity at constant pressure adds T·V·α·C·α, which is 0.0853 k per atom at 300 K.

| T (K) | γ = αBV/Cv | α along a (10⁻⁶/K) | along b | along c | α volume | Volume over the static one (%) | Cp (J/(K mol of atoms)) |
| --- | --- | --- | --- | --- | --- | --- | --- |
| 30 | 1.598 | 9.60 | 7.69 | 11.43 | 41.91 | 0.907 | 5.354 |
| 40 | 1.533 | 13.16 | 11.34 | 14.95 | 54.86 | 0.956 | 7.315 |
| 50 | 1.471 | 15.95 | 14.29 | 17.63 | 64.49 | 1.016 | 8.980 |
| 75 | 1.333 | 20.87 | 19.44 | 22.24 | 80.13 | 1.199 | 12.349 |
| 100 | 1.235 | 23.98 | 22.56 | 25.11 | 89.25 | 1.411 | 14.896 |
| 125 | 1.166 | 26.00 | 24.50 | 26.99 | 94.96 | 1.642 | 16.831 |
| 150 | 1.116 | 27.36 | 25.76 | 28.27 | 98.73 | 1.884 | 18.329 |
| 200 | 1.050 | 28.98 | 27.23 | 29.82 | 103.17 | 2.390 | 20.468 |
| 250 | 1.009 | 29.87 | 28.01 | 30.69 | 105.58 | 2.913 | 21.897 |
| 300 | 0.983 | 30.40 | 28.46 | 31.21 | 107.01 | 3.445 | 22.900 |
| 350 | 0.965 | 30.74 | 28.76 | 31.56 | 107.93 | 3.982 | 23.637 |
| 400 | 0.952 | 30.98 | 28.96 | 31.79 | 108.55 | 4.523 | 24.202 |
| 450 | 0.943 | 31.14 | 29.10 | 31.95 | 109.00 | 5.067 | 24.651 |
| 500 | 0.937 | 31.26 | 29.20 | 32.08 | 109.32 | 5.613 | 25.021 |

Under 30 K the mesh is too coarse for the few modes that count. By 600 K the strain from warming has passed 1.7% in the mean or 3% in one direction, and a theory of first order gives no value.

#### The quasi-harmonic approximation over volume

At each of these volumes the cell's shape and the atoms were relaxed in the static potential, and the phonons were calculated again. Energies are in meV per atom, the static one being measured from the static minimum.

| Change (%) | Volume (Å³/atom) | Static energy | Static pressure (GPa) | Lowest mode (THz) | Mean (THz) | Phonons' free energy at 0 K | 300 K | 600 K | 900 K | In the fit |
| --- | --- | --- | --- | --- | --- | --- | --- | --- | --- | --- |
| −3.5 | 22.764 | 1.44 | 0.590 | 0.12 | 6.367 | 39.50 | −19.99 | −155.50 | −329.90 | yes |
| −2.0 | 23.117 | 0.45 | 0.315 | 0.12 | 6.316 | 39.18 | −21.18 | −157.80 | −333.33 | yes |
| −1.0 | 23.353 | 0.11 | 0.150 | 0.11 | 6.284 | 38.98 | −21.95 | −159.30 | −335.56 | yes |
| 0.0 | 23.589 | 0.00 | 0.000 | 0.11 | 6.254 | 38.80 | −22.69 | −160.74 | −337.72 | yes |
| 1.0 | 23.825 | 0.10 | −0.137 | 0.11 | 6.226 | 38.62 | −23.40 | −162.12 | −339.78 | yes |
| 2.0 | 24.061 | 0.40 | −0.261 | 0.09 | 6.199 | 38.46 | −24.06 | −163.40 | −341.68 | yes |
| 3.5 | 24.415 | 1.16 | −0.424 | 0.05 | 6.162 | 38.23 | −25.04 | −165.32 | −344.54 | yes |
| 5.0 | 24.769 | 2.25 | −0.558 | 0.04i | 6.130 | 38.03 | −25.93 | −167.06 | −347.13 | no |
| 7.0 | 25.240 | 4.12 | −0.704 | 0.10i | 6.090 | 37.78 | −27.22 | −169.59 | −350.92 | no |
| 9.5 | 25.830 | 6.97 | −0.835 | 0.15i | 6.048 | 37.52 | −28.70 | −172.49 | −355.24 | no |

Modes that are imaginary or under 0.1 THz are left out of the sums, and take their entropy with them. So the fit uses the longest run of volumes round the static one in which a real lowest mode keeps a third of its frequency, the share that is left out changes by under 0.05%, the cell relaxed, and the results lie on smooth curves.

The static energy is fitted by a third-order Birch–Murnaghan curve, which gives the calculated pressures within 0.01 GPa, and the phonons' free energy by a parabola, which misses it at 300 K by at most 0.014 meV per atom. Their sum F is least at the equilibrium volume. There B = V·∂²F/∂V², α = (∂s/∂V)/B with s the entropy, and Cp = Cv + T·V·B·α².

| T (K) | Volume (Å³/atom) | B (GPa) | α volume (10⁻⁶/K) | The same to first order | Cp (J/(K mol of atoms)) |
| --- | --- | --- | --- | --- | --- |
| 0 | 23.7898 | 14.1 | 0.0 | 0.0 | 0.000 |
| 50 | 23.8273 | 13.9 | 64.4 | 64.5 | 9.061 |
| 75 | 23.8711 | 13.7 | 80.2 | 80.1 | 12.426 |
| 100 | 23.9219 | 13.6 | 89.4 | 89.3 | 14.965 |
| 125 | 23.9772 | 13.4 | 95.2 | 95.0 | 16.890 |
| 150 | 24.0358 | 13.3 | 99.1 | 98.7 | 18.376 |
| 200 | 24.1580 | 13.0 | 103.5 | 103.2 | 20.488 |
| 250 | 24.2847 | 12.7 | 105.7 | 105.6 | 21.886 |

By 300 K the least free energy has left the volumes in the fit, and no value is given.

#### Error bars

The first-order calculation was repeated with a supercell of 216 atoms, a mesh of 6×4×4 and strains of ±1.0%. Its lowest mode is 0.11 THz. At 300 K the two runs give the following.

| Run | α along a (10⁻⁶/K) | along b | along c | α volume | γ = αBV/Cv | Static B (GPa) | Cp (J/(K mol of atoms)) | Entropy (J/(K mol of atoms)) |
| --- | --- | --- | --- | --- | --- | --- | --- | --- |
| Main | 30.40 | 28.46 | 31.21 | 107.01 | 0.98 | 14.34 | 22.90 | 35.50 |
| Repeated | 31.00 | 28.27 | 31.33 | 107.30 | 0.99 | 14.36 | 22.91 | 35.51 |

The route over volume ends at 250 K, so the two theories' difference there is carried to 300 K in proportion to the temperature.

The potential was tested against r²SCAN+rVV10 (with 1 of the cell's spins up and 1 down, and U = 2.70 eV on Co, from the calculation of U) in a cell of 54 atoms of ordering F1-1, at rest and with every atom moved at random by about 0.06 Å along each axis, one way and then the opposite way. The part of the forces that changes sign is harmonic, and the part that keeps its sign is anharmonic.

| Part | DFT's rms force (eV/Å) | The potential's over DFT's, by least squares | Rms miss |
| --- | --- | --- | --- |
| Harmonic | 0.8291 | 1.03 | 5% |
| Anharmonic | 0.2499 | 1.00 | 3% |

Scaling each set of constants to match DFT gives a further row. The expansion goes as the cubic constants over the square of the harmonic ones, γ as their plain ratio, B as the harmonic ones, and the entropy as −1.5R times their logarithm.

| Value | Source | Arithmetic | Change |
| --- | --- | --- | --- |
| Volume expansion, first order (10⁻⁶/K) | supercell, mesh and strain | 107.30 − 107.01 | 0.29 |
| Volume expansion, first order (10⁻⁶/K) | the two theories | (105.67 − 105.58) × 300/250 | 0.11 |
| Volume expansion, first order (10⁻⁶/K) | the potential against DFT | 107.01 × (1.03²/1.00 − 1) | 6.52 |
| Grüneisen parameter, αBV/Cv | supercell, mesh and strain | 0.99 − 0.98 | 0.01 |
| Grüneisen parameter, αBV/Cv | the two theories | 0.11 × 0.0092, which is BV/Cv in 10⁶ K | 0.00 |
| Grüneisen parameter, αBV/Cv | the potential against DFT | 0.98 × (1.03/1.00 − 1) | 0.03 |
| Cp (J/(K mol of atoms)) | supercell, mesh and strain | 22.91 − 22.90 | 0.01 |
| Cp (J/(K mol of atoms)) | the expansion's bar | 2 × 6.53/107.01 × 0.71, which is Cp − Cv | 0.09 |
| Vibrational entropy (J/(K mol of atoms)) | supercell, mesh and strain | 35.51 − 35.50 | 0.01 |
| Vibrational entropy (J/(K mol of atoms)) | the potential against DFT | 1.5R × ln 1.03 | 0.37 |
| Static bulk modulus (GPa) | supercell, mesh and strain | 14.36 − 14.34 | 0.02 |
| Static bulk modulus (GPa) | the potential against DFT | 14.34 × (1/1.03 − 1) | −0.42 |

A value's bar is the root of the sum of the squares of its changes, and at least one in the last place that is printed.

### Ordering F1-13

The ordering (P1, 54 atoms) was taken from DFT and relaxed again in the learned potential, since phonons need a structure at rest in the forces that are used. Its volume went from 22.989 to 23.690 Å³ per atom, a change of 3.0%, and the furthest that an atom moved within the cell was 0.078 Å. The conventional cell is then a = 11.545, b = 11.687 and c = 11.723 Å, with α = 68.7°, β = 65.9° and γ = 65.8°.

The force constants come from moving each of the 54 atoms of the primitive cell by ±0.02 Å along three axes, in a supercell of 324 atoms whose shortest repeat is 19.5 Å. On a mesh of 6×6×6 wave vectors, which avoids Γ, the frequencies reach 23.52 THz and average 6.25 THz. The lowest is 0.11 THz, so none is imaginary.

The mesh's modes are spread as follows, per atom of the crystal. Each mode is divided among the elements by their shares of its kinetic energy.

| Frequency (THz) | All | B | Al | P | Cl | Co | Cu |
| --- | --- | --- | --- | --- | --- | --- | --- |
| 0.00 to 0.78 | 0.0472 | 0.0004 | 0.0014 | 0.0014 | 0.0262 | 0.0027 | 0.0152 |
| 0.78 to 1.57 | 0.3831 | 0.0018 | 0.0072 | 0.0094 | 0.1902 | 0.0140 | 0.1605 |
| 1.57 to 2.35 | 0.4719 | 0.0024 | 0.0099 | 0.0064 | 0.2935 | 0.0173 | 0.1425 |
| 2.35 to 3.14 | 0.2461 | 0.0011 | 0.0067 | 0.0020 | 0.1790 | 0.0190 | 0.0383 |
| 3.14 to 3.92 | 0.1852 | 0.0006 | 0.0079 | 0.0041 | 0.1382 | 0.0067 | 0.0277 |
| 3.92 to 4.71 | 0.1115 | 0.0017 | 0.0037 | 0.0001 | 0.0873 | 0.0011 | 0.0176 |
| 4.71 to 5.49 | 0.2114 | 0.0006 | 0.0132 | 0.0002 | 0.1699 | 0.0021 | 0.0255 |
| 5.49 to 6.27 | 0.1771 | 0.0004 | 0.0031 | 0.0039 | 0.1499 | 0.0014 | 0.0184 |
| 6.27 to 7.06 | 0.1461 | 0.0003 | 0.0024 | 0.0003 | 0.1244 | 0.0012 | 0.0175 |
| 7.06 to 7.84 | 0.2058 | 0.0005 | 0.0010 | 0.0094 | 0.1739 | 0.0019 | 0.0191 |
| 7.84 to 8.63 | 0.1111 | 0.0017 | 0.0002 | 0.0005 | 0.0909 | 0.0065 | 0.0112 |
| 8.63 to 9.41 | 0.1667 | 0.0020 | 0.0002 | 0.0035 | 0.1321 | 0.0235 | 0.0054 |
| 9.41 to 10.19 | 0.0185 | 0.0000 | 0.0000 | 0.0000 | 0.0109 | 0.0074 | 0.0002 |
| 10.19 to 10.98 | 0.0741 | 0.0000 | 0.0004 | 0.0000 | 0.0673 | 0.0062 | 0.0003 |
| 11.76 to 12.55 | 0.0370 | 0.0002 | 0.0000 | 0.0000 | 0.0368 | 0.0000 | 0.0000 |
| 13.33 to 14.12 | 0.0696 | 0.0000 | 0.0329 | 0.0001 | 0.0364 | 0.0000 | 0.0001 |
| 14.12 to 14.90 | 0.0415 | 0.0000 | 0.0269 | 0.0001 | 0.0144 | 0.0000 | 0.0001 |
| 14.90 to 15.68 | 0.0556 | 0.0001 | 0.0238 | 0.0119 | 0.0198 | 0.0000 | 0.0001 |
| 15.68 to 16.47 | 0.0367 | 0.0001 | 0.0123 | 0.0115 | 0.0126 | 0.0000 | 0.0002 |
| 16.47 to 17.25 | 0.0374 | 0.0001 | 0.0134 | 0.0107 | 0.0130 | 0.0000 | 0.0002 |
| 18.82 to 19.60 | 0.0362 | 0.0307 | 0.0001 | 0.0009 | 0.0044 | 0.0000 | 0.0000 |
| 19.60 to 20.39 | 0.0564 | 0.0081 | 0.0001 | 0.0302 | 0.0180 | 0.0000 | 0.0000 |
| 20.39 to 21.17 | 0.0370 | 0.0264 | 0.0001 | 0.0044 | 0.0061 | 0.0000 | 0.0000 |
| 21.17 to 21.96 | 0.0185 | 0.0160 | 0.0000 | 0.0001 | 0.0023 | 0.0000 | 0.0000 |
| 22.74 to 23.53 | 0.0185 | 0.0159 | 0.0000 | 0.0000 | 0.0026 | 0.0000 | 0.0000 |

#### Heat capacity and entropy

With x = hν/kT, a mode adds k·x²eˣ/(eˣ − 1)² to the heat capacity, k[x/(eˣ − 1) − ln(1 − e⁻ˣ)] to the entropy, and hν/2 + kT ln(1 − e⁻ˣ) to the free energy. These are averaged over the mesh, and given per atom. The mean square frequency is 66.96 THz², which corresponds to a Debye temperature of (h/k)·√(5⟨ν²⟩/3) = 507 K.

| T (K) | Free energy (meV) | Energy (meV) | Entropy (k) | Cv (k) | Cv (J/(g K)) |
| --- | --- | --- | --- | --- | --- |
| 0 | 38.79 | 38.79 | 0.0000 | 0.0000 | 0.0000 |
| 30 | 38.49 | 39.42 | 0.3570 | 0.6413 | 0.1351 |
| 40 | 38.09 | 40.07 | 0.5747 | 0.8755 | 0.1845 |
| 50 | 37.50 | 40.91 | 0.7918 | 1.0737 | 0.2263 |
| 75 | 35.23 | 43.68 | 1.3066 | 1.4731 | 0.3104 |
| 100 | 31.91 | 47.19 | 1.7734 | 1.7721 | 0.3735 |
| 125 | 27.63 | 51.26 | 2.1942 | 1.9968 | 0.4208 |
| 150 | 22.48 | 55.76 | 2.5741 | 2.1687 | 0.4570 |
| 200 | 9.93 | 65.66 | 3.2336 | 2.4093 | 0.5077 |
| 250 | −5.23 | 76.40 | 3.7891 | 2.5647 | 0.5405 |
| 300 | −22.61 | 87.69 | 4.2665 | 2.6692 | 0.5625 |
| 350 | −41.91 | 99.35 | 4.6838 | 2.7418 | 0.5778 |
| 400 | −62.90 | 111.28 | 5.0535 | 2.7939 | 0.5888 |
| 450 | −85.40 | 123.41 | 5.3849 | 2.8321 | 0.5968 |
| 500 | −109.26 | 135.68 | 5.6848 | 2.8610 | 0.6029 |
| 600 | −160.58 | 160.51 | 6.2102 | 2.9005 | 0.6112 |
| 700 | −216.08 | 185.62 | 6.6593 | 2.9255 | 0.6165 |
| 800 | −275.19 | 210.91 | 7.0511 | 2.9422 | 0.6200 |
| 900 | −337.47 | 236.32 | 7.3984 | 2.9540 | 0.6225 |
| 1000 | −402.59 | 261.81 | 7.7101 | 2.9625 | 0.6243 |

#### Stiffness

The cell was strained by ±0.6% in each of the six Voigt directions, with shears as engineering strains, and its atoms were relaxed each time. x, y and z are the Cartesian axes in which the conventional cell's unit vectors are a = (1.000, 0.000, 0.001), b = (0.410, 0.912, 0.000), c = (0.408, 0.215, 0.887). Stresses are in GPa, and positive in tension.

| Strain | xx | yy | zz | yz | xz | xy | Energy (meV/atom) | Largest shift (Å) |
| --- | --- | --- | --- | --- | --- | --- | --- | --- |
| +xx | 0.141 | 0.067 | 0.059 | 0.010 | 0.004 | 0.003 | 0.066 | 0.024 |
| −xx | −0.149 | −0.071 | −0.063 | −0.011 | −0.005 | −0.002 | 0.068 | 0.024 |
| +yy | 0.067 | 0.139 | 0.062 | 0.008 | 0.003 | 0.003 | 0.064 | 0.015 |
| −yy | −0.071 | −0.145 | −0.065 | −0.008 | −0.003 | −0.002 | 0.066 | 0.015 |
| +zz | 0.059 | 0.062 | 0.135 | 0.013 | 0.007 | −0.003 | 0.061 | 0.020 |
| −zz | −0.063 | −0.065 | −0.143 | −0.014 | −0.007 | 0.002 | 0.063 | 0.020 |
| +yz | 0.010 | 0.007 | 0.012 | 0.045 | 0.000 | −0.002 | 0.022 | 0.013 |
| −yz | −0.011 | −0.009 | −0.014 | −0.045 | 0.000 | 0.002 | 0.022 | 0.013 |
| +xz | 0.004 | 0.003 | 0.007 | 0.000 | 0.037 | 0.004 | 0.019 | 0.013 |
| −xz | −0.005 | −0.003 | −0.008 | 0.000 | −0.037 | −0.004 | 0.019 | 0.014 |
| +xy | 0.002 | 0.002 | −0.003 | −0.002 | 0.004 | 0.052 | 0.025 | 0.014 |
| −xy | −0.003 | −0.003 | 0.002 | 0.002 | −0.004 | −0.052 | 0.025 | 0.014 |

Each column of the stiffness is the difference between two such stresses over 0.012. So C₁₁ = (0.141 − (−0.149))/0.012 = 24.2 GPa. Making the matrix symmetric and giving it the relaxed structure's symmetry changes no entry by more than 0.1 GPa.

| C (GPa) | xx | yy | zz | yz | xz | xy |
| --- | --- | --- | --- | --- | --- | --- |
| xx | 24.2 | 11.5 | 10.2 | 1.8 | 0.7 | 0.4 |
| yy | 11.5 | 23.6 | 10.6 | 1.3 | 0.5 | 0.4 |
| zz | 10.2 | 10.6 | 23.2 | 2.2 | 1.2 | −0.4 |
| yz | 1.8 | 1.3 | 2.2 | 7.5 | 0.0 | −0.3 |
| xz | 0.7 | 0.5 | 1.2 | 0.0 | 6.2 | 0.7 |
| xy | 0.4 | 0.4 | −0.4 | −0.3 | 0.7 | 8.7 |

Its least eigenvalue is 5.9 GPa, so it resists every strain. Its inverse is the compliance S, and one over the sum of S's upper left nine entries is the static bulk modulus under even pressure, 14.5 GPa.

#### Grüneisen parameters

The force constants were calculated again in each of the twelve strained cells. A mode with eigenvector e and angular frequency ω then has γᵢ = −⟨e|∂D/∂εᵢ|e⟩/(2ω²) = −∂ln ω/∂εᵢ, where D is the dynamical matrix, and its volume parameter is the mean of γ along x, y and z. The optical modes at Γ are these. Modes within 0.005 THz share their mean. No separate long-range electric term is added to the phonons, so the splitting of longitudinal from transverse optical modes is missing at Γ and rough near it.

| Mode | THz | Mostly | γ xx | γ yy | γ zz | γ volume |
| --- | --- | --- | --- | --- | --- | --- |
| 4 | 0.90 | Cu 52% | 2.47 | 5.80 | 2.62 | 3.63 |
| 5 | 0.94 | Cl 52% | 2.11 | 3.06 | 2.81 | 2.66 |
| 6 | 1.00 | Cu 51% | 0.97 | 0.89 | 1.87 | 1.25 |
| 7 | 1.03 | Cl 51% | 1.08 | 2.53 | 1.72 | 1.78 |
| 8 | 1.07 | Cu 49% | 1.52 | 1.20 | 1.99 | 1.57 |
| 9 | 1.09 | Cl 59% | 1.45 | 2.12 | 1.74 | 1.77 |
| 10 | 1.15 | Cl 47% | 1.86 | 1.48 | 1.84 | 1.73 |
| 11 | 1.19 | Cu 53% | 1.01 | 0.51 | 1.19 | 0.90 |
| 12 | 1.25 | Cl 48% | 0.55 | 0.62 | 0.69 | 0.62 |
| 13 | 1.27 | Cl 64% | 1.42 | 2.17 | 2.45 | 2.01 |
| 14 | 1.28 | Cu 51% | 1.39 | 0.95 | 1.77 | 1.37 |
| 15 | 1.28 | Cl 56% | 0.89 | 1.87 | 2.29 | 1.69 |
| 16 | 1.35 | Cl 50% | 1.99 | 1.30 | 1.61 | 1.63 |
| 17 | 1.35 | Cl 58% | 1.99 | 1.30 | 1.61 | 1.63 |
| 18 | 1.41 | Cl 49% | 0.95 | 0.87 | 1.01 | 0.94 |
| 19 | 1.43 | Cl 48% | 0.80 | 0.94 | 1.70 | 1.15 |
| 20 | 1.45 | Cu 59% | 1.39 | 1.39 | 0.88 | 1.22 |
| 21 | 1.48 | Cu 50% | 0.93 | 1.25 | 1.11 | 1.09 |
| 22 | 1.51 | Cl 53% | 0.48 | 0.56 | 1.18 | 0.74 |
| 23 | 1.53 | Cl 54% | 1.26 | 1.31 | 1.87 | 1.48 |
| 24 | 1.58 | Cu 48% | 1.06 | 0.87 | 1.15 | 1.02 |
| 25 | 1.64 | Cl 58% | 1.41 | 1.35 | 1.40 | 1.39 |
| 26 | 1.65 | Cl 47% | 0.64 | 1.31 | 1.89 | 1.28 |
| 27 | 1.67 | Cl 61% | 1.72 | 1.34 | 1.30 | 1.45 |
| 28 | 1.71 | Cl 63% | 1.75 | 0.92 | 2.57 | 1.75 |
| 29 | 1.73 | Cl 51% | 1.86 | 1.49 | 1.19 | 1.51 |
| 30 | 1.76 | Cl 58% | 1.19 | 1.40 | 0.72 | 1.10 |
| 31 | 1.79 | Cl 57% | 1.08 | 1.64 | 1.07 | 1.26 |
| 32 | 1.81 | Cl 48% | 1.18 | 1.40 | 1.21 | 1.26 |
| 33 | 1.83 | Cl 55% | 1.14 | 1.04 | 1.84 | 1.34 |
| 34 | 1.86 | Cl 62% | 1.19 | 1.80 | 1.56 | 1.51 |
| 35 | 1.92 | Cl 58% | 1.63 | 2.37 | 1.36 | 1.79 |
| 36 | 1.93 | Cl 60% | 1.15 | 1.86 | 1.58 | 1.53 |
| 37 | 1.95 | Cl 53% | 1.18 | 0.69 | 1.05 | 0.97 |
| 38 | 2.03 | Cl 78% | 1.90 | 2.05 | 1.48 | 1.81 |
| 39 | 2.03 | Cl 70% | 1.90 | 2.05 | 1.48 | 1.81 |
| 40 | 2.05 | Cl 65% | 1.11 | 1.42 | 1.47 | 1.34 |
| 41 | 2.10 | Cl 64% | 1.53 | 1.41 | 1.71 | 1.55 |
| 42 | 2.16 | Cl 57% | 1.69 | 1.54 | 2.09 | 1.77 |
| 43 | 2.16 | Cl 71% | 1.69 | 1.54 | 2.09 | 1.77 |
| 44 | 2.19 | Cl 72% | 1.62 | 2.08 | 1.86 | 1.85 |
| 45 | 2.21 | Cl 65% | 1.40 | 1.53 | 1.48 | 1.47 |
| 46 | 2.23 | Cl 65% | 1.98 | 2.10 | 2.18 | 2.09 |
| 47 | 2.26 | Cl 81% | 1.93 | 2.25 | 2.00 | 2.06 |
| 48 | 2.31 | Cl 65% | 1.56 | 1.14 | 1.73 | 1.47 |
| 49 | 2.32 | Cl 78% | 1.89 | 1.74 | 1.90 | 1.84 |
| 50 | 2.40 | Cl 81% | 1.64 | 2.31 | 1.60 | 1.85 |
| 51 | 2.41 | Cl 76% | 2.41 | 1.82 | 2.53 | 2.25 |
| 52 | 2.50 | Cl 72% | 1.22 | 2.02 | 1.66 | 1.63 |
| 53 | 2.54 | Cl 72% | 2.75 | 1.75 | 1.86 | 2.12 |
| 54 | 2.59 | Cl 65% | 1.37 | 1.53 | 1.17 | 1.36 |
| 55 | 2.62 | Cl 77% | 1.75 | 1.56 | 2.32 | 1.88 |
| 56 | 2.70 | Cl 83% | 1.82 | 1.59 | 2.20 | 1.87 |
| 57 | 2.76 | Cl 69% | 0.74 | 1.16 | 0.68 | 0.86 |
| 58 | 2.78 | Cl 66% | 1.13 | 1.50 | 1.03 | 1.22 |
| 59 | 2.95 | Cl 70% | 1.38 | 1.32 | 1.41 | 1.37 |
| 60 | 3.03 | Cl 70% | 0.80 | 0.92 | 1.13 | 0.95 |
| 61 | 3.08 | Cl 70% | 1.02 | 1.09 | 1.44 | 1.19 |
| 62 | 3.09 | Cl 80% | 2.01 | 1.76 | 1.20 | 1.66 |
| 63 | 3.20 | Cl 77% | 1.52 | 1.40 | 1.34 | 1.42 |
| 64 | 3.26 | Cl 76% | 0.67 | 0.66 | 0.47 | 0.60 |
| 65 | 3.39 | Cl 75% | 1.34 | 1.24 | 1.26 | 1.28 |
| 66 | 3.48 | Cl 68% | 0.59 | 0.89 | 0.75 | 0.74 |
| 67 | 3.56 | Cl 66% | 1.09 | 0.91 | 1.03 | 1.01 |
| 68 | 3.58 | Cl 84% | 0.84 | 0.61 | 0.87 | 0.77 |
| 69 | 3.64 | Cl 73% | 1.32 | 0.74 | 0.96 | 1.00 |
| 70 | 3.65 | Cl 71% | 1.14 | 1.23 | 1.29 | 1.22 |
| 71 | 3.76 | Cl 75% | 0.84 | 0.93 | 1.26 | 1.01 |
| 72 | 3.79 | Cl 80% | 0.99 | 0.90 | 1.29 | 1.06 |
| 73 | 4.10 | Cl 76% | 1.64 | 1.58 | 1.22 | 1.48 |
| 74 | 4.16 | Cl 82% | 1.26 | 1.23 | 1.02 | 1.17 |
| 75 | 4.27 | Cl 75% | 1.25 | 1.01 | 1.18 | 1.15 |
| 76 | 4.40 | Cl 83% | 1.18 | 1.19 | 1.23 | 1.20 |
| 77 | 4.57 | Cl 80% | 1.13 | 1.24 | 1.68 | 1.35 |
| 78 | 4.61 | Cl 78% | 0.86 | 0.68 | 1.41 | 0.99 |
| 79 | 4.70 | Cl 76% | 0.74 | 1.14 | 1.00 | 0.96 |
| 80 | 4.88 | Cl 79% | 0.29 | 0.44 | 0.41 | 0.38 |
| 81 | 4.92 | Cl 79% | 0.85 | 0.95 | 0.94 | 0.92 |
| 82 | 4.97 | Cl 78% | 0.31 | 0.43 | 0.50 | 0.41 |
| 83 | 5.10 | Cl 77% | 0.49 | 0.51 | 0.58 | 0.53 |
| 84 | 5.14 | Cl 77% | 0.62 | 0.75 | 0.65 | 0.67 |
| 85 | 5.19 | Cl 70% | 0.54 | 0.62 | 0.55 | 0.57 |
| 86 | 5.33 | Cl 86% | 0.57 | 0.81 | 0.80 | 0.72 |
| 87 | 5.35 | Cl 79% | 1.24 | 0.99 | 1.32 | 1.18 |
| 88 | 5.38 | Cl 89% | 0.69 | 0.65 | 0.63 | 0.66 |
| 89 | 5.44 | Cl 96% | 0.47 | 0.61 | 0.55 | 0.54 |
| 90 | 5.45 | Cl 84% | 1.05 | 1.09 | 0.89 | 1.01 |
| 91 | 5.57 | Cl 71% | 1.04 | 0.99 | 1.16 | 1.06 |
| 92 | 5.60 | Cl 87% | 1.05 | 1.16 | 0.73 | 0.98 |
| 93 | 5.68 | Cl 82% | 1.05 | 1.14 | 1.05 | 1.08 |
| 94 | 5.90 | Cl 80% | 0.41 | 0.24 | 0.22 | 0.29 |
| 95 | 5.99 | Cl 85% | 1.08 | 0.57 | 0.58 | 0.74 |
| 96 | 6.03 | Cl 91% | 0.56 | 0.52 | 0.52 | 0.53 |
| 97 | 6.13 | Cl 87% | 0.79 | 0.83 | 0.48 | 0.70 |
| 98 | 6.19 | Cl 86% | 0.62 | 0.59 | 0.45 | 0.56 |
| 99 | 6.24 | Cl 88% | 0.44 | 0.42 | 0.61 | 0.49 |
| 100 | 6.43 | Cl 87% | 0.81 | 0.48 | 0.82 | 0.70 |
| 101 | 6.45 | Cl 86% | 0.99 | 0.97 | 0.66 | 0.87 |
| 102 | 6.49 | Cl 83% | 0.98 | 0.86 | 0.97 | 0.94 |
| 103 | 6.60 | Cl 83% | 0.81 | 0.90 | 0.49 | 0.74 |
| 104 | 6.77 | Cl 86% | 0.82 | 0.77 | 0.45 | 0.68 |
| 105 | 6.87 | Cl 83% | 1.16 | 0.58 | 0.70 | 0.81 |
| 106 | 6.96 | Cl 84% | 0.83 | 0.81 | 0.61 | 0.75 |
| 107 | 7.03 | Cl 89% | 0.81 | 0.70 | 0.80 | 0.77 |
| 108 | 7.19 | Cl 85% | 1.01 | 0.86 | 0.43 | 0.76 |
| 109 | 7.34 | Cl 89% | 0.47 | 0.42 | 0.68 | 0.52 |
| 110 | 7.39 | Cl 85% | 0.69 | 0.84 | 0.64 | 0.72 |
| 111 | 7.46 | Cl 81% | 0.43 | 0.62 | 0.75 | 0.60 |
| 112 | 7.51 | Cl 85% | 0.23 | 0.27 | 0.09 | 0.20 |
| 113 | 7.55 | Cl 87% | 0.72 | 0.81 | 0.28 | 0.61 |
| 114 | 7.58 | Cl 81% | 0.28 | 0.32 | 0.21 | 0.27 |
| 115 | 7.64 | Cl 84% | 0.43 | 0.39 | 0.24 | 0.35 |
| 116 | 7.68 | Cl 85% | 0.48 | 0.58 | 0.30 | 0.45 |
| 117 | 7.72 | Cl 88% | 0.42 | 0.55 | 0.50 | 0.49 |
| 118 | 7.77 | Cl 78% | 0.60 | 0.55 | 0.54 | 0.56 |
| 119 | 7.89 | Cl 79% | 0.34 | 0.78 | 0.67 | 0.60 |
| 120 | 8.03 | Cl 92% | 0.25 | 0.13 | 0.11 | 0.16 |
| 121 | 8.13 | Cl 87% | 0.34 | 0.38 | 0.45 | 0.39 |
| 122 | 8.19 | Cl 80% | 0.45 | 0.46 | 0.55 | 0.49 |
| 123 | 8.27 | Cl 78% | 0.66 | 0.61 | 0.38 | 0.55 |
| 124 | 8.42 | Cl 76% | 0.56 | 0.47 | 0.62 | 0.55 |
| 125 | 8.65 | Cl 66% | 0.73 | 0.49 | 0.25 | 0.49 |
| 126 | 8.67 | Cl 67% | 0.76 | 0.52 | 0.50 | 0.59 |
| 127 | 8.87 | Cl 90% | 0.17 | 0.41 | 0.51 | 0.37 |
| 128 | 8.88 | Cl 92% | 0.30 | 0.38 | 0.15 | 0.28 |
| 129 | 8.91 | Cl 84% | 0.30 | 0.28 | 0.29 | 0.29 |
| 130 | 9.02 | Cl 92% | 0.18 | 0.28 | 0.38 | 0.28 |
| 131 | 9.10 | Cl 86% | 0.44 | 0.51 | 0.20 | 0.38 |
| 132 | 9.14 | Cl 71% | 0.30 | 0.34 | 0.23 | 0.29 |
| 133 | 9.30 | Cl 68% | 0.21 | 0.10 | 0.41 | 0.24 |
| 134 | 9.62 | Cl 59% | 0.07 | 0.29 | 0.46 | 0.27 |
| 135 | 10.22 | Cl 68% | 0.22 | 0.23 | 0.17 | 0.21 |
| 136 | 10.38 | Cl 98% | 0.18 | 0.17 | 0.19 | 0.18 |
| 137 | 10.44 | Cl 99% | 0.20 | 0.18 | 0.18 | 0.19 |
| 138 | 10.51 | Cl 99% | 0.23 | 0.15 | 0.26 | 0.22 |
| 139 | 12.08 | Cl 99% | 0.08 | 0.09 | 0.12 | 0.10 |
| 140 | 12.22 | Cl 100% | 0.15 | 0.24 | 0.19 | 0.20 |
| 141 | 13.53 | Al 63% | 0.08 | −0.11 | 0.20 | 0.06 |
| 142 | 13.90 | Al 65% | 0.12 | −0.03 | 0.22 | 0.10 |
| 143 | 14.05 | Cl 89% | 0.00 | 0.04 | 0.02 | 0.02 |
| 144 | 14.09 | Al 55% | 0.01 | 0.13 | 0.15 | 0.10 |
| 145 | 14.32 | Al 65% | 0.08 | 0.19 | 0.26 | 0.18 |
| 146 | 14.55 | Al 65% | 0.15 | 0.29 | 0.03 | 0.15 |
| 147 | 14.95 | Al 65% | 0.26 | 0.09 | 0.07 | 0.14 |
| 148 | 15.18 | Al 62% | 0.11 | 0.20 | 0.12 | 0.14 |
| 149 | 15.49 | P 59% | −0.03 | −0.01 | 0.04 | 0.00 |
| 150 | 15.92 | P 58% | 0.07 | −0.01 | 0.09 | 0.05 |
| 151 | 16.42 | Al 66% | 0.18 | 0.21 | 0.06 | 0.15 |
| 152 | 16.48 | Al 54% | 0.18 | 0.07 | 0.08 | 0.11 |
| 153 | 16.67 | P 49% | 0.11 | 0.10 | 0.06 | 0.09 |
| 154 | 19.36 | B 88% | 0.09 | 0.15 | 0.06 | 0.10 |
| 155 | 19.54 | B 85% | 0.06 | 0.03 | 0.23 | 0.11 |
| 156 | 19.94 | P 62% | 0.03 | 0.02 | −0.03 | 0.00 |
| 157 | 20.09 | P 62% | −0.02 | −0.03 | 0.01 | −0.01 |
| 158 | 20.35 | P 44% | 0.02 | 0.08 | 0.01 | 0.04 |
| 159 | 20.42 | B 63% | 0.10 | 0.10 | 0.08 | 0.09 |
| 160 | 21.02 | B 85% | 0.10 | 0.19 | 0.14 | 0.15 |
| 161 | 21.28 | B 87% | 0.14 | 0.26 | 0.18 | 0.19 |
| 162 | 23.46 | B 86% | 0.05 | −0.02 | −0.06 | −0.01 |

Over the whole mesh, with the branches numbered by frequency at each wave vector:

| Branch | Range (THz) | Mean γ | Its standard deviation | Heat capacity at 300 K (k) | Mostly |
| --- | --- | --- | --- | --- | --- |
| 1 | 0.11 to 0.76 | 2.80 | 1.15 | 0.999 | Cl 55% |
| 2 | 0.17 to 0.78 | 2.08 | 0.52 | 0.999 | Cl 57% |
| 3 | 0.30 to 0.85 | 2.41 | 0.72 | 0.999 | Cl 54% |
| 4 | 0.73 to 0.91 | 2.23 | 0.59 | 0.998 | Cl 54% |
| 5 | 0.84 to 0.96 | 2.12 | 0.44 | 0.998 | Cl 55% |
| 6 | 0.89 to 1.01 | 1.83 | 0.36 | 0.998 | Cl 55% |
| 7 | 0.94 to 1.05 | 1.81 | 0.37 | 0.998 | Cl 52% |
| 8 | 0.99 to 1.09 | 1.79 | 0.43 | 0.998 | Cl 47% |
| 9 | 1.03 to 1.12 | 1.70 | 0.41 | 0.998 | Cl 47% |
| 10 | 1.07 to 1.15 | 1.67 | 0.34 | 0.997 | Cl 48% |
| 11 | 1.12 to 1.19 | 1.61 | 0.31 | 0.997 | Cl 50% |
| 12 | 1.16 to 1.23 | 1.47 | 0.34 | 0.997 | Cl 49% |
| 13 | 1.20 to 1.26 | 1.45 | 0.33 | 0.997 | Cl 49% |
| 14 | 1.23 to 1.29 | 1.32 | 0.24 | 0.997 | Cl 48% |
| 15 | 1.26 to 1.32 | 1.22 | 0.26 | 0.996 | Cl 49% |
| 16 | 1.29 to 1.36 | 1.20 | 0.22 | 0.996 | Cl 49% |
| 17 | 1.31 to 1.39 | 1.22 | 0.19 | 0.996 | Cl 47% |
| 18 | 1.34 to 1.42 | 1.21 | 0.24 | 0.996 | Cl 48% |
| 19 | 1.39 to 1.46 | 1.22 | 0.21 | 0.996 | Cl 49% |
| 20 | 1.41 to 1.49 | 1.19 | 0.18 | 0.996 | Cl 48% |
| 21 | 1.44 to 1.51 | 1.15 | 0.20 | 0.995 | Cl 49% |
| 22 | 1.47 to 1.55 | 1.15 | 0.19 | 0.995 | Cl 49% |
| 23 | 1.50 to 1.58 | 1.27 | 0.20 | 0.995 | Cl 50% |
| 24 | 1.54 to 1.60 | 1.23 | 0.22 | 0.995 | Cl 50% |
| 25 | 1.57 to 1.64 | 1.31 | 0.25 | 0.995 | Cl 51% |
| 26 | 1.59 to 1.67 | 1.39 | 0.24 | 0.994 | Cl 52% |
| 27 | 1.63 to 1.70 | 1.32 | 0.30 | 0.994 | Cl 52% |
| 28 | 1.67 to 1.73 | 1.41 | 0.25 | 0.994 | Cl 55% |
| 29 | 1.70 to 1.75 | 1.40 | 0.26 | 0.994 | Cl 54% |
| 30 | 1.73 to 1.79 | 1.44 | 0.23 | 0.993 | Cl 57% |
| 31 | 1.76 to 1.81 | 1.42 | 0.19 | 0.993 | Cl 57% |
| 32 | 1.79 to 1.84 | 1.41 | 0.18 | 0.993 | Cl 58% |
| 33 | 1.82 to 1.87 | 1.54 | 0.20 | 0.993 | Cl 61% |
| 34 | 1.84 to 1.91 | 1.50 | 0.27 | 0.993 | Cl 61% |
| 35 | 1.88 to 1.94 | 1.56 | 0.24 | 0.992 | Cl 62% |
| 36 | 1.91 to 1.98 | 1.62 | 0.28 | 0.992 | Cl 63% |
| 37 | 1.94 to 2.01 | 1.56 | 0.24 | 0.992 | Cl 62% |
| 38 | 1.97 to 2.04 | 1.59 | 0.18 | 0.991 | Cl 63% |
| 39 | 2.01 to 2.07 | 1.58 | 0.20 | 0.991 | Cl 65% |
| 40 | 2.04 to 2.11 | 1.55 | 0.19 | 0.991 | Cl 65% |
| 41 | 2.07 to 2.13 | 1.56 | 0.18 | 0.991 | Cl 63% |
| 42 | 2.09 to 2.16 | 1.73 | 0.17 | 0.990 | Cl 67% |
| 43 | 2.12 to 2.18 | 1.83 | 0.15 | 0.990 | Cl 71% |
| 44 | 2.16 to 2.22 | 1.81 | 0.15 | 0.990 | Cl 71% |
| 45 | 2.19 to 2.25 | 1.75 | 0.17 | 0.990 | Cl 70% |
| 46 | 2.22 to 2.28 | 1.81 | 0.16 | 0.989 | Cl 72% |
| 47 | 2.24 to 2.30 | 1.90 | 0.17 | 0.989 | Cl 72% |
| 48 | 2.27 to 2.33 | 1.77 | 0.13 | 0.989 | Cl 72% |
| 49 | 2.32 to 2.38 | 1.78 | 0.13 | 0.988 | Cl 72% |
| 50 | 2.36 to 2.42 | 1.74 | 0.20 | 0.988 | Cl 72% |
| 51 | 2.40 to 2.47 | 1.85 | 0.16 | 0.987 | Cl 74% |
| 52 | 2.45 to 2.51 | 1.76 | 0.18 | 0.987 | Cl 72% |
| 53 | 2.48 to 2.56 | 1.70 | 0.19 | 0.987 | Cl 74% |
| 54 | 2.54 to 2.60 | 1.68 | 0.21 | 0.986 | Cl 72% |
| 55 | 2.58 to 2.67 | 1.72 | 0.10 | 0.985 | Cl 75% |
| 56 | 2.65 to 2.72 | 1.76 | 0.21 | 0.985 | Cl 81% |
| 57 | 2.75 to 2.81 | 1.09 | 0.14 | 0.984 | Cl 71% |
| 58 | 2.79 to 2.88 | 1.01 | 0.10 | 0.983 | Cl 63% |
| 59 | 2.93 to 2.98 | 1.37 | 0.08 | 0.982 | Cl 70% |
| 60 | 2.96 to 3.04 | 1.26 | 0.22 | 0.981 | Cl 75% |
| 61 | 3.02 to 3.08 | 1.10 | 0.28 | 0.980 | Cl 69% |
| 62 | 3.09 to 3.13 | 1.55 | 0.18 | 0.980 | Cl 78% |
| 63 | 3.17 to 3.23 | 1.11 | 0.12 | 0.978 | Cl 75% |
| 64 | 3.25 to 3.30 | 0.72 | 0.11 | 0.977 | Cl 75% |
| 65 | 3.34 to 3.39 | 1.16 | 0.07 | 0.976 | Cl 74% |
| 66 | 3.45 to 3.50 | 0.83 | 0.05 | 0.975 | Cl 70% |
| 67 | 3.52 to 3.56 | 0.90 | 0.05 | 0.974 | Cl 71% |
| 68 | 3.55 to 3.59 | 0.85 | 0.06 | 0.973 | Cl 79% |
| 69 | 3.61 to 3.65 | 1.11 | 0.06 | 0.972 | Cl 72% |
| 70 | 3.64 to 3.69 | 1.11 | 0.05 | 0.972 | Cl 75% |
| 71 | 3.73 to 3.77 | 1.06 | 0.03 | 0.971 | Cl 74% |
| 72 | 3.76 to 3.84 | 1.06 | 0.02 | 0.970 | Cl 81% |
| 73 | 4.09 to 4.11 | 1.44 | 0.02 | 0.965 | Cl 77% |
| 74 | 4.15 to 4.22 | 1.13 | 0.14 | 0.963 | Cl 82% |
| 75 | 4.21 to 4.29 | 1.17 | 0.17 | 0.962 | Cl 75% |
| 76 | 4.39 to 4.46 | 1.17 | 0.08 | 0.959 | Cl 81% |
| 77 | 4.49 to 4.57 | 1.38 | 0.05 | 0.957 | Cl 80% |
| 78 | 4.60 to 4.68 | 1.10 | 0.04 | 0.955 | Cl 75% |
| 79 | 4.70 to 4.79 | 0.94 | 0.04 | 0.953 | Cl 76% |
| 80 | 4.85 to 4.92 | 0.68 | 0.24 | 0.951 | Cl 80% |
| 81 | 4.90 to 4.96 | 0.45 | 0.16 | 0.950 | Cl 79% |
| 82 | 4.96 to 5.02 | 0.51 | 0.19 | 0.949 | Cl 79% |
| 83 | 5.06 to 5.13 | 0.34 | 0.18 | 0.947 | Cl 76% |
| 84 | 5.11 to 5.18 | 0.87 | 0.21 | 0.945 | Cl 77% |
| 85 | 5.19 to 5.23 | 0.60 | 0.07 | 0.944 | Cl 68% |
| 86 | 5.23 to 5.34 | 1.04 | 0.08 | 0.942 | Cl 79% |
| 87 | 5.33 to 5.37 | 0.60 | 0.14 | 0.941 | Cl 92% |
| 88 | 5.37 to 5.42 | 0.84 | 0.08 | 0.940 | Cl 86% |
| 89 | 5.42 to 5.46 | 0.72 | 0.09 | 0.939 | Cl 87% |
| 90 | 5.46 to 5.51 | 0.90 | 0.05 | 0.938 | Cl 88% |
| 91 | 5.53 to 5.58 | 1.05 | 0.04 | 0.937 | Cl 75% |
| 92 | 5.60 to 5.67 | 1.01 | 0.03 | 0.935 | Cl 84% |
| 93 | 5.66 to 5.74 | 1.04 | 0.03 | 0.934 | Cl 84% |
| 94 | 5.82 to 5.90 | 0.47 | 0.12 | 0.930 | Cl 82% |
| 95 | 5.93 to 6.01 | 0.66 | 0.07 | 0.927 | Cl 86% |
| 96 | 6.00 to 6.06 | 0.62 | 0.06 | 0.926 | Cl 86% |
| 97 | 6.06 to 6.15 | 0.66 | 0.04 | 0.924 | Cl 87% |
| 98 | 6.17 to 6.21 | 0.46 | 0.04 | 0.922 | Cl 88% |
| 99 | 6.22 to 6.27 | 0.53 | 0.03 | 0.921 | Cl 87% |
| 100 | 6.42 to 6.44 | 0.62 | 0.05 | 0.916 | Cl 87% |
| 101 | 6.45 to 6.49 | 0.91 | 0.05 | 0.915 | Cl 84% |
| 102 | 6.49 to 6.57 | 0.91 | 0.02 | 0.914 | Cl 84% |
| 103 | 6.58 to 6.64 | 0.76 | 0.02 | 0.912 | Cl 83% |
| 104 | 6.78 to 6.83 | 0.68 | 0.02 | 0.907 | Cl 86% |
| 105 | 6.85 to 6.89 | 0.81 | 0.02 | 0.905 | Cl 83% |
| 106 | 6.93 to 6.99 | 0.80 | 0.03 | 0.903 | Cl 87% |
| 107 | 7.00 to 7.07 | 0.80 | 0.02 | 0.901 | Cl 87% |
| 108 | 7.18 to 7.30 | 0.70 | 0.03 | 0.896 | Cl 85% |
| 109 | 7.33 to 7.36 | 0.56 | 0.02 | 0.893 | Cl 88% |
| 110 | 7.37 to 7.40 | 0.70 | 0.01 | 0.891 | Cl 85% |
| 111 | 7.40 to 7.48 | 0.65 | 0.03 | 0.890 | Cl 85% |
| 112 | 7.49 to 7.52 | 0.32 | 0.09 | 0.888 | Cl 84% |
| 113 | 7.52 to 7.55 | 0.39 | 0.13 | 0.887 | Cl 85% |
| 114 | 7.57 to 7.61 | 0.29 | 0.06 | 0.886 | Cl 83% |
| 115 | 7.62 to 7.66 | 0.52 | 0.09 | 0.884 | Cl 86% |
| 116 | 7.66 to 7.68 | 0.28 | 0.10 | 0.884 | Cl 84% |
| 117 | 7.71 to 7.74 | 0.51 | 0.03 | 0.882 | Cl 86% |
| 118 | 7.77 to 7.81 | 0.58 | 0.02 | 0.880 | Cl 78% |
| 119 | 7.90 to 7.94 | 0.58 | 0.01 | 0.876 | Cl 79% |
| 120 | 8.03 to 8.06 | 0.19 | 0.02 | 0.873 | Cl 91% |
| 121 | 8.12 to 8.14 | 0.36 | 0.02 | 0.870 | Cl 89% |
| 122 | 8.18 to 8.21 | 0.53 | 0.03 | 0.868 | Cl 78% |
| 123 | 8.26 to 8.29 | 0.54 | 0.01 | 0.866 | Cl 78% |
| 124 | 8.40 to 8.44 | 0.56 | 0.01 | 0.862 | Cl 76% |
| 125 | 8.64 to 8.67 | 0.49 | 0.02 | 0.854 | Cl 66% |
| 126 | 8.68 to 8.76 | 0.56 | 0.02 | 0.852 | Cl 67% |
| 127 | 8.86 to 8.88 | 0.33 | 0.02 | 0.848 | Cl 92% |
| 128 | 8.88 to 8.90 | 0.34 | 0.04 | 0.847 | Cl 90% |
| 129 | 8.91 to 8.95 | 0.29 | 0.03 | 0.846 | Cl 84% |
| 130 | 9.00 to 9.03 | 0.27 | 0.01 | 0.843 | Cl 90% |
| 131 | 9.10 to 9.12 | 0.40 | 0.01 | 0.840 | Cl 91% |
| 132 | 9.14 to 9.17 | 0.26 | 0.01 | 0.839 | Cl 68% |
| 133 | 9.29 to 9.32 | 0.24 | 0.00 | 0.834 | Cl 67% |
| 134 | 9.62 to 9.66 | 0.27 | 0.00 | 0.823 | Cl 59% |
| 135 | 10.21 to 10.25 | 0.21 | 0.00 | 0.804 | Cl 67% |
| 136 | 10.37 to 10.39 | 0.19 | 0.00 | 0.799 | Cl 99% |
| 137 | 10.44 to 10.45 | 0.18 | 0.00 | 0.797 | Cl 99% |
| 138 | 10.51 to 10.52 | 0.22 | 0.00 | 0.794 | Cl 99% |
| 139 | 12.07 to 12.09 | 0.10 | 0.00 | 0.739 | Cl 99% |
| 140 | 12.22 to 12.23 | 0.20 | 0.00 | 0.734 | Cl 100% |
| 141 | 13.53 to 13.59 | 0.05 | 0.01 | 0.685 | Al 63% |
| 142 | 13.90 to 14.01 | 0.10 | 0.01 | 0.671 | Al 64% |
| 143 | 14.04 to 14.06 | 0.01 | 0.02 | 0.667 | Cl 93% |
| 144 | 14.06 to 14.14 | 0.12 | 0.02 | 0.665 | Al 60% |
| 145 | 14.32 to 14.41 | 0.18 | 0.00 | 0.656 | Al 65% |
| 146 | 14.56 to 14.65 | 0.15 | 0.00 | 0.647 | Al 65% |
| 147 | 14.95 to 15.03 | 0.14 | 0.00 | 0.633 | Al 64% |
| 148 | 15.14 to 15.23 | 0.14 | 0.00 | 0.625 | Al 62% |
| 149 | 15.49 to 15.54 | 0.00 | 0.00 | 0.613 | P 58% |
| 150 | 15.92 to 16.01 | 0.06 | 0.00 | 0.597 | P 57% |
| 151 | 16.42 to 16.47 | 0.14 | 0.01 | 0.579 | Al 61% |
| 152 | 16.47 to 16.56 | 0.12 | 0.01 | 0.576 | Al 57% |
| 153 | 16.68 to 16.75 | 0.10 | 0.01 | 0.569 | P 48% |
| 154 | 19.36 to 19.47 | 0.10 | 0.00 | 0.474 | B 87% |
| 155 | 19.54 to 19.62 | 0.10 | 0.00 | 0.468 | B 83% |
| 156 | 19.94 to 19.99 | 0.01 | 0.00 | 0.455 | P 61% |
| 157 | 20.09 to 20.14 | 0.00 | 0.01 | 0.450 | P 59% |
| 158 | 20.32 to 20.38 | 0.04 | 0.01 | 0.442 | P 43% |
| 159 | 20.43 to 20.55 | 0.09 | 0.01 | 0.438 | B 58% |
| 160 | 21.02 to 21.07 | 0.15 | 0.01 | 0.419 | B 85% |
| 161 | 21.28 to 21.34 | 0.20 | 0.00 | 0.411 | B 87% |
| 162 | 23.46 to 23.52 | −0.01 | 0.00 | 0.345 | B 86% |

#### Expansion to first order

Warming at a fixed cell builds up a thermal pressure, positive in compression, whose slope with temperature is Σ c·γᵢ/V over the modes, where c is a mode's heat capacity. Letting the cell yield turns that into α = S·Σ c·γ/V. At 300 K, Cv = 2.6692 k per atom and V = 23.690 Å³ per atom, so Cv/V = 1.5556 MPa/K.

| Direction | γ, weighted by heat capacity | Thermal pressure's slope (MPa/K) | α (10⁻⁶/K) |
| --- | --- | --- | --- |
| xx | 0.972 | 1.512 | 29.87 |
| yy | 1.025 | 1.595 | 35.74 |
| zz | 1.028 | 1.599 | 41.88 |
| yz | 0.018 | 0.028 | −22.33 |
| xz | 0.017 | 0.027 | −9.07 |
| xy | −0.044 | −0.069 | −9.09 |

The first three add up to a volume coefficient of 107.5×10⁻⁶/K, and the shears are engineering strains. The tensor's principal values are 22.0, 35.0, 50.4×10⁻⁶/K. Zero-point motion alone swells the static cell by 0.87% in volume. The heat capacity at constant pressure adds T·V·α·C·α, which is 0.0869 k per atom at 300 K.

| T (K) | γ = αBV/Cv | α along a (10⁻⁶/K) | along b | along c | α volume | Volume over the static one (%) | Cp (J/(K mol of atoms)) |
| --- | --- | --- | --- | --- | --- | --- | --- |
| 30 | 1.630 | 9.88 | 10.72 | 9.08 | 41.96 | 0.918 | 5.344 |
| 40 | 1.557 | 13.41 | 14.31 | 12.91 | 54.73 | 0.966 | 7.305 |
| 50 | 1.492 | 16.17 | 17.10 | 15.96 | 64.29 | 1.026 | 8.971 |
| 75 | 1.353 | 20.96 | 21.97 | 21.31 | 80.01 | 1.208 | 12.349 |
| 100 | 1.255 | 23.92 | 25.05 | 24.61 | 89.29 | 1.421 | 14.901 |
| 125 | 1.187 | 25.83 | 27.06 | 26.72 | 95.14 | 1.652 | 16.839 |
| 150 | 1.137 | 27.09 | 28.39 | 28.12 | 99.00 | 1.895 | 18.338 |
| 200 | 1.071 | 28.58 | 29.98 | 29.79 | 103.56 | 2.403 | 20.479 |
| 250 | 1.030 | 29.39 | 30.83 | 30.71 | 106.02 | 2.927 | 21.910 |
| 300 | 1.003 | 29.86 | 31.34 | 31.25 | 107.49 | 3.461 | 22.915 |
| 350 | 0.985 | 30.17 | 31.67 | 31.61 | 108.42 | 4.001 | 23.655 |
| 400 | 0.972 | 30.37 | 31.89 | 31.84 | 109.06 | 4.545 | 24.222 |
| 450 | 0.963 | 30.52 | 32.04 | 32.01 | 109.50 | 5.091 | 24.673 |
| 500 | 0.956 | 30.62 | 32.16 | 32.14 | 109.83 | 5.640 | 25.045 |

Under 30 K the mesh is too coarse for the few modes that count. By 600 K the strain from warming has passed 1.7% in the mean or 3% in one direction, and a theory of first order gives no value.

#### The quasi-harmonic approximation over volume

At each of these volumes the cell's shape and the atoms were relaxed in the static potential, and the phonons were calculated again. Energies are in meV per atom, the static one being measured from the static minimum.

| Change (%) | Volume (Å³/atom) | Static energy | Static pressure (GPa) | Lowest mode (THz) | Mean (THz) | Phonons' free energy at 0 K | 300 K | 600 K | 900 K | In the fit |
| --- | --- | --- | --- | --- | --- | --- | --- | --- | --- | --- |
| −3.5 | 22.861 | 1.45 | 0.589 | 0.13 | 6.365 | 39.49 | −19.99 | −155.48 | −329.87 | yes |
| −2.0 | 23.216 | 0.45 | 0.316 | 0.12 | 6.315 | 39.18 | −21.12 | −157.68 | −333.14 | yes |
| −1.0 | 23.453 | 0.11 | 0.151 | 0.12 | 6.283 | 38.98 | −21.87 | −159.13 | −335.31 | yes |
| 0.0 | 23.690 | 0.00 | 0.000 | 0.11 | 6.252 | 38.79 | −22.61 | −160.58 | −337.47 | yes |
| 1.0 | 23.927 | 0.10 | −0.139 | 0.10 | 6.223 | 38.60 | −23.34 | −161.99 | −339.57 | yes |
| 2.0 | 24.164 | 0.41 | −0.267 | 0.09 | 6.195 | 38.43 | −24.09 | −163.46 | −341.77 | yes |
| 3.5 | 24.519 | 1.19 | −0.432 | 0.09i | 6.156 | 38.19 | −25.21 | −165.63 | −344.99 | no |
| 5.0 | 24.875 | 2.28 | −0.549 | 0.06i | 6.131 | 38.03 | −25.92 | −167.01 | −347.06 | no |
| 7.0 | 25.348 | 4.10 | −0.680 | 0.10i | 6.094 | 37.80 | −27.15 | −169.44 | −350.68 | no |
| 9.5 | 25.941 | 6.86 | −0.806 | 0.08i | 6.058 | 37.58 | −28.22 | −171.53 | −353.81 | no |

Modes that are imaginary or under 0.1 THz are left out of the sums, and take their entropy with them. So the fit uses the longest run of volumes round the static one in which a real lowest mode keeps a third of its frequency, the share that is left out changes by under 0.05%, the cell relaxed, and the results lie on smooth curves.

The static energy is fitted by a third-order Birch–Murnaghan curve, which gives the calculated pressures within 0.01 GPa, and the phonons' free energy by a parabola, which misses it at 300 K by at most 0.011 meV per atom. Their sum F is least at the equilibrium volume. There B = V·∂²F/∂V², α = (∂s/∂V)/B with s the entropy, and Cp = Cv + T·V·B·α².

| T (K) | Volume (Å³/atom) | B (GPa) | α volume (10⁻⁶/K) | The same to first order | Cp (J/(K mol of atoms)) |
| --- | --- | --- | --- | --- | --- |
| 0 | 23.8956 | 14.2 | 0.0 | 0.0 | 0.000 |
| 50 | 23.9373 | 13.9 | 69.6 | 64.3 | 9.063 |
| 75 | 23.9848 | 13.6 | 87.2 | 80.0 | 12.448 |
| 100 | 24.0408 | 13.3 | 98.7 | 89.3 | 15.007 |
| 125 | 24.1027 | 13.0 | 106.9 | 95.1 | 16.952 |

By 150 K the least free energy has left the volumes in the fit, and no value is given.

#### Error bars

The first-order calculation was repeated with a supercell of 216 atoms, a mesh of 6×4×4 and strains of ±1.0%. Its lowest mode is 0.11 THz. At 300 K the two runs give the following.

| Run | α along a (10⁻⁶/K) | along b | along c | α volume | γ = αBV/Cv | Static B (GPa) | Cp (J/(K mol of atoms)) | Entropy (J/(K mol of atoms)) |
| --- | --- | --- | --- | --- | --- | --- | --- | --- |
| Main | 29.86 | 31.34 | 31.25 | 107.49 | 1.00 | 14.52 | 22.92 | 35.47 |
| Repeated | 30.21 | 31.12 | 31.43 | 107.85 | 1.01 | 14.53 | 22.92 | 35.48 |

The route over volume ends at 125 K, so the two theories' difference there is carried to 300 K in proportion to the temperature.

The potential was tested against r²SCAN+rVV10 (with parallel spins, and U = 2.70 eV on Co, from the calculation of U) in a cell of 54 atoms of ordering F1-13, at rest and with every atom moved at random by about 0.06 Å along each axis, one way and then the opposite way. The part of the forces that changes sign is harmonic, and the part that keeps its sign is anharmonic.

| Part | DFT's rms force (eV/Å) | The potential's over DFT's, by least squares | Rms miss |
| --- | --- | --- | --- |
| Harmonic | 0.8806 | 1.03 | 5% |
| Anharmonic | 0.2841 | 1.01 | 3% |

Scaling each set of constants to match DFT gives a further row. The expansion goes as the cubic constants over the square of the harmonic ones, γ as their plain ratio, B as the harmonic ones, and the entropy as −1.5R times their logarithm.

| Value | Source | Arithmetic | Change |
| --- | --- | --- | --- |
| Volume expansion, first order (10⁻⁶/K) | supercell, mesh and strain | 107.85 − 107.49 | 0.36 |
| Volume expansion, first order (10⁻⁶/K) | the two theories | (106.94 − 95.14) × 300/125 | 28.32 |
| Volume expansion, first order (10⁻⁶/K) | the potential against DFT | 107.49 × (1.03²/1.01 − 1) | 5.42 |
| Grüneisen parameter, αBV/Cv | supercell, mesh and strain | 1.01 − 1.00 | 0.01 |
| Grüneisen parameter, αBV/Cv | the two theories | 28.32 × 0.0093, which is BV/Cv in 10⁶ K | 0.26 |
| Grüneisen parameter, αBV/Cv | the potential against DFT | 1.00 × (1.03/1.01 − 1) | 0.02 |
| Cp (J/(K mol of atoms)) | supercell, mesh and strain | 22.92 − 22.92 | 0.00 |
| Cp (J/(K mol of atoms)) | the expansion's bar | 2 × 28.84/107.49 × 0.72, which is Cp − Cv | 0.39 |
| Vibrational entropy (J/(K mol of atoms)) | supercell, mesh and strain | 35.48 − 35.47 | 0.01 |
| Vibrational entropy (J/(K mol of atoms)) | the potential against DFT | 1.5R × ln 1.03 | 0.37 |
| Static bulk modulus (GPa) | supercell, mesh and strain | 14.53 − 14.52 | 0.01 |
| Static bulk modulus (GPa) | the potential against DFT | 14.52 × (1/1.03 − 1) | −0.42 |

A value's bar is the root of the sum of the squares of its changes, and at least one in the last place that is printed.

### The polymorph's values

| At 300 K | Value | Error bar | The bar covers | Spread among orderings |
| --- | --- | --- | --- | --- |
| Volume expansion, first order (10⁻⁶/K) | 106.6 | ±10.5 | supercell, mesh and strain; the two theories; the potential against DFT | 0.5 |
| Grüneisen parameter, αBV/Cv | 0.98 | ±0.08 | supercell, mesh and strain; the two theories; the potential against DFT | 0.01 |
| Cp (J/(K mol of atoms)) | 22.90 | ±0.14 | supercell, mesh and strain; the expansion's bar | 0.01 |
| Vibrational entropy (J/(K mol of atoms)) | 35.52 | ±0.37 | supercell, mesh and strain; the potential against DFT | 0.03 |
| Static bulk modulus (GPa) | 14.3 | ±0.4 | supercell, mesh and strain; the potential against DFT | 0.1 |
| Cp (J/(g K)) | 0.580 | ±0.004 | supercell, mesh and strain; the expansion's bar | 0.000 |
| Debye temperature of the hot limit, from the mean square frequency (K) | 507 | not calculated | nothing | 0 |

The linear expansion of ordering F1-2 at 300 K, to first order and in 10⁻⁶/K, is:

| Run | Along a | Along b | Along c | Least principal value | Middle | Greatest |
| --- | --- | --- | --- | --- | --- | --- |
| Main | 26.7 | 31.2 | 33.7 | 22.1 | 29.6 | 54.4 |
| Repeated with other settings | 26.9 | 31.6 | 33.2 | 22.0 | 29.9 | 54.4 |

As a test, six supercells were drawn from the harmonic phonons' own distribution of displacements, with zero-point motion. This is the rms force that the harmonic constants miss in them, as a share of the whole, at the first of 100, 300 and 600 K where it passes 40%. A large share need not shift an element's mean frequency much.

| T (K) | All atoms of ordering F1-2 | B | Al | P | Cl | Co | Cu |
| --- | --- | --- | --- | --- | --- | --- | --- |
| 300 | 46% | 27% | 25% | 25% | 46% | 29% | 75% |

| T (K) | All atoms of ordering F1-1 | B | Al | P | Cl | Co | Cu |
| --- | --- | --- | --- | --- | --- | --- | --- |
| 300 | 42% | 29% | 27% | 28% | 42% | 32% | 69% |

| T (K) | All atoms of ordering F1-13 | B | Al | P | Cl | Co | Cu |
| --- | --- | --- | --- | --- | --- | --- | --- |
| 300 | 39% | 26% | 23% | 28% | 40% | 31% | 63% |
| 600 | 55% | 36% | 34% | 47% | 56% | 41% | 77% |

Each error bar is the weighted mean of the orderings' own. No bar covers anharmonicity beyond the quasi-harmonic level or the functional's error. The test against DFT enters only as overall ratios of the forces in a fixed cell, and strains nothing, so the potential's error can be far over these bars, most of all in the bulk modulus. The potential has no spins, so magnetic order, its heat capacity and its coupling to the lattice are left out. In ordering F1-2 46% of the rms force at 300 K isn't harmonic, so its values at that temperature and above are rough. In ordering F1-1 42% of the rms force at 300 K isn't harmonic, so its values at that temperature and above are rough. In ordering F1-13 55% of the rms force at 600 K isn't harmonic, so its values at that temperature and above are rough. For Cu in ordering F1-13 63% of the rms force isn't harmonic at 300 K, so that element's motion is rough from there. No separate long-range electric term is added to the phonons, so the splitting of longitudinal from transverse optical modes is missing at Γ and rough near it. Values above room temperature assume that the phase survives.

## Inelastic neutron scattering of polymorph F1

The phonons here are calculated in the learned interatomic potential that was used for the structure search.

A neutron that creates a phonon loses that phonon's energy, so the scattering at each momentum transfer Q maps the spectrum. For one mode of angular frequency ω and eigenvector e, the strength is |Σ b·exp(−Q·U·Q/2)·(Q·e)/√m|²·(n + 1)·ħ/(2ω). Σ runs over the primitive cell's N atoms, b is the natural element's coherent scattering length in pymatgen's table, U the atom's mean square displacement, m its mass and n the mode's occupation. The dynamical matrix is taken at Q with the atoms' positions in its phases, so e already holds the phase factor through which the atoms interfere. S(Q, E) is the sum of the strengths in an energy bin, averaged over the directions of Q, and divided by N and by the bin's width. Modes under 0.1 THz are left out.

Polymorph F1 is an ensemble of orderings. This covers ordering F1-2 (P1, 54 atoms), ordering F1-1 (P1, 54 atoms) and ordering F1-13 (P1, 54 atoms), which stand for 47%, 42% and 11% of its weight at 300 K, each for itself and for any uncalculated orderings that are assigned to it.

### Ordering F1-2

The phonons are the learned potential's, from a supercell of 324 atoms. In each of 40 shells of Q, 0.25 1/Å thick, 100 vectors were drawn at random. The table gives S(Q, E) in thousandths of fm² per meV and atom, averaged over ranges of Q in 1/Å. Empty rows are skipped. Below the optical modes the scattering comes from few of the vectors, and is the least sure. Warming fills the low modes, but its thermal factor also weakens every one-phonon line, so the warm spectrum can lie under the cold one at high energies.

| Energy (meV) | 20 K, Q 0 to 2 | 20 K, Q 2 to 4 | 20 K, Q 4 to 6 | 20 K, Q 6 to 8 | 20 K, Q 8 to 10 | 300 K, Q 2 to 10 |
| --- | --- | --- | --- | --- | --- | --- |
| 0.0 to 2.6 | 3.6 | 47.7 | 177.5 | 294.8 | 559.2 | 604.8 |
| 2.6 to 5.1 | 26.5 | 288.0 | 632.3 | 1094.6 | 1511.9 | 1248.2 |
| 5.1 to 7.7 | 23.9 | 281.9 | 616.4 | 1048.2 | 1523.1 | 883.6 |
| 7.7 to 10.2 | 21.1 | 190.6 | 445.1 | 777.7 | 1089.6 | 506.1 |
| 10.2 to 12.8 | 11.1 | 84.7 | 201.8 | 357.1 | 492.0 | 196.7 |
| 12.8 to 15.4 | 7.7 | 57.1 | 140.8 | 245.8 | 340.3 | 117.8 |
| 15.4 to 17.9 | 3.4 | 23.5 | 58.7 | 103.5 | 139.6 | 44.5 |
| 17.9 to 20.5 | 5.1 | 35.5 | 90.0 | 155.6 | 213.6 | 64.8 |
| 20.5 to 23.0 | 6.7 | 41.8 | 106.4 | 187.3 | 261.7 | 65.3 |
| 23.0 to 25.6 | 5.0 | 27.5 | 70.5 | 130.6 | 174.0 | 45.6 |
| 25.6 to 28.2 | 6.0 | 32.8 | 86.1 | 155.7 | 214.5 | 52.9 |
| 28.2 to 30.7 | 2.2 | 10.8 | 30.8 | 52.6 | 72.5 | 18.1 |
| 30.7 to 33.3 | 5.3 | 31.3 | 82.2 | 144.4 | 197.3 | 40.9 |
| 33.3 to 35.8 | 2.6 | 15.0 | 39.0 | 69.8 | 95.0 | 22.2 |
| 35.8 to 38.4 | 3.1 | 18.3 | 47.5 | 84.5 | 112.2 | 24.5 |
| 38.4 to 41.0 | 1.4 | 7.1 | 20.0 | 34.2 | 45.4 | 8.5 |
| 41.0 to 43.5 | 1.6 | 7.4 | 19.2 | 35.3 | 49.9 | 10.6 |
| 48.6 to 51.2 | 1.2 | 4.7 | 12.1 | 20.0 | 29.7 | 5.9 |
| 56.3 to 58.9 | 0.9 | 3.8 | 11.3 | 18.2 | 25.0 | 4.4 |
| 58.9 to 61.4 | 0.5 | 2.2 | 7.3 | 10.9 | 15.0 | 3.2 |
| 61.4 to 64.0 | 0.5 | 2.0 | 6.9 | 10.0 | 14.9 | 2.9 |
| 64.0 to 66.5 | 0.4 | 1.8 | 5.9 | 8.1 | 13.0 | 2.0 |
| 66.5 to 69.1 | 0.4 | 1.5 | 5.1 | 7.0 | 10.4 | 1.7 |
| 76.8 to 79.3 | 0.5 | 2.8 | 7.3 | 11.2 | 18.3 | 3.7 |
| 79.3 to 81.9 | 0.1 | 0.6 | 1.5 | 2.5 | 4.3 | 0.8 |
| 81.9 to 84.5 | 0.5 | 2.6 | 6.9 | 10.7 | 17.9 | 2.8 |
| 84.5 to 87.0 | 0.4 | 2.1 | 5.7 | 8.7 | 14.6 | 2.7 |
| 94.7 to 97.3 | 0.2 | 1.2 | 3.0 | 4.9 | 8.2 | 1.6 |
| 97.3 to 99.8 | 0.2 | 1.2 | 2.9 | 5.0 | 7.7 | 1.4 |

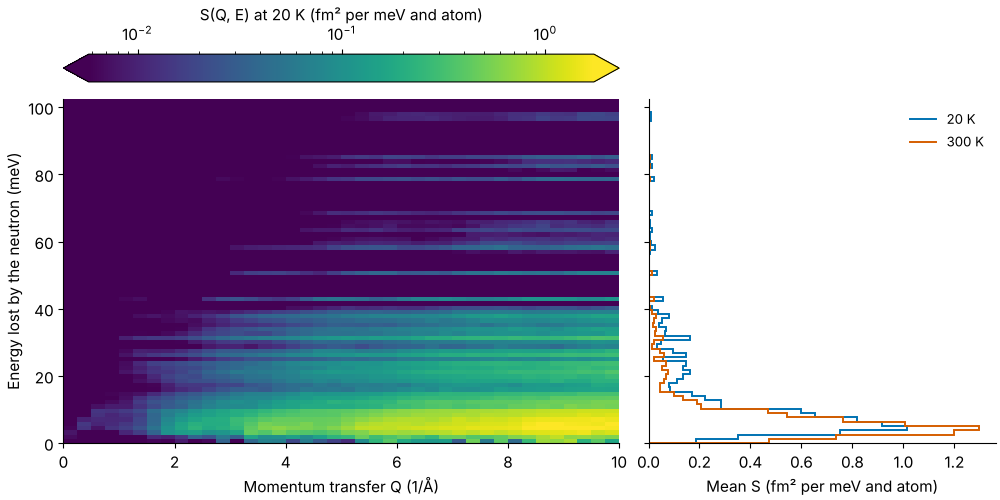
The coherent one-phonon scattering by a powder of ordering F1-2 at 20 K (left, on a logarithmic scale), and its mean over Q from 2 to 10 1/Å at two temperatures (right). The speckle comes from sampling 100 vectors in each shell of Q.

These are the peaks of the mean spectrum at 20 K. A peak is a bin, 1.28 meV wide, that stands over three combined standard errors above the dip between it and any higher one. The search starts after the first bin that lies wholly above 0.1 THz, and at most the ten highest are listed.

| Energy (meV) | THz | S (fm² per meV and atom) | Standard error of S over ten batches of directions |
| --- | --- | --- | --- |
| 4.5 | 1.08 | 1.0141 | ±0.0105 |
| 21.1 | 5.11 | 0.1634 | ±0.0010 |
| 23.7 | 5.72 | 0.1454 | ±0.0014 |
| 26.2 | 6.34 | 0.1484 | ±0.0013 |
| 31.4 | 7.58 | 0.1627 | ±0.0013 |
| 33.9 | 8.20 | 0.0702 | ±0.0005 |
| 37.8 | 9.13 | 0.0786 | ±0.0006 |
| 42.9 | 10.37 | 0.0559 | ±0.0004 |
| 50.6 | 12.22 | 0.0332 | ±0.0004 |
| 58.2 | 14.08 | 0.0245 | ±0.0002 |

### Ordering F1-1

The phonons are the learned potential's, from a supercell of 324 atoms. In each of 40 shells of Q, 0.25 1/Å thick, 100 vectors were drawn at random. The table gives S(Q, E) in thousandths of fm² per meV and atom, averaged over ranges of Q in 1/Å. Empty rows are skipped. Below the optical modes the scattering comes from few of the vectors, and is the least sure. Warming fills the low modes, but its thermal factor also weakens every one-phonon line, so the warm spectrum can lie under the cold one at high energies.

| Energy (meV) | 20 K, Q 0 to 2 | 20 K, Q 2 to 4 | 20 K, Q 4 to 6 | 20 K, Q 6 to 8 | 20 K, Q 8 to 10 | 300 K, Q 2 to 10 |
| --- | --- | --- | --- | --- | --- | --- |
| 0.0 to 2.5 | 3.6 | 45.5 | 159.5 | 305.6 | 577.7 | 607.7 |
| 2.5 to 5.0 | 25.3 | 274.4 | 593.1 | 1030.8 | 1472.3 | 1219.3 |
| 5.0 to 7.5 | 23.8 | 286.3 | 627.9 | 1061.1 | 1522.0 | 920.4 |
| 7.5 to 10.1 | 21.1 | 191.4 | 451.9 | 776.3 | 1091.1 | 521.9 |
| 10.1 to 12.6 | 12.3 | 94.4 | 219.4 | 392.8 | 553.7 | 225.9 |
| 12.6 to 15.1 | 8.4 | 63.9 | 155.6 | 275.3 | 379.7 | 134.8 |
| 15.1 to 17.6 | 4.2 | 29.8 | 76.1 | 135.6 | 185.0 | 60.8 |
| 17.6 to 20.1 | 3.7 | 24.6 | 64.9 | 112.5 | 154.6 | 48.4 |
| 20.1 to 22.6 | 6.1 | 41.2 | 102.7 | 180.7 | 253.8 | 64.3 |
| 22.6 to 25.2 | 6.0 | 33.3 | 87.6 | 161.8 | 216.7 | 57.7 |
| 25.2 to 27.7 | 5.1 | 27.6 | 71.8 | 130.3 | 178.2 | 43.9 |
| 27.7 to 30.2 | 3.4 | 17.4 | 47.7 | 82.0 | 113.6 | 28.9 |
| 30.2 to 32.7 | 5.6 | 32.3 | 86.1 | 151.0 | 206.7 | 44.9 |
| 32.7 to 35.2 | 2.7 | 16.0 | 41.9 | 73.7 | 102.1 | 23.9 |
| 35.2 to 37.7 | 3.3 | 18.9 | 49.1 | 89.0 | 115.6 | 27.2 |
| 37.7 to 40.3 | 1.4 | 7.5 | 20.4 | 35.0 | 47.0 | 9.2 |
| 40.3 to 42.8 | 0.9 | 4.3 | 11.5 | 20.4 | 27.6 | 5.7 |
| 42.8 to 45.3 | 1.1 | 5.0 | 12.9 | 24.1 | 34.1 | 7.1 |
| 47.8 to 50.3 | 0.2 | 0.6 | 1.5 | 2.4 | 3.2 | 0.7 |
| 50.3 to 52.8 | 1.1 | 4.2 | 10.7 | 18.1 | 27.1 | 5.7 |
| 55.4 to 57.9 | 0.4 | 1.6 | 5.8 | 8.4 | 11.3 | 2.4 |
| 57.9 to 60.4 | 1.0 | 4.3 | 12.9 | 21.1 | 28.6 | 5.3 |
| 60.4 to 62.9 | 0.2 | 0.8 | 2.8 | 3.8 | 5.7 | 1.1 |
| 62.9 to 65.4 | 0.4 | 1.7 | 5.4 | 7.5 | 12.0 | 1.9 |
| 65.4 to 67.9 | 0.4 | 1.6 | 5.5 | 7.5 | 11.3 | 1.9 |
| 67.9 to 70.5 | 0.4 | 1.5 | 5.1 | 7.1 | 10.8 | 1.8 |
| 78.0 to 80.5 | 0.2 | 1.5 | 3.8 | 6.4 | 10.0 | 2.1 |
| 80.5 to 83.0 | 0.2 | 0.8 | 2.3 | 3.4 | 6.1 | 0.8 |
| 83.0 to 85.6 | 0.8 | 4.4 | 11.8 | 18.1 | 31.1 | 5.7 |
| 85.6 to 88.1 | 0.2 | 1.4 | 3.5 | 5.5 | 8.6 | 1.9 |
| 88.1 to 90.6 | 0.2 | 1.3 | 3.3 | 5.4 | 9.2 | 1.9 |
| 95.6 to 98.1 | 0.2 | 1.3 | 3.1 | 5.0 | 8.4 | 1.6 |

These are the peaks of the mean spectrum at 20 K. A peak is a bin, 1.26 meV wide, that stands over three combined standard errors above the dip between it and any higher one. The search starts after the first bin that lies wholly above 0.1 THz, and at most the ten highest are listed.

| Energy (meV) | THz | S (fm² per meV and atom) | Standard error of S over ten batches of directions |
| --- | --- | --- | --- |
| 4.4 | 1.06 | 0.9812 | ±0.0174 |
| 18.2 | 4.41 | 0.1033 | ±0.0013 |
| 23.3 | 5.63 | 0.1623 | ±0.0016 |
| 25.8 | 6.24 | 0.1268 | ±0.0016 |
| 28.3 | 6.85 | 0.0808 | ±0.0006 |
| 30.8 | 7.45 | 0.1473 | ±0.0013 |
| 37.1 | 8.98 | 0.1079 | ±0.0008 |
| 43.4 | 10.50 | 0.0380 | ±0.0003 |
| 51.0 | 12.32 | 0.0300 | ±0.0006 |
| 58.5 | 14.15 | 0.0256 | ±0.0003 |

### Ordering F1-13

The phonons are the learned potential's, from a supercell of 324 atoms. In each of 40 shells of Q, 0.25 1/Å thick, 100 vectors were drawn at random. The table gives S(Q, E) in thousandths of fm² per meV and atom, averaged over ranges of Q in 1/Å. Empty rows are skipped. Below the optical modes the scattering comes from few of the vectors, and is the least sure. Warming fills the low modes, but its thermal factor also weakens every one-phonon line, so the warm spectrum can lie under the cold one at high energies.

| Energy (meV) | 20 K, Q 0 to 2 | 20 K, Q 2 to 4 | 20 K, Q 4 to 6 | 20 K, Q 6 to 8 | 20 K, Q 8 to 10 | 300 K, Q 2 to 10 |
| --- | --- | --- | --- | --- | --- | --- |
| 0.0 to 2.5 | 3.8 | 44.2 | 174.3 | 255.1 | 509.3 | 560.8 |
| 2.5 to 5.1 | 25.7 | 274.5 | 605.6 | 1050.6 | 1493.3 | 1235.2 |
| 5.1 to 7.6 | 23.2 | 285.0 | 622.0 | 1066.5 | 1555.9 | 914.4 |
| 7.6 to 10.1 | 21.9 | 201.6 | 471.9 | 811.4 | 1151.7 | 536.2 |
| 10.1 to 12.6 | 11.3 | 82.9 | 195.6 | 344.8 | 482.1 | 193.9 |
| 12.6 to 15.2 | 8.3 | 63.5 | 152.3 | 269.8 | 369.5 | 126.2 |
| 15.2 to 17.7 | 4.6 | 31.1 | 78.6 | 140.0 | 189.7 | 60.9 |
| 17.7 to 20.2 | 3.8 | 24.9 | 63.9 | 114.8 | 155.7 | 47.2 |
| 20.2 to 22.8 | 7.2 | 45.7 | 116.5 | 208.4 | 286.4 | 73.8 |
| 22.8 to 25.3 | 4.8 | 27.9 | 73.1 | 127.8 | 172.6 | 46.6 |
| 25.3 to 27.8 | 4.5 | 24.7 | 64.7 | 112.9 | 159.2 | 37.1 |
| 27.8 to 30.4 | 3.7 | 19.0 | 51.3 | 90.5 | 126.3 | 29.8 |
| 30.4 to 32.9 | 5.7 | 32.8 | 88.0 | 157.2 | 209.3 | 46.2 |
| 32.9 to 35.4 | 2.6 | 14.3 | 38.5 | 69.9 | 91.7 | 21.7 |
| 35.4 to 37.9 | 3.6 | 21.1 | 55.5 | 98.0 | 129.7 | 29.3 |
| 37.9 to 40.5 | 0.7 | 4.1 | 10.1 | 18.1 | 23.2 | 4.2 |
| 40.5 to 43.0 | 0.8 | 4.2 | 11.2 | 19.9 | 27.8 | 5.4 |
| 43.0 to 45.5 | 1.1 | 5.0 | 12.9 | 23.8 | 32.5 | 7.0 |
| 48.1 to 50.6 | 1.2 | 4.8 | 12.1 | 20.1 | 30.1 | 6.0 |
| 55.6 to 58.2 | 0.9 | 3.6 | 10.7 | 17.2 | 23.0 | 4.2 |
| 58.2 to 60.7 | 0.6 | 2.4 | 8.3 | 12.4 | 17.2 | 3.6 |
| 60.7 to 63.2 | 0.4 | 1.5 | 4.8 | 7.3 | 10.6 | 2.0 |
| 63.2 to 65.8 | 0.2 | 1.0 | 3.1 | 4.0 | 7.1 | 1.0 |
| 65.8 to 68.3 | 0.5 | 1.9 | 6.5 | 8.8 | 13.1 | 2.3 |
| 68.3 to 70.8 | 0.3 | 1.2 | 3.7 | 5.4 | 8.6 | 1.3 |
| 78.4 to 80.9 | 0.3 | 1.9 | 4.8 | 8.1 | 13.4 | 2.5 |
| 80.9 to 83.5 | 0.5 | 2.6 | 7.3 | 10.2 | 17.8 | 2.8 |
| 83.5 to 86.0 | 0.4 | 2.1 | 5.8 | 9.3 | 15.2 | 2.8 |
| 86.0 to 88.5 | 0.4 | 2.7 | 6.9 | 10.8 | 18.1 | 3.8 |
| 96.1 to 98.6 | 0.2 | 1.2 | 2.9 | 5.0 | 8.0 | 1.4 |

These are the peaks of the mean spectrum at 20 K. A peak is a bin, 1.26 meV wide, that stands over three combined standard errors above the dip between it and any higher one. The search starts after the first bin that lies wholly above 0.1 THz, and at most the ten highest are listed.

| Energy (meV) | THz | S (fm² per meV and atom) | Standard error of S over ten batches of directions |
| --- | --- | --- | --- |
| 4.4 | 1.07 | 1.0013 | ±0.0137 |
| 14.5 | 3.52 | 0.2421 | ±0.0017 |
| 17.1 | 4.13 | 0.1216 | ±0.0008 |
| 22.1 | 5.35 | 0.1834 | ±0.0014 |
| 24.7 | 5.96 | 0.1052 | ±0.0009 |
| 27.2 | 6.57 | 0.0978 | ±0.0016 |
| 31.0 | 7.49 | 0.1465 | ±0.0012 |
| 37.3 | 9.02 | 0.1129 | ±0.0011 |
| 43.6 | 10.55 | 0.0371 | ±0.0005 |
| 50.0 | 12.08 | 0.0336 | ±0.0004 |

### Limits

As a test, six supercells were drawn from the harmonic phonons' own distribution of displacements, with zero-point motion. This is the rms force that the harmonic constants miss in them, as a share of the whole, at the first of 100, 300 and 600 K where it passes 40%. A large share need not shift an element's mean frequency much.

| T (K) | All atoms of ordering F1-2 | B | Al | P | Cl | Co | Cu |
| --- | --- | --- | --- | --- | --- | --- | --- |
| 300 | 46% | 27% | 25% | 25% | 46% | 29% | 75% |

| T (K) | All atoms of ordering F1-1 | B | Al | P | Cl | Co | Cu |
| --- | --- | --- | --- | --- | --- | --- | --- |
| 300 | 42% | 29% | 27% | 28% | 42% | 32% | 69% |

| T (K) | All atoms of ordering F1-13 | B | Al | P | Cl | Co | Cu |
| --- | --- | --- | --- | --- | --- | --- | --- |
| 300 | 39% | 26% | 23% | 28% | 40% | 31% | 63% |
| 600 | 55% | 36% | 34% | 47% | 56% | 41% | 77% |

The bars cover the sampling alone. Incoherent scattering, absorption, scattering by several phonons and the modes' widths are left out, as is which Q and E an instrument can reach. In ordering F1-2 46% of the rms force at 300 K isn't harmonic, so its values at that temperature and above are rough. In ordering F1-1 42% of the rms force at 300 K isn't harmonic, so its values at that temperature and above are rough. In ordering F1-13 55% of the rms force at 600 K isn't harmonic, so its values at that temperature and above are rough. For Cu in ordering F1-13 63% of the rms force isn't harmonic at 300 K, so that element's motion is rough from there. No separate long-range electric term is added to the phonons, so the splitting of longitudinal from transverse optical modes is missing at Γ and rough near it. Neutrons are strongly absorbed by natural B, and that absorption is left out. The potential has no spins, and magnetic scattering is left out.

## Powder patterns and thermal motion of polymorph F1

DFT here is VASP in r²SCAN+rVV10.

The phonons here are calculated in the learned interatomic potential that was used for the structure search.

A powder pattern is how a laboratory would recognise the phase. The lines' places follow from the cell by Bragg's law, λ = 2d sin θ, and their strengths from the structure factor F = Σ f·exp(−2π² g·U·g)·exp(2πi g·r), summed over the atoms. Here g is the reciprocal vector of length 1/d, r an atom's place, U its tensor of mean square displacements, and f its scattering strength. For X-rays f starts at the atomic number and falls with sin θ/λ, and for neutrons it's a fixed length, which doesn't grow with the atomic number. Both come from standard tables for neutral, natural atoms. The wavelength is set to λ = 1.5406 Å (copper Kα₁) throughout.

Polymorph F1 is an ensemble of orderings. Patterns were simulated for ordering F1-2 (P1, 54 atoms), ordering F1-1 (P1, 54 atoms) and ordering F1-13 (P1, 54 atoms), which stand for 47%, 42% and 11% of its weight at 300 K, each for itself and for any uncalculated orderings that are assigned to it. The drawn pattern is their sum with those weights. Each is a periodic ordering, so disorder within a crystal isn't included.

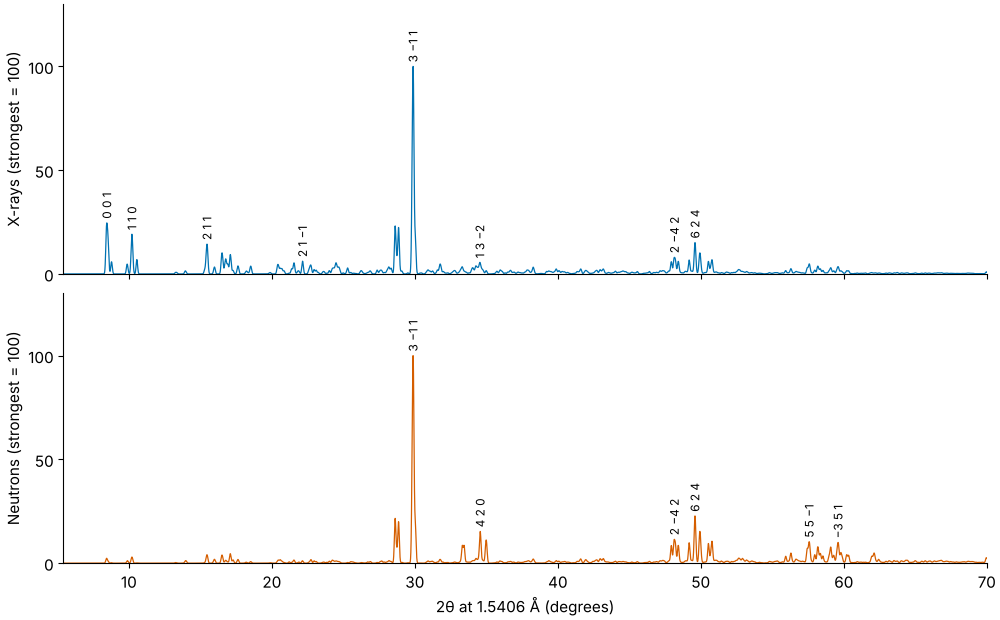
The calculated powder pattern of ordering F1-2, ordering F1-1 and ordering F1-13, added by their weights as separate crystallites, for X-rays (top) and neutrons (bottom). Lines are given a full width of 0.12°, and some strong peaks are labelled, in the conventional cell of ordering F1-2, by the reflection that adds the most at their top.

### Ordering F1-2

DFT's static cell, in P1, has a = 11.433, b = 11.531 and c = 11.637 Å, with α = 69.1°, β = 65.7° and γ = 66.1°. The thermal strain comes from the learned potential's phonons in twelve strained cells. To first order it is the elastic compliance times Σ E·γ/V, where E is a mode's energy with its zero-point part, γ its Grüneisen tensor and V the volume. At 300 K that gives 0.89%, 1.00% and 1.10% along a, b and c. The cell then has a = 11.535, b = 11.646 and c = 11.765 Å, with α = 69.5°, β = 66.1° and γ = 66.1°, which is 3.4% larger in volume. The fractional coordinates are left as DFT's.

#### Thermal motion

An atom of mass m has U = Σ E·e·e*/(m·ω²), averaged over the mesh's wave vectors and summed over the branches, where E is a mode's energy with its zero-point part and e the atom's part of its eigenvector. These come from the learned potential's harmonic phonons, on a mesh of 6×6×6. A finite mesh misses a little of the longest waves' motion. At 300 K the distinct sites have the following, in Å², with B = 8π²U for the mean.

| Element and Wyckoff letter | x | y | z | Least U | Middle | Greatest | Mean U | B |
| --- | --- | --- | --- | --- | --- | --- | --- | --- |
| B a | 0.3333 | 0.3402 | 0.3051 | 0.0211 | 0.0247 | 0.0258 | 0.0238 | 1.88 |
| B a | 0.5525 | 0.8929 | 0.2056 | 0.0224 | 0.0249 | 0.0308 | 0.0260 | 2.06 |
| Al a | 0.6505 | 0.6946 | 0.6484 | 0.0213 | 0.0229 | 0.0252 | 0.0231 | 1.83 |
| Al a | 0.1136 | 0.7881 | 0.4384 | 0.0235 | 0.0243 | 0.0285 | 0.0254 | 2.01 |
| Al a | 0.7688 | 0.4463 | 0.0969 | 0.0199 | 0.0254 | 0.0298 | 0.0250 | 1.98 |
| P a | 0.0213 | 0.0180 | 0.0310 | 0.0228 | 0.0268 | 0.0425 | 0.0307 | 2.42 |
| P a | 0.2155 | 0.5722 | 0.8817 | 0.0244 | 0.0300 | 0.0388 | 0.0311 | 2.45 |
| Cl a | 0.8669 | 0.9992 | 0.1968 | 0.0341 | 0.0410 | 0.0503 | 0.0418 | 3.30 |
| Cl a | 0.7936 | 0.1552 | 0.4453 | 0.0210 | 0.0263 | 0.0322 | 0.0265 | 2.09 |
| Cl a | 0.6784 | 0.8729 | 0.5155 | 0.0241 | 0.0294 | 0.0417 | 0.0317 | 2.50 |
| Cl a | 0.4941 | 0.2164 | 0.3297 | 0.0223 | 0.0252 | 0.0478 | 0.0318 | 2.51 |
| Cl a | 0.9715 | 0.8235 | 0.6252 | 0.0274 | 0.0310 | 0.0424 | 0.0336 | 2.65 |
| Cl a | 0.9532 | 0.9937 | 0.9062 | 0.0263 | 0.0541 | 0.0810 | 0.0538 | 4.25 |
| Cl a | 0.8005 | 0.6263 | 0.9674 | 0.0268 | 0.0316 | 0.0430 | 0.0338 | 2.67 |
| Cl a | 0.6351 | 0.9866 | 0.7983 | 0.0241 | 0.0289 | 0.0342 | 0.0291 | 2.30 |
| Cl a | 0.0908 | 0.5880 | 0.0548 | 0.0313 | 0.0434 | 0.0771 | 0.0506 | 3.99 |
| Cl a | 0.0273 | 0.7110 | 0.3574 | 0.0221 | 0.0301 | 0.0478 | 0.0333 | 2.63 |
| Cl a | 0.9042 | 0.4326 | 0.3937 | 0.0243 | 0.0269 | 0.0363 | 0.0292 | 2.31 |
| Cl a | 0.7205 | 0.7718 | 0.2254 | 0.0233 | 0.0314 | 0.0421 | 0.0323 | 2.55 |
| Cl a | 0.2158 | 0.3681 | 0.4738 | 0.0232 | 0.0263 | 0.0328 | 0.0274 | 2.16 |
| Cl a | 0.1446 | 0.5048 | 0.8022 | 0.0250 | 0.0430 | 0.0590 | 0.0423 | 3.34 |
| Cl a | 0.0502 | 0.3013 | 0.7823 | 0.0249 | 0.0287 | 0.0310 | 0.0282 | 2.23 |
| Cl a | 0.8446 | 0.5646 | 0.6667 | 0.0215 | 0.0298 | 0.0362 | 0.0292 | 2.30 |
| Cl a | 0.2959 | 0.1559 | 0.9704 | 0.0269 | 0.0305 | 0.0628 | 0.0401 | 3.17 |
| Cl a | 0.2581 | 0.2692 | 0.2409 | 0.0196 | 0.0320 | 0.0411 | 0.0309 | 2.44 |
| Cl a | 0.1321 | 0.9718 | 0.3052 | 0.0208 | 0.0282 | 0.0371 | 0.0287 | 2.27 |
| Cl a | 0.9591 | 0.3208 | 0.1260 | 0.0220 | 0.0305 | 0.0497 | 0.0341 | 2.69 |
| Cl a | 0.4394 | 0.9165 | 0.3727 | 0.0231 | 0.0263 | 0.0439 | 0.0311 | 2.45 |
| Cl a | 0.3492 | 0.0169 | 0.7000 | 0.0273 | 0.0346 | 0.0754 | 0.0458 | 3.62 |
| Cl a | 0.2333 | 0.7429 | 0.7785 | 0.0321 | 0.0451 | 0.0499 | 0.0423 | 3.34 |
| Cl a | 0.0701 | 0.1029 | 0.5628 | 0.0250 | 0.0263 | 0.0375 | 0.0296 | 2.34 |
| Cl a | 0.5244 | 0.7079 | 0.8443 | 0.0230 | 0.0279 | 0.0403 | 0.0304 | 2.40 |
| Cl a | 0.4750 | 0.8169 | 0.1472 | 0.0231 | 0.0283 | 0.0459 | 0.0324 | 2.56 |
| Cl a | 0.3536 | 0.4938 | 0.1998 | 0.0246 | 0.0356 | 0.0406 | 0.0336 | 2.66 |
| Cl a | 0.1721 | 0.8463 | 0.0507 | 0.0286 | 0.0366 | 0.0610 | 0.0420 | 3.32 |
| Cl a | 0.6254 | 0.4785 | 0.2847 | 0.0201 | 0.0259 | 0.0342 | 0.0267 | 2.11 |
| Cl a | 0.5652 | 0.6086 | 0.5775 | 0.0213 | 0.0312 | 0.0417 | 0.0314 | 2.48 |
| Cl a | 0.4439 | 0.3130 | 0.6390 | 0.0304 | 0.0346 | 0.0479 | 0.0377 | 2.97 |
| Cl a | 0.2939 | 0.6534 | 0.4702 | 0.0238 | 0.0454 | 0.0553 | 0.0415 | 3.28 |
| Cl a | 0.7224 | 0.2738 | 0.7334 | 0.0260 | 0.0313 | 0.0518 | 0.0364 | 2.87 |
| Cl a | 0.6991 | 0.3553 | 0.0166 | 0.0222 | 0.0337 | 0.0789 | 0.0449 | 3.55 |
| Cl a | 0.5820 | 0.0404 | 0.0951 | 0.0276 | 0.0347 | 0.0486 | 0.0370 | 2.92 |
| Cl a | 0.3899 | 0.4525 | 0.8950 | 0.0337 | 0.0460 | 0.0584 | 0.0461 | 3.64 |
| Co a | 0.4293 | 0.1182 | 0.7726 | 0.0239 | 0.0313 | 0.0408 | 0.0320 | 2.53 |
| Co a | 0.8679 | 0.2444 | 0.5387 | 0.0211 | 0.0276 | 0.0328 | 0.0272 | 2.15 |
| Cu a | 0.7682 | 0.9684 | 0.5932 | 0.0376 | 0.0446 | 0.0503 | 0.0442 | 3.49 |
| Cu a | 0.6020 | 0.8007 | 0.9406 | 0.0334 | 0.0432 | 0.0591 | 0.0452 | 3.57 |
| Cu a | 0.7034 | 0.5825 | 0.3702 | 0.0386 | 0.0402 | 0.0514 | 0.0434 | 3.43 |
| Cu a | 0.1856 | 0.1712 | 0.6301 | 0.0326 | 0.0413 | 0.1068 | 0.0602 | 4.75 |
| Cu a | 0.2368 | 0.0685 | 0.3681 | 0.0331 | 0.0347 | 0.0540 | 0.0406 | 3.20 |
| Cu a | 0.0879 | 0.1825 | 0.9762 | 0.0258 | 0.0325 | 0.0396 | 0.0326 | 2.58 |
| Cu a | 0.0055 | 0.5089 | 0.4704 | 0.0305 | 0.0398 | 0.0499 | 0.0401 | 3.16 |
| Cu a | 0.5741 | 0.2625 | 0.4509 | 0.0331 | 0.0404 | 0.1162 | 0.0632 | 4.99 |
| Cu a | 0.8428 | 0.3233 | 0.8013 | 0.0285 | 0.0669 | 0.0929 | 0.0628 | 4.96 |

| T (K) | Mean U of B | Mean U of Al | Mean U of P | Mean U of Cl | Mean U of Co | Mean U of Cu |
| --- | --- | --- | --- | --- | --- | --- |
| 0 | 0.0042 | 0.0034 | 0.0033 | 0.0045 | 0.0032 | 0.0045 |
| 100 | 0.0099 | 0.0091 | 0.0110 | 0.0127 | 0.0104 | 0.0166 |
| 200 | 0.0173 | 0.0167 | 0.0209 | 0.0240 | 0.0199 | 0.0322 |
| 300 | 0.0249 | 0.0245 | 0.0309 | 0.0355 | 0.0296 | 0.0480 |
| 400 | 0.0327 | 0.0324 | 0.0409 | 0.0471 | 0.0393 | 0.0639 |
| 600 | 0.0483 | 0.0484 | 0.0611 | 0.0704 | 0.0589 | 0.0957 |
| 900 | 0.0720 | 0.0723 | 0.0915 | 0.1054 | 0.0882 | 0.1435 |

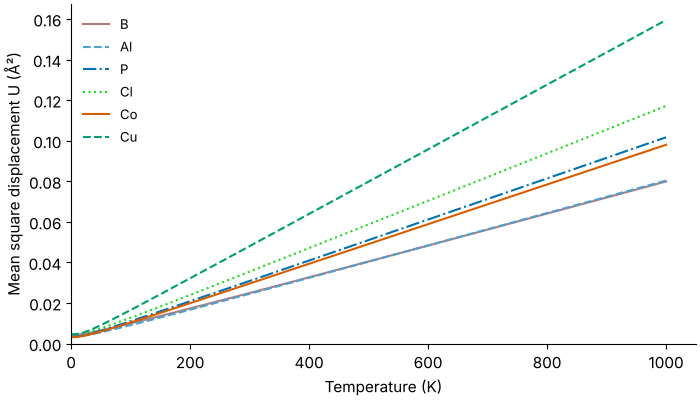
The harmonic mean square displacement along one direction in ordering F1-2, averaged over directions and over each element's atoms. What remains at 0 K is zero-point motion.

#### The strongest X-ray line, worked through

For −1 1 3, d = 2.9858 Å, so 2θ = 29.90° and sin θ/λ = 0.1675 per Å. Each element's sum is over its atoms in the calculated cell of 54, and holds their phases and thermal factors.

| Element | f (electrons) | Sum, real part | Imaginary part |
| --- | --- | --- | --- |
| B | 3.08 | 1.746 | −0.694 |
| Al | 9.71 | 2.820 | −0.314 |
| P | 11.14 | 1.718 | 0.506 |
| Cl | 13.02 | −3.530 | −31.175 |
| Co | 22.25 | 1.868 | −0.003 |
| Cu | 24.72 | 7.328 | −1.659 |

Adding f times each sum gives |F| = 501.6 electrons. The line's strength is |F|² times the number of equivalent reflections, 2, times the Lorentz and polarisation factor (1 + cos²2θ)/(sin²θ·cos θ) = 27.2. Neutrons have the same form without the factor 1 + cos²2θ.

#### Lines

From 2θ = 3.1° to 70°, 275 distinct reflections reach 1% of the strongest for X-rays or for neutrons. These are the 150 strongest. Reflections that overlap are listed apart.

| h k l | d (Å) | 2θ (°) | Equivalents | X-ray F (electrons) | X-ray strength (strongest = 100) | Neutron F (fm) | Neutron strength (strongest = 100) |
| --- | --- | --- | --- | --- | --- | --- | --- |
| 0 0 1 | 10.4877 | 8.42 | 2 | 88.6 | 42.1 | 18.2 | 3.9 |
| 0 1 0 | 10.3797 | 8.51 | 2 | 82.9 | 36.1 | 12.4 | 1.8 |
| 1 0 0 | 10.0356 | 8.80 | 2 | 41.9 | 8.6 | 3.3 | 0.1 |
| 1 1 1 | 8.9551 | 9.87 | 2 | 51.7 | 10.4 | 12.1 | 1.3 |
| 1 0 1 | 8.7083 | 10.15 | 2 | 26.3 | 2.6 | 8.4 | 0.6 |
| 1 1 0 | 8.6696 | 10.19 | 2 | 108.2 | 42.7 | 28.2 | 6.4 |
| 0 1 1 | 8.3678 | 10.56 | 2 | 67.8 | 15.6 | 6.5 | 0.3 |
| 0 1 −1 | 6.6718 | 13.26 | 2 | 34.9 | 2.6 | 15.1 | 1.1 |
| 1 0 −1 | 6.3429 | 13.95 | 2 | 40.4 | 3.2 | 19.9 | 1.7 |
| 1 1 2 | 5.7911 | 15.29 | 2 | 46.8 | 3.5 | 10.3 | 0.4 |
| 1 2 1 | 5.7432 | 15.42 | 2 | 112.2 | 19.9 | 37.3 | 4.9 |
| 2 1 1 | 5.7244 | 15.47 | 2 | 107.2 | 18.0 | 45.8 | 7.4 |
| 1 −1 1 | 5.5498 | 15.96 | 2 | 63.5 | 5.9 | 29.3 | 2.9 |
| 1 0 2 | 5.3739 | 16.48 | 2 | 132.9 | 24.3 | 55.3 | 9.5 |
| 1 2 0 | 5.3267 | 16.63 | 2 | 46.0 | 2.9 | 8.7 | 0.2 |
| −1 1 1 | 5.2740 | 16.80 | 2 | 112.6 | 16.8 | 34.2 | 3.5 |
| 0 0 2 | 5.2438 | 16.89 | 2 | 85.9 | 9.7 | 21.7 | 1.4 |
| 0 2 0 | 5.1898 | 17.07 | 2 | 39.1 | 2.0 | 11.2 | 0.4 |
| 2 1 0 | 5.1858 | 17.08 | 2 | 103.5 | 13.7 | 49.2 | 7.1 |
| 0 1 2 | 5.1664 | 17.15 | 2 | 54.4 | 3.8 | 21.0 | 1.3 |
| 0 2 1 | 5.1275 | 17.28 | 2 | 52.8 | 3.5 | 34.3 | 3.3 |
| 2 0 0 | 5.0178 | 17.66 | 2 | 84.3 | 8.5 | 36.1 | 3.5 |
| 2 1 2 | 4.8777 | 18.17 | 2 | 46.0 | 2.4 | 19.3 | 1.0 |
| 2 2 1 | 4.8532 | 18.27 | 2 | 47.7 | 2.5 | 12.5 | 0.4 |
| 1 2 2 | 4.7906 | 18.51 | 2 | 85.5 | 7.9 | 26.8 | 1.8 |
| 2 0 2 | 4.3542 | 20.38 | 2 | 94.2 | 7.9 | 33.0 | 2.2 |
| 2 2 0 | 4.3348 | 20.47 | 2 | 94.0 | 7.8 | 40.0 | 3.3 |
| 0 1 −2 | 4.3100 | 20.59 | 2 | 58.6 | 3.0 | 31.6 | 2.0 |
| 0 2 −1 | 4.2873 | 20.70 | 2 | 86.8 | 6.5 | 29.3 | 1.7 |
| 0 2 2 | 4.1839 | 21.22 | 2 | 25.4 | 0.5 | 31.9 | 1.9 |
| 1 0 −2 | 4.1535 | 21.38 | 2 | 62.8 | 3.2 | 13.1 | 0.3 |
| 1 −1 2 | 4.1523 | 21.38 | 2 | 53.3 | 2.3 | 18.7 | 0.7 |
| 1 2 −1 | 4.1397 | 21.45 | 2 | 48.7 | 1.9 | 13.1 | 0.3 |
| 1 −2 0 | 4.1215 | 21.54 | 2 | 109.9 | 9.6 | 41.2 | 3.1 |
| 2 0 −1 | 4.0663 | 21.84 | 2 | 56.5 | 2.5 | 4.3 | 0.0 |
| 2 −1 0 | 4.0551 | 21.90 | 2 | 67.4 | 3.5 | 32.6 | 1.9 |
| 2 1 −1 | 4.0149 | 22.12 | 2 | 104.2 | 8.2 | 37.9 | 2.5 |
| 2 −1 1 | 4.0056 | 22.17 | 2 | 83.2 | 5.2 | 12.1 | 0.3 |
| −1 1 2 | 3.9233 | 22.65 | 2 | 95.9 | 6.6 | 21.2 | 0.8 |
| 1 1 3 | 3.9118 | 22.71 | 2 | 103.3 | 7.6 | 40.0 | 2.7 |
| 1 3 1 | 3.8712 | 22.95 | 2 | 100.6 | 7.0 | 49.3 | 4.0 |
| 1 −2 1 | 3.7713 | 23.57 | 2 | 74.6 | 3.7 | 30.6 | 1.5 |
| 2 3 1 | 3.7021 | 24.02 | 2 | 94.0 | 5.6 | 46.6 | 3.2 |
| 3 2 1 | 3.6648 | 24.27 | 2 | 93.0 | 5.3 | 38.1 | 2.1 |
| 2 2 3 | 3.6397 | 24.44 | 2 | 97.6 | 5.8 | 27.2 | 1.1 |
| 1 3 0 | 3.6335 | 24.48 | 2 | 119.5 | 8.7 | 23.3 | 0.8 |
| 3 2 2 | 3.6263 | 24.53 | 2 | 55.8 | 1.9 | 12.3 | 0.2 |
| 2 3 2 | 3.6204 | 24.57 | 2 | 69.8 | 2.9 | 15.2 | 0.3 |
| −2 1 1 | 3.5926 | 24.76 | 2 | 90.0 | 4.8 | 32.5 | 1.5 |
| 3 1 0 | 3.5153 | 25.32 | 2 | 63.4 | 2.3 | 15.8 | 0.3 |
| 3 0 1 | 3.5147 | 25.32 | 2 | 78.6 | 3.5 | 14.7 | 0.3 |
| 2 0 3 | 3.3994 | 26.19 | 2 | 92.1 | 4.5 | 20.3 | 0.5 |
| 0 2 −2 | 3.3359 | 26.70 | 2 | 61.0 | 1.9 | 38.8 | 1.8 |
| 0 2 3 | 3.2547 | 27.38 | 2 | 86.9 | 3.6 | 23.7 | 0.7 |
| 3 2 3 | 3.2306 | 27.59 | 2 | 94.5 | 4.2 | 39.7 | 1.8 |
| 3 3 2 | 3.2183 | 27.70 | 2 | 80.4 | 3.0 | 49.3 | 2.8 |
| 3 3 1 | 3.1773 | 28.06 | 2 | 82.4 | 3.1 | 34.8 | 1.3 |
| 2 0 −2 | 3.1715 | 28.11 | 2 | 71.8 | 2.3 | 14.7 | 0.2 |
| 1 2 −2 | 3.1679 | 28.15 | 2 | 91.1 | 3.8 | 30.0 | 1.0 |
| 1 −2 2 | 3.1633 | 28.19 | 2 | 131.0 | 7.7 | 48.8 | 2.6 |
| 1 3 −1 | 3.1167 | 28.62 | 2 | 449.2 | 88.1 | 282.5 | 85.6 |
| 1 3 3 | 3.1123 | 28.66 | 2 | 82.7 | 3.0 | 35.6 | 1.4 |
| 0 1 −3 | 3.1101 | 28.68 | 2 | 97.9 | 4.2 | 41.8 | 1.9 |
| 0 3 −1 | 3.0875 | 28.89 | 2 | 97.5 | 4.1 | 45.0 | 2.1 |
| 2 1 −2 | 3.0850 | 28.92 | 2 | 76.6 | 2.5 | 26.4 | 0.7 |
| 1 −3 0 | 2.9990 | 29.77 | 2 | 94.3 | 3.6 | 42.0 | 1.8 |
| 3 −1 1 | 2.9875 | 29.88 | 2 | 483.3 | 92.9 | 306.8 | 93.0 |
| −1 1 3 | 2.9858 | 29.90 | 2 | 501.6 | 100.0 | 318.4 | 100.0 |
| 3 3 3 | 2.9850 | 29.91 | 2 | 442.1 | 77.6 | 290.8 | 83.4 |
| 3 −1 0 | 2.9315 | 30.47 | 2 | 69.5 | 1.8 | 4.4 | 0.0 |
| 2 −1 3 | 2.8879 | 30.94 | 2 | 87.3 | 2.8 | 24.1 | 0.5 |
| 4 2 2 | 2.8622 | 31.22 | 2 | 79.6 | 2.3 | 38.9 | 1.4 |
| 1 2 4 | 2.8325 | 31.56 | 2 | 80.9 | 2.3 | 29.7 | 0.8 |
| 1 1 −3 | 2.8295 | 31.60 | 2 | 83.2 | 2.4 | 24.9 | 0.5 |
| 4 1 2 | 2.8168 | 31.74 | 2 | 84.7 | 2.5 | 31.0 | 0.8 |
| 4 2 1 | 2.8137 | 31.78 | 2 | 113.0 | 4.4 | 33.4 | 1.0 |
| 1 4 2 | 2.8086 | 31.84 | 2 | 114.8 | 4.6 | 49.1 | 2.1 |
| 3 2 4 | 2.7341 | 32.73 | 2 | 82.1 | 2.2 | 33.2 | 0.9 |
| 2 3 4 | 2.6968 | 33.19 | 2 | 85.3 | 2.3 | 30.7 | 0.8 |
| 0 1 4 | 2.6882 | 33.30 | 2 | 102.6 | 3.3 | 37.8 | 1.2 |
| 2 0 4 | 2.6870 | 33.32 | 2 | 103.3 | 3.4 | 193.4 | 30.1 |
| −3 1 1 | 2.6835 | 33.36 | 2 | 97.9 | 3.0 | 39.4 | 1.2 |
| 3 1 4 | 2.6725 | 33.50 | 2 | 76.0 | 1.8 | 29.5 | 0.7 |
| 0 3 −2 | 2.6311 | 34.05 | 2 | 95.1 | 2.7 | 45.2 | 1.6 |
| 4 0 1 | 2.6296 | 34.07 | 2 | 89.9 | 2.4 | 29.6 | 0.7 |
| 4 3 1 | 2.6261 | 34.11 | 2 | 104.5 | 3.3 | 47.1 | 1.7 |
| 3 3 4 | 2.6163 | 34.25 | 2 | 133.8 | 5.3 | 57.9 | 2.6 |
| 4 3 3 | 2.6126 | 34.30 | 2 | 107.0 | 3.4 | 60.4 | 2.8 |
| 3 4 3 | 2.6064 | 34.38 | 2 | 83.7 | 2.1 | 21.6 | 0.4 |
| 1 −2 3 | 2.6016 | 34.44 | 2 | 117.7 | 4.1 | 58.0 | 2.6 |
| 1 3 −2 | 2.5965 | 34.52 | 2 | 153.8 | 6.9 | 75.8 | 4.3 |
| 0 4 0 | 2.5949 | 34.54 | 2 | 103.1 | 3.1 | 53.4 | 2.1 |
| 4 2 0 | 2.5929 | 34.56 | 2 | 116.9 | 4.0 | 191.6 | 27.6 |
| 0 4 2 | 2.5638 | 34.97 | 2 | 120.3 | 4.1 | 192.8 | 27.4 |
| 1 −3 2 | 2.4966 | 35.94 | 2 | 85.4 | 1.9 | 46.0 | 1.5 |
| 3 −2 0 | 2.4851 | 36.12 | 2 | 89.1 | 2.1 | 24.5 | 0.4 |
| 1 −1 4 | 2.4722 | 36.31 | 2 | 89.6 | 2.1 | 38.0 | 1.0 |
| 3 4 0 | 2.4471 | 36.70 | 2 | 88.0 | 2.0 | 34.0 | 0.8 |
| −2 3 1 | 2.4457 | 36.72 | 2 | 99.8 | 2.5 | 47.3 | 1.5 |
| 2 −1 4 | 2.3839 | 37.70 | 2 | 92.6 | 2.1 | 53.6 | 1.8 |
| 3 4 4 | 2.3771 | 37.82 | 2 | 125.6 | 3.8 | 59.5 | 2.3 |
| 0 4 3 | 2.3490 | 38.29 | 2 | 138.7 | 4.5 | 54.8 | 1.9 |
| 1 1 5 | 2.2884 | 39.34 | 2 | 112.6 | 2.8 | 60.3 | 2.2 |
| 3 5 2 | 2.2748 | 39.59 | 2 | 93.3 | 1.9 | 43.0 | 1.1 |
| 2 2 −3 | 2.2669 | 39.73 | 2 | 101.7 | 2.2 | 30.9 | 0.6 |
| 5 2 3 | 2.2585 | 39.88 | 2 | 130.9 | 3.6 | 59.7 | 2.1 |
| 1 −4 1 | 2.2267 | 40.48 | 2 | 101.9 | 2.1 | 42.8 | 1.0 |
| 3 4 −1 | 2.1824 | 41.34 | 2 | 97.2 | 1.8 | 59.0 | 1.9 |
| 1 5 0 | 2.1696 | 41.59 | 2 | 97.8 | 1.8 | 70.3 | 2.7 |
| 1 3 5 | 2.1694 | 41.60 | 2 | 104.1 | 2.1 | 51.0 | 1.4 |
| −3 2 2 | 2.1470 | 42.05 | 2 | 115.1 | 2.5 | 44.4 | 1.0 |
| 5 4 2 | 2.1134 | 42.75 | 2 | 113.7 | 2.3 | 50.5 | 1.3 |
| 2 4 5 | 2.0939 | 43.17 | 2 | 129.1 | 3.0 | 71.8 | 2.6 |
| 1 2 −4 | 2.0551 | 44.03 | 2 | 122.6 | 2.6 | 67.0 | 2.2 |
| 5 1 4 | 2.0396 | 44.38 | 2 | 107.6 | 1.9 | 47.6 | 1.1 |
| 0 5 3 | 1.9901 | 45.54 | 2 | 115.0 | 2.1 | 53.0 | 1.3 |
| 0 5 −1 | 1.9552 | 46.41 | 2 | 113.6 | 1.9 | 56.3 | 1.4 |
| −3 2 3 | 1.9184 | 47.35 | 2 | 112.8 | 1.8 | 60.6 | 1.6 |
| 2 2 −4 | 1.8963 | 47.93 | 2 | 387.8 | 21.1 | 275.4 | 31.9 |
| 2 −4 2 | 1.8856 | 48.22 | 2 | 395.4 | 21.6 | 277.6 | 32.1 |
| 4 6 2 | 1.8511 | 49.18 | 2 | 375.0 | 18.6 | 268.9 | 29.1 |
| 6 2 4 | 1.8368 | 49.59 | 2 | 436.8 | 24.8 | 307.9 | 37.7 |
| 2 4 6 | 1.8256 | 49.92 | 2 | 422.8 | 22.9 | 300.7 | 35.5 |
| 4 1 −3 | 1.8000 | 50.67 | 2 | 115.4 | 1.6 | 69.5 | 1.9 |
| −4 2 2 | 1.7963 | 50.79 | 2 | 439.9 | 23.8 | 319.5 | 39.0 |
| 4 6 1 | 1.7890 | 51.01 | 2 | 119.9 | 1.7 | 84.3 | 2.7 |
| 2 −4 3 | 1.7371 | 52.65 | 2 | 133.0 | 2.0 | 95.2 | 3.3 |
| 5 −1 4 | 1.7350 | 52.71 | 2 | 127.8 | 1.8 | 66.1 | 1.6 |
| 1 2 −5 | 1.7339 | 52.75 | 2 | 126.3 | 1.8 | 67.5 | 1.6 |
| 6 5 2 | 1.7207 | 53.19 | 2 | 139.5 | 2.2 | 88.2 | 2.8 |
| 1 −3 5 | 1.6425 | 55.94 | 2 | 245.1 | 5.9 | 198.2 | 12.8 |
| 3 7 4 | 1.6201 | 56.78 | 2 | 139.3 | 1.9 | 90.1 | 2.6 |
| 5 −1 5 | 1.6035 | 57.42 | 2 | 247.7 | 5.7 | 210.7 | 13.9 |
| 1 1 7 | 1.6027 | 57.45 | 2 | 234.9 | 5.1 | 201.5 | 12.7 |
| 5 5 −1 | 1.5985 | 57.62 | 2 | 270.3 | 6.7 | 220.4 | 15.2 |
| 1 7 1 | 1.5851 | 58.15 | 2 | 254.0 | 5.8 | 202.2 | 12.6 |
| 5 3 7 | 1.5841 | 58.19 | 2 | 280.4 | 7.1 | 227.6 | 15.9 |
| 5 1 −3 | 1.5625 | 59.07 | 2 | 218.6 | 4.2 | 196.0 | 11.5 |
| 7 5 3 | 1.5622 | 59.09 | 2 | 198.6 | 3.4 | 188.8 | 10.7 |
| 2 6 −2 | 1.5583 | 59.25 | 2 | 59.1 | 0.3 | 111.9 | 3.7 |
| −3 5 1 | 1.5502 | 59.59 | 2 | 239.2 | 4.9 | 213.1 | 13.4 |
| 3 7 5 | 1.5491 | 59.64 | 2 | 202.0 | 3.5 | 189.1 | 10.6 |
| 7 1 1 | 1.5456 | 59.79 | 2 | 239.1 | 4.9 | 219.7 | 14.2 |
| −1 5 5 | 1.5327 | 60.34 | 2 | 216.5 | 3.9 | 201.9 | 11.8 |
| 6 −2 2 | 1.4937 | 62.09 | 2 | 54.3 | 0.2 | 142.1 | 5.6 |
| −2 2 6 | 1.4929 | 62.13 | 2 | 55.4 | 0.2 | 144.2 | 5.8 |
| 6 6 6 | 1.4925 | 62.14 | 2 | 66.4 | 0.3 | 143.1 | 5.7 |
| 4 3 −4 | 1.4753 | 62.95 | 2 | 130.0 | 1.3 | 94.9 | 2.5 |
| 2 −6 1 | 1.4638 | 63.50 | 2 | 87.7 | 0.6 | 81.9 | 1.8 |
| 4 0 8 | 1.3435 | 69.97 | 2 | 240.9 | 3.5 | 197.9 | 9.2 |

### Ordering F1-1

DFT's static cell, in P1, has a = 11.417, b = 11.465 and c = 11.621 Å, with α = 68.9°, β = 66.0° and γ = 66.3°. The thermal strain comes from the learned potential's phonons in twelve strained cells. To first order it is the elastic compliance times Σ E·γ/V, where E is a mode's energy with its zero-point part, γ its Grüneisen tensor and V the volume. At 300 K that gives 1.00%, 0.93% and 1.03% along a, b and c. The cell then has a = 11.532, b = 11.571 and c = 11.740 Å, with α = 69.3°, β = 66.3° and γ = 66.4°, which is 3.5% larger in volume. The fractional coordinates are left as DFT's.

#### Thermal motion

An atom of mass m has U = Σ E·e·e*/(m·ω²), averaged over the mesh's wave vectors and summed over the branches, where E is a mode's energy with its zero-point part and e the atom's part of its eigenvector. These come from the learned potential's harmonic phonons, on a mesh of 6×6×6. A finite mesh misses a little of the longest waves' motion. At 300 K the distinct sites have the following, in Å², with B = 8π²U for the mean.

| Element and Wyckoff letter | x | y | z | Least U | Middle | Greatest | Mean U | B |
| --- | --- | --- | --- | --- | --- | --- | --- | --- |
| B a | 0.3305 | 0.3432 | 0.3083 | 0.0215 | 0.0226 | 0.0265 | 0.0235 | 1.86 |
| B a | 0.6598 | 0.6854 | 0.6439 | 0.0202 | 0.0229 | 0.0239 | 0.0223 | 1.76 |
| Al a | 0.1159 | 0.7869 | 0.4394 | 0.0221 | 0.0249 | 0.0284 | 0.0252 | 1.99 |
| Al a | 0.5531 | 0.8974 | 0.1974 | 0.0222 | 0.0262 | 0.0282 | 0.0255 | 2.02 |
| Al a | 0.7689 | 0.4475 | 0.0982 | 0.0186 | 0.0246 | 0.0297 | 0.0243 | 1.92 |
| P a | 0.0204 | 0.0190 | 0.0280 | 0.0227 | 0.0268 | 0.0395 | 0.0297 | 2.34 |
| P a | 0.2192 | 0.5722 | 0.8807 | 0.0232 | 0.0282 | 0.0384 | 0.0299 | 2.36 |
| Cl a | 0.8686 | 0.0025 | 0.1968 | 0.0319 | 0.0376 | 0.0478 | 0.0391 | 3.09 |
| Cl a | 0.7915 | 0.1454 | 0.4502 | 0.0206 | 0.0262 | 0.0295 | 0.0255 | 2.01 |
| Cl a | 0.6804 | 0.8425 | 0.5302 | 0.0226 | 0.0266 | 0.0400 | 0.0297 | 2.35 |
| Cl a | 0.4905 | 0.2185 | 0.3343 | 0.0233 | 0.0255 | 0.0459 | 0.0316 | 2.49 |
| Cl a | 0.9731 | 0.8177 | 0.6267 | 0.0258 | 0.0309 | 0.0420 | 0.0329 | 2.60 |
| Cl a | 0.9503 | 0.9877 | 0.9090 | 0.0251 | 0.0580 | 0.0685 | 0.0505 | 3.99 |
| Cl a | 0.8034 | 0.6258 | 0.9620 | 0.0270 | 0.0301 | 0.0416 | 0.0329 | 2.60 |
| Cl a | 0.6352 | 0.9869 | 0.7946 | 0.0239 | 0.0286 | 0.0308 | 0.0278 | 2.19 |
| Cl a | 0.0941 | 0.5906 | 0.0527 | 0.0297 | 0.0428 | 0.0779 | 0.0501 | 3.96 |
| Cl a | 0.0291 | 0.7109 | 0.3571 | 0.0210 | 0.0308 | 0.0476 | 0.0331 | 2.62 |
| Cl a | 0.9107 | 0.4199 | 0.3956 | 0.0236 | 0.0290 | 0.0331 | 0.0286 | 2.26 |
| Cl a | 0.7457 | 0.7596 | 0.2204 | 0.0255 | 0.0315 | 0.0416 | 0.0329 | 2.60 |
| Cl a | 0.2119 | 0.3717 | 0.4757 | 0.0212 | 0.0288 | 0.0315 | 0.0272 | 2.15 |
| Cl a | 0.1465 | 0.5038 | 0.8031 | 0.0244 | 0.0400 | 0.0526 | 0.0390 | 3.08 |
| Cl a | 0.0386 | 0.3116 | 0.7801 | 0.0261 | 0.0285 | 0.0295 | 0.0280 | 2.21 |
| Cl a | 0.8258 | 0.5710 | 0.6641 | 0.0220 | 0.0275 | 0.0324 | 0.0273 | 2.16 |
| Cl a | 0.2925 | 0.1593 | 0.9680 | 0.0261 | 0.0317 | 0.0551 | 0.0376 | 2.97 |
| Cl a | 0.2559 | 0.2715 | 0.2433 | 0.0198 | 0.0330 | 0.0372 | 0.0300 | 2.37 |
| Cl a | 0.1325 | 0.9731 | 0.3071 | 0.0204 | 0.0275 | 0.0369 | 0.0283 | 2.23 |
| Cl a | 0.9593 | 0.3205 | 0.1250 | 0.0225 | 0.0306 | 0.0503 | 0.0344 | 2.72 |
| Cl a | 0.4267 | 0.9194 | 0.3913 | 0.0238 | 0.0293 | 0.0403 | 0.0311 | 2.46 |
| Cl a | 0.3502 | 0.0212 | 0.6970 | 0.0289 | 0.0329 | 0.0755 | 0.0458 | 3.61 |
| Cl a | 0.2396 | 0.7427 | 0.7743 | 0.0300 | 0.0456 | 0.0518 | 0.0425 | 3.35 |
| Cl a | 0.0660 | 0.0984 | 0.5744 | 0.0254 | 0.0275 | 0.0351 | 0.0294 | 2.32 |
| Cl a | 0.5440 | 0.7046 | 0.8097 | 0.0213 | 0.0258 | 0.0421 | 0.0297 | 2.35 |
| Cl a | 0.4676 | 0.8081 | 0.1271 | 0.0236 | 0.0277 | 0.0463 | 0.0326 | 2.57 |
| Cl a | 0.3526 | 0.4973 | 0.2022 | 0.0232 | 0.0363 | 0.0411 | 0.0335 | 2.65 |
| Cl a | 0.1724 | 0.8487 | 0.0505 | 0.0298 | 0.0352 | 0.0551 | 0.0400 | 3.16 |
| Cl a | 0.6295 | 0.4803 | 0.2868 | 0.0189 | 0.0241 | 0.0346 | 0.0259 | 2.04 |
| Cl a | 0.5838 | 0.6124 | 0.5818 | 0.0191 | 0.0290 | 0.0407 | 0.0296 | 2.34 |
| Cl a | 0.4443 | 0.3191 | 0.6380 | 0.0291 | 0.0333 | 0.0467 | 0.0364 | 2.87 |
| Cl a | 0.2975 | 0.6534 | 0.4700 | 0.0249 | 0.0422 | 0.0541 | 0.0404 | 3.19 |
| Cl a | 0.7188 | 0.2711 | 0.7363 | 0.0251 | 0.0296 | 0.0489 | 0.0345 | 2.73 |
| Cl a | 0.6921 | 0.3581 | 0.0221 | 0.0219 | 0.0308 | 0.0805 | 0.0444 | 3.51 |
| Cl a | 0.5852 | 0.0738 | 0.0715 | 0.0283 | 0.0360 | 0.0501 | 0.0381 | 3.01 |
| Cl a | 0.3924 | 0.4515 | 0.8964 | 0.0316 | 0.0458 | 0.0582 | 0.0452 | 3.57 |
| Co a | 0.4295 | 0.1223 | 0.7710 | 0.0237 | 0.0319 | 0.0378 | 0.0312 | 2.46 |
| Co a | 0.8652 | 0.2355 | 0.5451 | 0.0207 | 0.0287 | 0.0304 | 0.0266 | 2.10 |
| Cu a | 0.7663 | 0.9520 | 0.5936 | 0.0360 | 0.0388 | 0.0478 | 0.0409 | 3.23 |
| Cu a | 0.6087 | 0.7912 | 0.9207 | 0.0352 | 0.0396 | 0.0555 | 0.0434 | 3.43 |
| Cu a | 0.7121 | 0.5773 | 0.3787 | 0.0392 | 0.0412 | 0.0531 | 0.0445 | 3.51 |
| Cu a | 0.1827 | 0.1767 | 0.6339 | 0.0352 | 0.0420 | 0.0987 | 0.0586 | 4.63 |
| Cu a | 0.2257 | 0.0757 | 0.3778 | 0.0343 | 0.0373 | 0.0516 | 0.0411 | 3.24 |
| Cu a | 0.0858 | 0.1865 | 0.9693 | 0.0255 | 0.0347 | 0.0405 | 0.0336 | 2.65 |
| Cu a | 0.9954 | 0.5129 | 0.4730 | 0.0276 | 0.0452 | 0.0531 | 0.0420 | 3.31 |
| Cu a | 0.5754 | 0.2620 | 0.4536 | 0.0326 | 0.0400 | 0.1371 | 0.0699 | 5.52 |
| Cu a | 0.8273 | 0.3295 | 0.8118 | 0.0286 | 0.0652 | 0.0902 | 0.0613 | 4.84 |

| T (K) | Mean U of B | Mean U of Al | Mean U of P | Mean U of Cl | Mean U of Co | Mean U of Cu |
| --- | --- | --- | --- | --- | --- | --- |
| 0 | 0.0041 | 0.0034 | 0.0033 | 0.0045 | 0.0031 | 0.0046 |
| 100 | 0.0093 | 0.0093 | 0.0107 | 0.0124 | 0.0102 | 0.0167 |
| 200 | 0.0160 | 0.0170 | 0.0201 | 0.0234 | 0.0194 | 0.0324 |
| 300 | 0.0229 | 0.0250 | 0.0298 | 0.0346 | 0.0289 | 0.0484 |
| 400 | 0.0300 | 0.0331 | 0.0395 | 0.0459 | 0.0384 | 0.0644 |
| 600 | 0.0443 | 0.0493 | 0.0590 | 0.0686 | 0.0574 | 0.0964 |
| 900 | 0.0660 | 0.0738 | 0.0883 | 0.1028 | 0.0860 | 0.1445 |

#### The strongest X-ray line, worked through

For −1 1 3, d = 2.9922 Å, so 2θ = 29.84° and sin θ/λ = 0.1671 per Å. Each element's sum is over its atoms in the calculated cell of 54, and holds their phases and thermal factors.

| Element | f (electrons) | Sum, real part | Imaginary part |
| --- | --- | --- | --- |
| B | 3.08 | 1.796 | −0.615 |
| Al | 9.72 | 2.761 | −0.591 |
| P | 11.15 | 1.746 | 0.435 |
| Cl | 13.03 | −4.147 | −31.283 |
| Co | 22.26 | 1.877 | 0.067 |
| Cu | 24.74 | 7.645 | −1.469 |

Adding f times each sum gives |F| = 500.5 electrons. The line's strength is |F|² times the number of equivalent reflections, 2, times the Lorentz and polarisation factor (1 + cos²2θ)/(sin²θ·cos θ) = 27.4. Neutrons have the same form without the factor 1 + cos²2θ.

#### Lines

From 2θ = 3.1° to 70°, 271 distinct reflections reach 1% of the strongest for X-rays or for neutrons. These are the 150 strongest. Reflections that overlap are listed apart.

| h k l | d (Å) | 2θ (°) | Equivalents | X-ray F (electrons) | X-ray strength (strongest = 100) | Neutron F (fm) | Neutron strength (strongest = 100) |
| --- | --- | --- | --- | --- | --- | --- | --- |
| 0 0 1 | 10.4638 | 8.44 | 2 | 89.3 | 42.6 | 21.2 | 5.3 |
| 0 1 0 | 10.3217 | 8.56 | 2 | 82.8 | 35.7 | 14.2 | 2.3 |
| 1 0 0 | 10.0732 | 8.77 | 2 | 47.3 | 11.1 | 7.1 | 0.6 |
| 1 1 1 | 8.9190 | 9.91 | 2 | 48.9 | 9.2 | 22.1 | 4.2 |
| 1 0 1 | 8.6925 | 10.17 | 2 | 30.6 | 3.4 | 6.4 | 0.3 |
| 1 1 0 | 8.6203 | 10.25 | 2 | 104.7 | 39.6 | 27.3 | 5.9 |
| 0 1 1 | 8.3759 | 10.55 | 2 | 64.1 | 14.0 | 1.6 | 0.0 |
| 0 1 −1 | 6.6248 | 13.35 | 2 | 32.8 | 2.3 | 7.8 | 0.3 |
| 1 0 −1 | 6.3574 | 13.92 | 2 | 30.6 | 1.8 | 17.0 | 1.3 |
| 1 −1 0 | 6.3213 | 14.00 | 2 | 20.5 | 0.8 | 21.5 | 2.0 |
| 1 1 2 | 5.7782 | 15.32 | 2 | 53.0 | 4.5 | 4.2 | 0.1 |
| 2 1 1 | 5.7168 | 15.49 | 2 | 101.3 | 16.0 | 33.7 | 4.0 |
| 1 2 1 | 5.7091 | 15.51 | 2 | 104.4 | 17.0 | 30.1 | 3.2 |
| 1 −1 1 | 5.5325 | 16.01 | 2 | 69.4 | 7.0 | 38.3 | 4.8 |
| 1 0 2 | 5.3544 | 16.54 | 2 | 131.6 | 23.7 | 54.3 | 9.1 |
| −1 1 1 | 5.2965 | 16.73 | 2 | 106.1 | 15.0 | 30.5 | 2.8 |
| 1 2 0 | 5.2828 | 16.77 | 2 | 44.3 | 2.6 | 11.5 | 0.4 |
| 0 0 2 | 5.2319 | 16.93 | 2 | 87.4 | 10.0 | 18.7 | 1.0 |
| 2 0 1 | 5.1955 | 17.05 | 2 | 36.3 | 1.7 | 24.4 | 1.7 |
| 2 1 0 | 5.1821 | 17.10 | 2 | 102.0 | 13.3 | 48.3 | 6.8 |
| 0 1 2 | 5.1717 | 17.13 | 2 | 63.8 | 5.2 | 25.9 | 1.9 |
| 0 2 0 | 5.1609 | 17.17 | 2 | 41.9 | 2.2 | 5.9 | 0.1 |
| 0 2 1 | 5.1200 | 17.31 | 2 | 49.9 | 3.1 | 32.4 | 3.0 |
| 2 0 0 | 5.0366 | 17.59 | 2 | 87.4 | 9.2 | 41.0 | 4.6 |
| 2 1 2 | 4.8665 | 18.21 | 2 | 48.0 | 2.6 | 16.3 | 0.7 |
| 2 2 1 | 4.8267 | 18.37 | 2 | 42.0 | 1.9 | 6.3 | 0.1 |
| 1 2 2 | 4.7785 | 18.55 | 2 | 90.3 | 8.8 | 24.2 | 1.4 |
| 2 2 2 | 4.4595 | 19.89 | 2 | 53.6 | 2.7 | 19.5 | 0.8 |
| 2 0 2 | 4.3463 | 20.42 | 2 | 93.0 | 7.7 | 29.8 | 1.8 |
| 2 2 0 | 4.3101 | 20.59 | 2 | 94.6 | 7.8 | 48.4 | 4.7 |
| 0 1 −2 | 4.2855 | 20.71 | 2 | 57.7 | 2.9 | 27.9 | 1.6 |
| 0 2 −1 | 4.2559 | 20.86 | 2 | 85.5 | 6.2 | 25.9 | 1.3 |
| 1 0 −2 | 4.1560 | 21.36 | 2 | 60.9 | 3.0 | 7.0 | 0.1 |
| 1 −1 2 | 4.1316 | 21.49 | 2 | 51.9 | 2.1 | 23.2 | 1.0 |
| 1 −2 0 | 4.1180 | 21.56 | 2 | 108.4 | 9.3 | 31.2 | 1.8 |
| 1 2 −1 | 4.1082 | 21.61 | 2 | 55.4 | 2.4 | 21.7 | 0.9 |
| 2 0 −1 | 4.0804 | 21.76 | 2 | 49.9 | 1.9 | 5.7 | 0.1 |
| 2 1 −1 | 4.0114 | 22.14 | 2 | 104.7 | 8.2 | 28.7 | 1.4 |
| 2 −1 1 | 4.0075 | 22.16 | 2 | 78.2 | 4.6 | 17.4 | 0.5 |
| −1 1 2 | 3.9364 | 22.57 | 2 | 82.0 | 4.8 | 26.9 | 1.2 |
| 1 1 3 | 3.9044 | 22.76 | 2 | 91.2 | 5.9 | 44.9 | 3.3 |
| 1 3 1 | 3.8472 | 23.10 | 2 | 110.0 | 8.3 | 48.2 | 3.7 |
| 3 1 1 | 3.8254 | 23.23 | 2 | 50.4 | 1.7 | 8.1 | 0.1 |
| 1 −2 1 | 3.7561 | 23.67 | 2 | 74.9 | 3.7 | 32.0 | 1.6 |
| 2 3 1 | 3.6755 | 24.19 | 2 | 94.2 | 5.5 | 46.4 | 3.2 |
| 3 2 1 | 3.6545 | 24.34 | 2 | 91.5 | 5.1 | 33.8 | 1.7 |
| 2 2 3 | 3.6295 | 24.51 | 2 | 97.4 | 5.7 | 33.2 | 1.6 |
| 3 2 2 | 3.6159 | 24.60 | 2 | 74.8 | 3.4 | 21.9 | 0.7 |
| −2 1 1 | 3.6096 | 24.64 | 2 | 90.0 | 4.8 | 33.2 | 1.6 |
| 1 3 0 | 3.6042 | 24.68 | 2 | 99.1 | 5.9 | 22.7 | 0.7 |
| 2 3 2 | 3.6010 | 24.70 | 2 | 68.3 | 2.8 | 21.3 | 0.6 |
| 3 0 1 | 3.5230 | 25.26 | 2 | 64.1 | 2.3 | 4.4 | 0.0 |
| 3 1 0 | 3.5195 | 25.28 | 2 | 67.2 | 2.6 | 14.0 | 0.3 |
| 2 2 −1 | 3.4710 | 25.64 | 2 | 30.8 | 0.5 | 38.7 | 2.0 |
| 2 0 3 | 3.3884 | 26.28 | 2 | 91.2 | 4.4 | 25.2 | 0.8 |
| 0 2 −2 | 3.3124 | 26.89 | 2 | 68.8 | 2.4 | 40.9 | 2.0 |
| 0 2 3 | 3.2590 | 27.34 | 2 | 90.5 | 3.9 | 24.8 | 0.7 |
| 3 2 3 | 3.2215 | 27.67 | 2 | 80.3 | 3.0 | 33.3 | 1.3 |
| 3 3 2 | 3.2020 | 27.84 | 2 | 63.5 | 1.9 | 37.0 | 1.5 |
| 3 3 1 | 3.1593 | 28.22 | 2 | 78.8 | 2.8 | 39.8 | 1.7 |
| 1 2 −2 | 3.1476 | 28.33 | 2 | 90.0 | 3.6 | 25.7 | 0.7 |
| 1 −2 2 | 3.1457 | 28.35 | 2 | 121.1 | 6.5 | 43.6 | 2.1 |
| 1 3 3 | 3.1080 | 28.70 | 2 | 81.1 | 2.8 | 37.9 | 1.5 |
| 0 1 −3 | 3.0952 | 28.82 | 2 | 102.0 | 4.5 | 41.8 | 1.8 |
| 1 3 −1 | 3.0910 | 28.86 | 2 | 466.6 | 93.3 | 289.9 | 88.4 |
| 2 1 −2 | 3.0814 | 28.95 | 2 | 85.9 | 3.1 | 26.3 | 0.7 |
| 0 3 −1 | 3.0656 | 29.11 | 2 | 89.0 | 3.3 | 39.8 | 1.6 |
| 1 0 −3 | 3.0245 | 29.51 | 2 | 67.2 | 1.8 | 16.0 | 0.3 |
| 3 −1 1 | 2.9938 | 29.82 | 2 | 494.1 | 97.5 | 310.6 | 95.4 |
| 1 −3 0 | 2.9923 | 29.84 | 2 | 93.3 | 3.5 | 37.3 | 1.4 |
| −1 1 3 | 2.9922 | 29.84 | 2 | 500.5 | 100.0 | 318.1 | 100.0 |
| −2 2 1 | 2.9852 | 29.91 | 2 | 68.8 | 1.9 | 17.3 | 0.3 |
| 3 3 3 | 2.9730 | 30.03 | 2 | 435.8 | 74.8 | 290.8 | 82.6 |
| 3 −1 0 | 2.9433 | 30.34 | 2 | 67.0 | 1.7 | 11.2 | 0.1 |
| 3 0 3 | 2.8975 | 30.83 | 2 | 72.4 | 2.0 | 23.9 | 0.5 |
| 2 −1 3 | 2.8766 | 31.06 | 2 | 91.2 | 3.0 | 21.9 | 0.4 |
| 3 3 0 | 2.8734 | 31.10 | 2 | 41.3 | 0.6 | 45.2 | 1.9 |
| 4 2 2 | 2.8584 | 31.27 | 2 | 85.0 | 2.6 | 35.3 | 1.1 |
| 1 2 4 | 2.8304 | 31.58 | 2 | 94.8 | 3.2 | 34.3 | 1.0 |
| 4 1 2 | 2.8183 | 31.72 | 2 | 92.4 | 3.0 | 30.8 | 0.8 |
| 4 2 1 | 2.8111 | 31.81 | 2 | 109.7 | 4.2 | 42.1 | 1.6 |
| 1 4 2 | 2.7973 | 31.97 | 2 | 100.7 | 3.5 | 50.6 | 2.2 |
| −1 2 3 | 2.7437 | 32.61 | 2 | 78.1 | 2.0 | 19.8 | 0.3 |
| 3 2 4 | 2.7268 | 32.82 | 2 | 81.1 | 2.1 | 26.4 | 0.6 |
| −3 1 1 | 2.6962 | 33.20 | 2 | 102.3 | 3.3 | 40.1 | 1.3 |
| 2 3 4 | 2.6909 | 33.27 | 2 | 102.1 | 3.3 | 33.5 | 0.9 |
| 0 1 4 | 2.6875 | 33.31 | 2 | 80.8 | 2.1 | 33.9 | 0.9 |
| 2 0 4 | 2.6772 | 33.44 | 2 | 100.0 | 3.1 | 192.7 | 29.6 |
| 3 1 4 | 2.6655 | 33.60 | 2 | 88.4 | 2.4 | 33.0 | 0.9 |
| 4 0 1 | 2.6371 | 33.97 | 2 | 86.4 | 2.3 | 26.9 | 0.6 |
| 4 3 1 | 2.6165 | 34.24 | 2 | 108.5 | 3.5 | 45.4 | 1.6 |
| 0 3 −2 | 2.6117 | 34.31 | 2 | 100.3 | 3.0 | 48.4 | 1.8 |
| 3 3 4 | 2.6081 | 34.36 | 2 | 130.9 | 5.0 | 54.9 | 2.3 |
| 4 3 3 | 2.6037 | 34.42 | 2 | 117.9 | 4.1 | 66.6 | 3.4 |
| 4 2 0 | 2.5910 | 34.59 | 2 | 122.0 | 4.3 | 194.8 | 28.5 |
| 1 −2 3 | 2.5863 | 34.66 | 2 | 126.4 | 4.6 | 61.6 | 2.8 |
| 0 4 0 | 2.5804 | 34.74 | 2 | 83.4 | 2.0 | 47.6 | 1.7 |
| 1 3 −2 | 2.5767 | 34.79 | 2 | 124.9 | 4.5 | 62.6 | 2.9 |
| 0 4 2 | 2.5600 | 35.02 | 2 | 113.1 | 3.6 | 191.0 | 26.7 |
| 3 −1 3 | 2.5106 | 35.73 | 2 | 81.9 | 1.8 | 29.3 | 0.6 |
| 1 2 −3 | 2.4931 | 35.99 | 2 | 80.8 | 1.7 | 21.9 | 0.3 |
| 3 −2 0 | 2.4926 | 36.00 | 2 | 86.1 | 2.0 | 25.4 | 0.5 |
| 1 −1 4 | 2.4603 | 36.49 | 2 | 90.9 | 2.1 | 46.7 | 1.5 |
| −2 3 1 | 2.4511 | 36.63 | 2 | 91.4 | 2.1 | 40.6 | 1.1 |
| 3 4 0 | 2.4292 | 36.98 | 2 | 82.5 | 1.7 | 29.4 | 0.6 |
| 2 −1 4 | 2.3733 | 37.88 | 2 | 103.0 | 2.5 | 49.1 | 1.5 |
| 3 4 4 | 2.3682 | 37.96 | 2 | 123.4 | 3.6 | 61.8 | 2.4 |
| 0 4 3 | 2.3493 | 38.28 | 2 | 144.0 | 4.8 | 62.0 | 2.4 |
| 1 1 5 | 2.2840 | 39.42 | 2 | 106.9 | 2.5 | 55.8 | 1.8 |
| 2 5 1 | 2.2790 | 39.51 | 2 | 91.6 | 1.8 | 26.0 | 0.4 |
| 1 1 −4 | 2.2379 | 40.27 | 2 | 89.5 | 1.7 | 40.2 | 0.9 |
| 2 5 3 | 2.2365 | 40.29 | 2 | 94.6 | 1.9 | 33.2 | 0.6 |
| 1 3 5 | 2.1690 | 41.60 | 2 | 108.9 | 2.3 | 51.1 | 1.4 |
| 3 4 −1 | 2.1671 | 41.64 | 2 | 99.7 | 1.9 | 60.7 | 2.0 |
| 1 5 0 | 2.1537 | 41.91 | 2 | 88.3 | 1.5 | 65.2 | 2.3 |
| 3 0 −3 | 2.1191 | 42.63 | 2 | 77.6 | 1.1 | 57.7 | 1.7 |
| 2 4 5 | 2.0906 | 43.24 | 2 | 93.5 | 1.5 | 57.8 | 1.7 |
| 5 4 1 | 2.0237 | 44.75 | 2 | 103.1 | 1.7 | 45.9 | 1.0 |
| 0 5 3 | 1.9886 | 45.58 | 2 | 114.9 | 2.1 | 53.8 | 1.3 |
| 2 2 −4 | 1.8894 | 48.12 | 2 | 403.6 | 22.6 | 286.5 | 34.2 |
| 2 −4 2 | 1.8781 | 48.43 | 2 | 410.3 | 23.1 | 288.2 | 34.3 |
| 4 6 2 | 1.8378 | 49.56 | 2 | 381.7 | 18.9 | 275.5 | 30.1 |
| 6 2 4 | 1.8355 | 49.63 | 2 | 435.4 | 24.6 | 308.5 | 37.7 |
| 2 4 6 | 1.8236 | 49.97 | 2 | 428.4 | 23.4 | 303.9 | 36.1 |
| −4 2 2 | 1.8048 | 50.53 | 2 | 457.8 | 26.1 | 327.6 | 41.2 |
| 0 5 −2 | 1.7850 | 51.13 | 2 | 106.4 | 1.4 | 70.1 | 1.9 |
| 3 6 0 | 1.7609 | 51.88 | 2 | 96.0 | 1.1 | 71.1 | 1.9 |
| 5 0 5 | 1.7385 | 52.60 | 2 | 105.8 | 1.3 | 68.5 | 1.7 |
| 2 −4 3 | 1.7284 | 52.93 | 2 | 112.7 | 1.4 | 76.3 | 2.1 |
| 1 −3 5 | 1.6325 | 56.31 | 2 | 249.2 | 6.0 | 210.1 | 14.2 |
| 3 7 4 | 1.6121 | 57.09 | 2 | 116.7 | 1.3 | 81.0 | 2.1 |
| 5 −1 5 | 1.6003 | 57.55 | 2 | 247.6 | 5.7 | 209.2 | 13.6 |
| 1 1 7 | 1.5995 | 57.58 | 2 | 246.5 | 5.6 | 206.8 | 13.3 |
| 5 5 −1 | 1.5898 | 57.96 | 2 | 260.5 | 6.2 | 222.2 | 15.2 |
| 5 3 7 | 1.5798 | 58.36 | 2 | 279.0 | 7.0 | 227.2 | 15.7 |
| 1 7 1 | 1.5756 | 58.54 | 2 | 262.6 | 6.1 | 215.2 | 14.1 |
| 5 1 −3 | 1.5653 | 58.96 | 2 | 243.5 | 5.2 | 207.7 | 12.9 |
| 7 5 3 | 1.5570 | 59.30 | 2 | 213.4 | 3.9 | 194.6 | 11.3 |
| −3 5 1 | 1.5520 | 59.52 | 2 | 243.9 | 5.1 | 211.4 | 13.2 |
| 7 1 1 | 1.5497 | 59.61 | 2 | 231.9 | 4.6 | 217.8 | 14.0 |
| 2 6 −2 | 1.5455 | 59.79 | 2 | 57.4 | 0.3 | 125.0 | 4.6 |
| 3 7 5 | 1.5432 | 59.89 | 2 | 211.8 | 3.8 | 192.1 | 10.8 |
| −1 5 5 | 1.5359 | 60.20 | 2 | 225.4 | 4.2 | 204.5 | 12.2 |
| 6 −2 2 | 1.4969 | 61.94 | 2 | 39.1 | 0.1 | 136.2 | 5.2 |
| −2 2 6 | 1.4961 | 61.98 | 2 | 45.3 | 0.2 | 141.1 | 5.5 |
| 1 2 −6 | 1.4902 | 62.25 | 2 | 92.8 | 0.7 | 79.6 | 1.8 |
| 6 6 6 | 1.4865 | 62.42 | 2 | 66.8 | 0.3 | 143.1 | 5.6 |
| 3 −4 4 | 1.4847 | 62.50 | 2 | 83.9 | 0.5 | 78.4 | 1.7 |
| 4 3 −4 | 1.4710 | 63.16 | 2 | 127.4 | 1.2 | 97.0 | 2.5 |
| 2 −6 1 | 1.4587 | 63.75 | 2 | 86.2 | 0.5 | 81.5 | 1.8 |

### Ordering F1-13

DFT's static cell, in P1, has a = 11.437, b = 11.531 and c = 11.625 Å, with α = 68.7°, β = 65.9° and γ = 65.9°. The thermal strain comes from the learned potential's phonons in twelve strained cells. To first order it is the elastic compliance times Σ E·γ/V, where E is a mode's energy with its zero-point part, γ its Grüneisen tensor and V the volume. At 300 K that gives 0.97%, 1.02% and 1.03% along a, b and c. The cell then has a = 11.549, b = 11.649 and c = 11.745 Å, with α = 69.1°, β = 66.1° and γ = 66.1°, which is 3.5% larger in volume. The fractional coordinates are left as DFT's.

#### Thermal motion

An atom of mass m has U = Σ E·e·e*/(m·ω²), averaged over the mesh's wave vectors and summed over the branches, where E is a mode's energy with its zero-point part and e the atom's part of its eigenvector. These come from the learned potential's harmonic phonons, on a mesh of 6×6×6. A finite mesh misses a little of the longest waves' motion. At 300 K the distinct sites have the following, in Å², with B = 8π²U for the mean.

| Element and Wyckoff letter | x | y | z | Least U | Middle | Greatest | Mean U | B |
| --- | --- | --- | --- | --- | --- | --- | --- | --- |
| B a | 0.6531 | 0.6894 | 0.6518 | 0.0209 | 0.0224 | 0.0238 | 0.0224 | 1.77 |
| B a | 0.5571 | 0.8905 | 0.1974 | 0.0242 | 0.0268 | 0.0279 | 0.0263 | 2.08 |
| Al a | 0.3397 | 0.3487 | 0.2989 | 0.0215 | 0.0235 | 0.0269 | 0.0240 | 1.89 |
| Al a | 0.1138 | 0.7861 | 0.4422 | 0.0225 | 0.0243 | 0.0296 | 0.0255 | 2.01 |
| Al a | 0.4290 | 0.1204 | 0.7675 | 0.0197 | 0.0239 | 0.0296 | 0.0244 | 1.93 |
| P a | 0.0156 | 0.0184 | 0.0328 | 0.0225 | 0.0263 | 0.0428 | 0.0305 | 2.41 |
| P a | 0.2162 | 0.5707 | 0.8828 | 0.0258 | 0.0292 | 0.0353 | 0.0301 | 2.38 |
| Cl a | 0.8638 | 0.9925 | 0.1978 | 0.0324 | 0.0408 | 0.0543 | 0.0425 | 3.36 |
| Cl a | 0.8008 | 0.1414 | 0.4528 | 0.0215 | 0.0267 | 0.0311 | 0.0264 | 2.09 |
| Cl a | 0.6753 | 0.8450 | 0.5333 | 0.0228 | 0.0284 | 0.0363 | 0.0291 | 2.30 |
| Cl a | 0.5131 | 0.1976 | 0.3458 | 0.0234 | 0.0284 | 0.0434 | 0.0317 | 2.50 |
| Cl a | 0.9718 | 0.8189 | 0.6300 | 0.0247 | 0.0288 | 0.0467 | 0.0334 | 2.64 |
| Cl a | 0.9514 | 0.9935 | 0.9051 | 0.0261 | 0.0542 | 0.0827 | 0.0544 | 4.29 |
| Cl a | 0.8128 | 0.6298 | 0.9557 | 0.0298 | 0.0319 | 0.0475 | 0.0364 | 2.87 |
| Cl a | 0.6218 | 0.9874 | 0.7933 | 0.0202 | 0.0261 | 0.0321 | 0.0261 | 2.06 |
| Cl a | 0.0912 | 0.5886 | 0.0542 | 0.0302 | 0.0425 | 0.0652 | 0.0460 | 3.63 |
| Cl a | 0.0264 | 0.7110 | 0.3614 | 0.0222 | 0.0316 | 0.0472 | 0.0337 | 2.66 |
| Cl a | 0.9074 | 0.4303 | 0.3940 | 0.0255 | 0.0284 | 0.0357 | 0.0299 | 2.36 |
| Cl a | 0.7223 | 0.7683 | 0.2203 | 0.0255 | 0.0308 | 0.0412 | 0.0325 | 2.57 |
| Cl a | 0.1992 | 0.3862 | 0.4873 | 0.0231 | 0.0274 | 0.0362 | 0.0289 | 2.28 |
| Cl a | 0.1482 | 0.4980 | 0.8056 | 0.0260 | 0.0407 | 0.0526 | 0.0397 | 3.14 |
| Cl a | 0.0281 | 0.3117 | 0.7903 | 0.0247 | 0.0281 | 0.0318 | 0.0282 | 2.23 |
| Cl a | 0.8167 | 0.5748 | 0.6760 | 0.0217 | 0.0282 | 0.0364 | 0.0288 | 2.27 |
| Cl a | 0.2972 | 0.1531 | 0.9545 | 0.0204 | 0.0318 | 0.0570 | 0.0364 | 2.87 |
| Cl a | 0.2532 | 0.2666 | 0.2247 | 0.0219 | 0.0321 | 0.0454 | 0.0332 | 2.62 |
| Cl a | 0.1305 | 0.9694 | 0.3051 | 0.0216 | 0.0280 | 0.0361 | 0.0286 | 2.26 |
| Cl a | 0.9682 | 0.3151 | 0.1335 | 0.0245 | 0.0316 | 0.0505 | 0.0355 | 2.81 |
| Cl a | 0.4437 | 0.9141 | 0.3646 | 0.0241 | 0.0303 | 0.0417 | 0.0320 | 2.53 |
| Cl a | 0.3489 | 0.0334 | 0.6924 | 0.0257 | 0.0297 | 0.0641 | 0.0398 | 3.14 |
| Cl a | 0.2312 | 0.7419 | 0.7751 | 0.0309 | 0.0461 | 0.0532 | 0.0434 | 3.43 |
| Cl a | 0.0850 | 0.0970 | 0.5593 | 0.0241 | 0.0275 | 0.0368 | 0.0295 | 2.33 |
| Cl a | 0.5345 | 0.7156 | 0.8153 | 0.0206 | 0.0260 | 0.0396 | 0.0287 | 2.27 |
| Cl a | 0.4759 | 0.8193 | 0.1375 | 0.0241 | 0.0290 | 0.0470 | 0.0333 | 2.63 |
| Cl a | 0.3602 | 0.5304 | 0.1771 | 0.0245 | 0.0382 | 0.0450 | 0.0359 | 2.83 |
| Cl a | 0.1717 | 0.8492 | 0.0495 | 0.0301 | 0.0365 | 0.0568 | 0.0411 | 3.25 |
| Cl a | 0.6185 | 0.4872 | 0.3002 | 0.0212 | 0.0259 | 0.0324 | 0.0265 | 2.10 |
| Cl a | 0.5789 | 0.6170 | 0.5888 | 0.0202 | 0.0276 | 0.0434 | 0.0304 | 2.40 |
| Cl a | 0.4531 | 0.3027 | 0.6375 | 0.0264 | 0.0306 | 0.0412 | 0.0327 | 2.58 |
| Cl a | 0.2958 | 0.6556 | 0.4755 | 0.0236 | 0.0428 | 0.0542 | 0.0402 | 3.18 |
| Cl a | 0.7337 | 0.2661 | 0.7268 | 0.0284 | 0.0336 | 0.0594 | 0.0405 | 3.20 |
| Cl a | 0.6842 | 0.3504 | 0.0319 | 0.0275 | 0.0327 | 0.1072 | 0.0558 | 4.41 |
| Cl a | 0.5859 | 0.0400 | 0.0874 | 0.0256 | 0.0397 | 0.0493 | 0.0382 | 3.02 |
| Cl a | 0.3928 | 0.4550 | 0.8965 | 0.0315 | 0.0488 | 0.0557 | 0.0453 | 3.58 |
| Co a | 0.7683 | 0.4488 | 0.1019 | 0.0225 | 0.0308 | 0.0381 | 0.0305 | 2.41 |
| Co a | 0.8812 | 0.2364 | 0.5343 | 0.0216 | 0.0282 | 0.0343 | 0.0280 | 2.21 |
| Cu a | 0.7718 | 0.9487 | 0.5867 | 0.0346 | 0.0387 | 0.0520 | 0.0418 | 3.30 |
| Cu a | 0.6129 | 0.7693 | 0.9433 | 0.0346 | 0.0404 | 0.1029 | 0.0593 | 4.68 |
| Cu a | 0.6999 | 0.5836 | 0.3815 | 0.0323 | 0.0409 | 0.0504 | 0.0412 | 3.25 |
| Cu a | 0.1616 | 0.1900 | 0.6418 | 0.0303 | 0.0467 | 0.0698 | 0.0489 | 3.86 |
| Cu a | 0.2409 | 0.0646 | 0.3594 | 0.0359 | 0.0391 | 0.0513 | 0.0421 | 3.32 |
| Cu a | 0.0612 | 0.1937 | 0.9873 | 0.0252 | 0.0302 | 0.0462 | 0.0339 | 2.67 |
| Cu a | 0.9743 | 0.5228 | 0.4863 | 0.0299 | 0.0420 | 0.0510 | 0.0410 | 3.23 |
| Cu a | 0.6031 | 0.2892 | 0.4236 | 0.0376 | 0.0386 | 0.0663 | 0.0475 | 3.75 |
| Cu a | 0.8112 | 0.3222 | 0.8362 | 0.0338 | 0.0441 | 0.0765 | 0.0515 | 4.06 |

| T (K) | Mean U of B | Mean U of Al | Mean U of P | Mean U of Cl | Mean U of Co | Mean U of Cu |
| --- | --- | --- | --- | --- | --- | --- |
| 0 | 0.0042 | 0.0034 | 0.0033 | 0.0045 | 0.0031 | 0.0044 |
| 100 | 0.0097 | 0.0091 | 0.0109 | 0.0127 | 0.0103 | 0.0156 |
| 200 | 0.0169 | 0.0168 | 0.0205 | 0.0239 | 0.0197 | 0.0303 |
| 300 | 0.0243 | 0.0246 | 0.0303 | 0.0354 | 0.0293 | 0.0452 |
| 400 | 0.0319 | 0.0326 | 0.0402 | 0.0470 | 0.0389 | 0.0602 |
| 600 | 0.0471 | 0.0485 | 0.0600 | 0.0703 | 0.0582 | 0.0901 |
| 900 | 0.0702 | 0.0726 | 0.0899 | 0.1052 | 0.0872 | 0.1351 |

#### The strongest X-ray line, worked through

For 3 −1 1, d = 2.9883 Å, so 2θ = 29.88° and sin θ/λ = 0.1673 per Å. Each element's sum is over its atoms in the calculated cell of 54, and holds their phases and thermal factors.

| Element | f (electrons) | Sum, real part | Imaginary part |
| --- | --- | --- | --- |
| B | 3.08 | 1.772 | −0.578 |
| Al | 9.71 | 2.755 | −0.580 |
| P | 11.14 | 1.754 | 0.116 |
| Cl | 13.02 | −8.254 | −30.328 |
| Co | 22.25 | 1.779 | −0.582 |
| Cu | 24.73 | 7.529 | −2.301 |

Adding f times each sum gives |F| = 500.7 electrons. The line's strength is |F|² times the number of equivalent reflections, 2, times the Lorentz and polarisation factor (1 + cos²2θ)/(sin²θ·cos θ) = 27.3. Neutrons have the same form without the factor 1 + cos²2θ.

#### Lines

From 2θ = 3.1° to 70°, 269 distinct reflections reach 1% of the strongest for X-rays or for neutrons. These are the 150 strongest. Reflections that overlap are listed apart.

| h k l | d (Å) | 2θ (°) | Equivalents | X-ray F (electrons) | X-ray strength (strongest = 100) | Neutron F (fm) | Neutron strength (strongest = 100) |
| --- | --- | --- | --- | --- | --- | --- | --- |
| 0 0 1 | 10.4497 | 8.45 | 2 | 62.7 | 21.0 | 16.3 | 3.2 |
| 0 1 0 | 10.3630 | 8.53 | 2 | 75.5 | 29.9 | 2.5 | 0.1 |
| 1 0 0 | 10.0506 | 8.79 | 2 | 78.4 | 30.3 | 10.1 | 1.1 |
| 1 1 1 | 8.9662 | 9.86 | 2 | 56.6 | 12.5 | 13.9 | 1.7 |
| 1 1 0 | 8.6596 | 10.21 | 2 | 113.7 | 47.2 | 32.8 | 8.8 |
| 0 1 1 | 8.3823 | 10.55 | 2 | 36.3 | 4.5 | 10.3 | 0.8 |
| 1 0 −1 | 6.3405 | 13.96 | 2 | 45.5 | 4.0 | 21.2 | 2.0 |
| 1 1 2 | 5.7872 | 15.30 | 2 | 33.9 | 1.9 | 22.6 | 1.9 |
| 1 2 1 | 5.7486 | 15.40 | 2 | 80.8 | 10.3 | 30.3 | 3.3 |
| 2 1 1 | 5.7312 | 15.45 | 2 | 118.5 | 22.1 | 35.4 | 4.6 |
| 1 −1 1 | 5.5330 | 16.01 | 2 | 87.4 | 11.2 | 34.0 | 3.9 |
| 1 0 2 | 5.3531 | 16.55 | 2 | 129.1 | 22.8 | 53.5 | 9.1 |
| 1 2 0 | 5.3153 | 16.67 | 2 | 55.6 | 4.2 | 11.7 | 0.4 |
| −1 1 1 | 5.2834 | 16.77 | 2 | 108.9 | 15.8 | 28.5 | 2.5 |
| 0 0 2 | 5.2248 | 16.96 | 2 | 89.5 | 10.4 | 12.8 | 0.5 |
| 2 1 0 | 5.1877 | 17.08 | 2 | 101.7 | 13.3 | 48.3 | 7.0 |
| 0 1 2 | 5.1662 | 17.15 | 2 | 54.1 | 3.7 | 23.9 | 1.7 |
| 0 2 1 | 5.1346 | 17.26 | 2 | 54.4 | 3.7 | 34.7 | 3.5 |
| 2 0 0 | 5.0253 | 17.63 | 2 | 98.4 | 11.6 | 44.3 | 5.5 |
| 1 2 2 | 4.7978 | 18.48 | 2 | 98.6 | 10.6 | 28.3 | 2.0 |
| 2 0 2 | 4.3453 | 20.42 | 2 | 80.6 | 5.8 | 20.2 | 0.9 |
| 2 2 0 | 4.3298 | 20.50 | 2 | 97.2 | 8.3 | 50.4 | 5.3 |
| 0 1 −2 | 4.2868 | 20.70 | 2 | 55.3 | 2.6 | 32.3 | 2.1 |
| 0 2 −1 | 4.2687 | 20.79 | 2 | 91.1 | 7.1 | 35.4 | 2.5 |
| 1 0 −2 | 4.1464 | 21.41 | 2 | 94.1 | 7.1 | 19.8 | 0.8 |
| 1 −1 2 | 4.1324 | 21.49 | 2 | 53.1 | 2.2 | 34.8 | 2.3 |
| 1 2 −1 | 4.1224 | 21.54 | 2 | 52.4 | 2.2 | 13.1 | 0.3 |
| 1 −2 0 | 4.1205 | 21.55 | 2 | 98.3 | 7.7 | 32.1 | 2.0 |
| 2 1 −1 | 4.0100 | 22.15 | 2 | 112.3 | 9.5 | 35.6 | 2.3 |
| 2 −1 1 | 4.0025 | 22.19 | 2 | 76.5 | 4.4 | 12.2 | 0.3 |
| −1 1 2 | 3.9260 | 22.63 | 2 | 99.8 | 7.1 | 37.3 | 2.4 |
| 1 1 3 | 3.9046 | 22.76 | 2 | 115.9 | 9.5 | 44.9 | 3.4 |
| 1 3 1 | 3.8718 | 22.95 | 2 | 102.5 | 7.3 | 40.6 | 2.8 |
| 1 −2 1 | 3.7605 | 23.64 | 2 | 61.7 | 2.5 | 28.3 | 1.3 |
| 2 3 1 | 3.7022 | 24.02 | 2 | 88.9 | 5.0 | 44.1 | 3.0 |
| 3 2 1 | 3.6682 | 24.24 | 2 | 81.0 | 4.1 | 34.8 | 1.8 |
| 2 2 3 | 3.6409 | 24.43 | 2 | 98.7 | 6.0 | 39.7 | 2.3 |
| 3 2 2 | 3.6305 | 24.50 | 2 | 66.9 | 2.7 | 9.5 | 0.1 |
| 1 3 0 | 3.6255 | 24.53 | 2 | 117.1 | 8.3 | 32.0 | 1.5 |
| −2 1 1 | 3.5987 | 24.72 | 2 | 82.1 | 4.0 | 29.7 | 1.3 |
| 0 1 3 | 3.5574 | 25.01 | 2 | 59.9 | 2.1 | 5.1 | 0.0 |
| 3 1 0 | 3.5184 | 25.29 | 2 | 58.0 | 1.9 | 24.3 | 0.8 |
| 3 0 1 | 3.5179 | 25.30 | 2 | 97.8 | 5.4 | 23.3 | 0.8 |
| 2 0 3 | 3.3880 | 26.28 | 2 | 101.7 | 5.4 | 32.3 | 1.3 |
| 3 0 2 | 3.3182 | 26.85 | 2 | 60.1 | 1.8 | 8.3 | 0.1 |
| 0 2 −2 | 3.3181 | 26.85 | 2 | 56.0 | 1.6 | 40.4 | 2.0 |
| 0 2 3 | 3.2574 | 27.36 | 2 | 98.7 | 4.7 | 28.0 | 0.9 |
| 0 3 2 | 3.2442 | 27.47 | 2 | 59.6 | 1.7 | 6.6 | 0.1 |
| 3 2 3 | 3.2320 | 27.58 | 2 | 93.0 | 4.1 | 23.4 | 0.6 |
| 3 3 2 | 3.2221 | 27.66 | 2 | 81.0 | 3.1 | 39.9 | 1.9 |
| 3 3 1 | 3.1780 | 28.05 | 2 | 87.5 | 3.5 | 32.3 | 1.2 |
| 1 2 −2 | 3.1527 | 28.28 | 2 | 113.3 | 5.8 | 38.2 | 1.6 |
| 1 −2 2 | 3.1490 | 28.32 | 2 | 124.7 | 7.0 | 45.8 | 2.4 |
| 1 3 3 | 3.1172 | 28.61 | 2 | 98.5 | 4.2 | 41.4 | 1.9 |
| 1 3 −1 | 3.1044 | 28.73 | 2 | 461.2 | 92.2 | 286.3 | 89.3 |
| 0 1 −3 | 3.0943 | 28.83 | 2 | 117.0 | 5.9 | 44.8 | 2.2 |
| 2 1 −2 | 3.0783 | 28.98 | 2 | 78.5 | 2.6 | 28.2 | 0.9 |
| 0 3 −1 | 3.0762 | 29.00 | 2 | 87.9 | 3.3 | 28.8 | 0.9 |
| 1 −3 0 | 2.9970 | 29.79 | 2 | 49.4 | 1.0 | 42.5 | 1.8 |
| 3 3 3 | 2.9887 | 29.87 | 2 | 443.0 | 78.3 | 291.4 | 86.0 |
| 3 −1 1 | 2.9883 | 29.88 | 2 | 500.7 | 100.0 | 314.3 | 100.0 |
| −1 1 3 | 2.9848 | 29.91 | 2 | 486.2 | 94.1 | 310.3 | 97.2 |
| 3 3 0 | 2.8865 | 30.96 | 2 | 66.4 | 1.6 | 51.2 | 2.5 |
| 2 1 4 | 2.8844 | 30.98 | 2 | 73.2 | 2.0 | 27.2 | 0.7 |
| 2 −1 3 | 2.8761 | 31.07 | 2 | 72.3 | 1.9 | 16.7 | 0.3 |
| 4 2 2 | 2.8656 | 31.19 | 2 | 80.7 | 2.4 | 35.1 | 1.2 |
| 1 2 4 | 2.8312 | 31.58 | 2 | 77.6 | 2.1 | 28.9 | 0.8 |
| 4 2 1 | 2.8166 | 31.74 | 2 | 117.9 | 4.9 | 43.0 | 1.7 |
| 1 4 2 | 2.8118 | 31.80 | 2 | 122.4 | 5.2 | 55.1 | 2.7 |
| 2 2 −2 | 2.7715 | 32.27 | 2 | 76.1 | 2.0 | 33.4 | 1.0 |
| 1 0 4 | 2.7404 | 32.65 | 2 | 77.5 | 2.0 | 20.0 | 0.3 |
| 3 2 4 | 2.7327 | 32.75 | 2 | 87.6 | 2.5 | 36.3 | 1.1 |
| −1 3 2 | 2.7300 | 32.78 | 2 | 89.9 | 2.6 | 37.4 | 1.2 |
| 2 3 4 | 2.6989 | 33.17 | 2 | 75.5 | 1.8 | 26.5 | 0.6 |
| −3 1 1 | 2.6879 | 33.31 | 2 | 109.0 | 3.8 | 38.1 | 1.2 |
| 2 0 4 | 2.6766 | 33.45 | 2 | 106.0 | 3.5 | 195.6 | 31.3 |
| 3 1 4 | 2.6674 | 33.57 | 2 | 85.8 | 2.3 | 37.7 | 1.2 |
| −2 2 2 | 2.6417 | 33.91 | 2 | 87.2 | 2.3 | 37.6 | 1.1 |
| 4 0 1 | 2.6326 | 34.03 | 2 | 80.2 | 1.9 | 19.7 | 0.3 |
| 4 3 1 | 2.6273 | 34.10 | 2 | 120.5 | 4.4 | 40.3 | 1.3 |
| 0 3 −2 | 2.6184 | 34.22 | 2 | 100.8 | 3.0 | 56.7 | 2.5 |
| 3 3 4 | 2.6181 | 34.22 | 2 | 110.7 | 3.6 | 45.1 | 1.6 |
| 4 3 3 | 2.6156 | 34.26 | 2 | 132.2 | 5.2 | 72.0 | 4.1 |
| 4 2 0 | 2.5938 | 34.55 | 2 | 123.6 | 4.5 | 196.3 | 29.7 |
| 0 4 0 | 2.5908 | 34.59 | 2 | 114.3 | 3.8 | 56.0 | 2.4 |
| 1 −2 3 | 2.5881 | 34.63 | 2 | 90.1 | 2.4 | 52.3 | 2.1 |
| 1 3 −2 | 2.5840 | 34.69 | 2 | 106.7 | 3.3 | 59.1 | 2.7 |
| 0 4 2 | 2.5673 | 34.92 | 2 | 96.3 | 2.6 | 181.1 | 24.8 |
| 3 −1 3 | 2.5093 | 35.75 | 2 | 109.2 | 3.2 | 39.6 | 1.1 |
| 3 0 −2 | 2.4951 | 35.96 | 2 | 104.9 | 2.9 | 39.8 | 1.1 |
| 1 −3 2 | 2.4864 | 36.09 | 2 | 92.2 | 2.3 | 50.5 | 1.8 |
| 1 −1 4 | 2.4596 | 36.50 | 2 | 120.6 | 3.8 | 59.6 | 2.5 |
| −2 3 1 | 2.4490 | 36.67 | 2 | 107.8 | 3.0 | 45.8 | 1.5 |
| 1 4 −1 | 2.4448 | 36.73 | 2 | 89.2 | 2.0 | 48.9 | 1.6 |
| 3 4 0 | 2.4429 | 36.76 | 2 | 81.8 | 1.7 | 25.7 | 0.5 |
| 4 3 0 | 2.4134 | 37.23 | 2 | 83.7 | 1.7 | 36.0 | 0.9 |
| 3 4 4 | 2.3803 | 37.76 | 2 | 99.7 | 2.4 | 42.2 | 1.2 |
| 0 4 3 | 2.3534 | 38.21 | 2 | 116.9 | 3.2 | 53.1 | 1.8 |
| 2 2 5 | 2.3457 | 38.34 | 2 | 89.3 | 1.8 | 58.0 | 2.1 |
| 2 5 1 | 2.2943 | 39.23 | 2 | 111.3 | 2.7 | 34.0 | 0.7 |
| 1 1 5 | 2.2821 | 39.45 | 2 | 100.5 | 2.2 | 53.8 | 1.8 |
| 2 3 5 | 2.2624 | 39.81 | 2 | 92.1 | 1.8 | 32.3 | 0.6 |
| 2 2 −3 | 2.2583 | 39.89 | 2 | 110.2 | 2.6 | 39.4 | 0.9 |
| 2 5 3 | 2.2497 | 40.05 | 2 | 93.6 | 1.8 | 38.5 | 0.9 |
| 5 3 3 | 2.2350 | 40.32 | 2 | 114.9 | 2.7 | 58.1 | 2.0 |
| 3 4 −1 | 2.1763 | 41.46 | 2 | 112.1 | 2.4 | 70.5 | 2.8 |
| 0 2 −4 | 2.1434 | 42.13 | 2 | 94.9 | 1.7 | 44.9 | 1.1 |
| −4 1 1 | 2.1349 | 42.30 | 2 | 122.8 | 2.8 | 48.3 | 1.2 |
| 3 5 4 | 2.1048 | 42.93 | 2 | 92.7 | 1.5 | 66.6 | 2.3 |
| 5 2 0 | 2.1036 | 42.96 | 2 | 99.7 | 1.8 | 49.5 | 1.3 |
| 2 4 5 | 2.0961 | 43.12 | 2 | 93.5 | 1.6 | 60.4 | 1.9 |
| −1 3 4 | 2.0839 | 43.39 | 2 | 65.8 | 0.8 | 57.7 | 1.7 |
| 4 5 1 | 2.0482 | 44.18 | 2 | 101.2 | 1.7 | 36.0 | 0.6 |
| 2 3 −3 | 2.0261 | 44.69 | 2 | 101.7 | 1.7 | 33.2 | 0.5 |
| 2 −3 3 | 2.0231 | 44.76 | 2 | 139.9 | 3.2 | 65.6 | 2.1 |
| −4 1 2 | 1.9393 | 46.81 | 2 | 111.3 | 1.8 | 45.5 | 0.9 |
| 5 5 2 | 1.9264 | 47.14 | 2 | 107.8 | 1.7 | 55.0 | 1.3 |
| 2 3 6 | 1.9183 | 47.35 | 2 | 135.7 | 2.7 | 64.4 | 1.8 |
| 3 4 −2 | 1.9139 | 47.47 | 2 | 115.4 | 1.9 | 51.4 | 1.2 |
| 2 2 −4 | 1.8888 | 48.14 | 2 | 394.7 | 21.7 | 279.2 | 33.3 |
| 2 −4 2 | 1.8803 | 48.37 | 2 | 401.5 | 22.2 | 282.0 | 33.7 |
| 1 −3 4 | 1.8717 | 48.60 | 2 | 113.2 | 1.7 | 48.3 | 1.0 |
| 4 6 2 | 1.8511 | 49.18 | 2 | 386.4 | 19.8 | 271.3 | 30.4 |
| 6 2 4 | 1.8376 | 49.57 | 2 | 441.0 | 25.3 | 313.4 | 40.0 |
| 2 4 6 | 1.8265 | 49.89 | 2 | 434.8 | 24.3 | 302.4 | 36.9 |
| −4 2 2 | 1.7994 | 50.69 | 2 | 450.4 | 25.1 | 321.6 | 40.6 |
| 0 5 −2 | 1.7909 | 50.95 | 2 | 100.1 | 1.2 | 69.8 | 1.9 |
| 4 6 1 | 1.7873 | 51.06 | 2 | 116.1 | 1.6 | 77.6 | 2.3 |
| 2 −4 3 | 1.7304 | 52.87 | 2 | 138.8 | 2.2 | 89.2 | 2.9 |
| 5 6 2 | 1.7302 | 52.87 | 2 | 87.9 | 0.9 | 73.7 | 2.0 |
| 6 5 2 | 1.7217 | 53.15 | 2 | 100.7 | 1.1 | 70.2 | 1.8 |
| 1 −3 5 | 1.6335 | 56.27 | 2 | 242.3 | 5.7 | 201.5 | 13.4 |
| 3 7 4 | 1.6221 | 56.70 | 2 | 107.1 | 1.1 | 79.5 | 2.1 |
| 5 −1 5 | 1.5995 | 57.58 | 2 | 248.5 | 5.7 | 212.2 | 14.4 |
| 1 1 7 | 1.5978 | 57.64 | 2 | 247.2 | 5.6 | 210.7 | 14.2 |
| 5 5 −1 | 1.5955 | 57.74 | 2 | 259.5 | 6.2 | 210.4 | 14.1 |
| 1 7 1 | 1.5837 | 58.21 | 2 | 250.7 | 5.7 | 203.7 | 13.0 |
| 5 3 7 | 1.5825 | 58.26 | 2 | 279.9 | 7.1 | 227.9 | 16.3 |
| 7 5 3 | 1.5638 | 59.02 | 2 | 221.0 | 4.3 | 197.4 | 12.0 |
| 5 1 −3 | 1.5621 | 59.09 | 2 | 235.9 | 4.9 | 208.2 | 13.3 |
| 2 6 −2 | 1.5522 | 59.51 | 2 | 45.2 | 0.2 | 110.1 | 3.7 |
| 3 7 5 | 1.5516 | 59.53 | 2 | 210.1 | 3.8 | 183.2 | 10.2 |
| −3 5 1 | 1.5515 | 59.54 | 2 | 244.4 | 5.1 | 205.3 | 12.8 |
| 7 1 1 | 1.5477 | 59.70 | 2 | 235.4 | 4.7 | 220.1 | 14.7 |
| −1 5 5 | 1.5354 | 60.22 | 2 | 224.6 | 4.2 | 198.4 | 11.8 |
| 6 6 6 | 1.4944 | 62.06 | 2 | 52.6 | 0.2 | 137.2 | 5.4 |
| 6 −2 2 | 1.4942 | 62.07 | 2 | 39.6 | 0.1 | 137.7 | 5.4 |
| −2 2 6 | 1.4924 | 62.15 | 2 | 52.2 | 0.2 | 142.6 | 5.8 |
| 0 7 3 | 1.4912 | 62.20 | 2 | 143.1 | 1.6 | 82.0 | 1.9 |
| 4 3 −4 | 1.4710 | 63.16 | 2 | 103.0 | 0.8 | 81.1 | 1.8 |

### Limits

As a test, six supercells were drawn from the harmonic phonons' own distribution of displacements, with zero-point motion. This is the rms force that the harmonic constants miss in them, as a share of the whole, at the first of 100, 300 and 600 K where it passes 40%. A large share need not shift an element's mean frequency much.

| T (K) | All atoms of ordering F1-2 | B | Al | P | Cl | Co | Cu |
| --- | --- | --- | --- | --- | --- | --- | --- |
| 300 | 46% | 27% | 25% | 25% | 46% | 29% | 75% |

| T (K) | All atoms of ordering F1-1 | B | Al | P | Cl | Co | Cu |
| --- | --- | --- | --- | --- | --- | --- | --- |
| 300 | 42% | 29% | 27% | 28% | 42% | 32% | 69% |

| T (K) | All atoms of ordering F1-13 | B | Al | P | Cl | Co | Cu |
| --- | --- | --- | --- | --- | --- | --- | --- |
| 300 | 39% | 26% | 23% | 28% | 40% | 31% | 63% |
| 600 | 55% | 36% | 34% | 47% | 56% | 41% | 77% |

Texture, absorption, anomalous scattering and diffuse scattering are left out. Each ordering is periodic, so lines that come only from its order would be weaker, broader or absent in a disordered sample. The neutron pattern is the nuclei's alone, with no magnetic lines. Neutrons are strongly absorbed by natural B, and that absorption is left out. In ordering F1-2 46% of the rms force at 300 K isn't harmonic, so its values at that temperature and above are rough. In ordering F1-1 42% of the rms force at 300 K isn't harmonic, so its values at that temperature and above are rough. In ordering F1-13 55% of the rms force at 600 K isn't harmonic, so its values at that temperature and above are rough. For Cu in ordering F1-13 63% of the rms force isn't harmonic at 300 K, so that element's motion is rough from there. No separate long-range electric term is added to the phonons, so the splitting of longitudinal from transverse optical modes is missing at Γ and rough near it. Fluorescence from Co would raise the background at this wavelength (copper Kα₁).

## Local structure and the atoms' vibrations of polymorph F1

The phonons here are calculated in the learned interatomic potential that was used for the structure search.

Total scattering and X-ray absorption fine structure see distances between atoms, blurred by vibration. Neighbours tend to move together, so the blur is less than their separate motions would give. For two atoms joined by the unit vector d, the mean square relative displacement is σ² = d·U₁·d + d·U₂·d − 2⟨(d·u₁)(d·u₂)⟩, where U is an atom's own mean square displacement and the last term is summed over all the phonons with their phases.

Polymorph F1 is an ensemble of orderings. This covers ordering F1-2 (P1, 54 atoms), ordering F1-1 (P1, 54 atoms) and ordering F1-13 (P1, 54 atoms), which stand for 47%, 42% and 11% of its weight at 300 K, each for itself and for any uncalculated orderings that are assigned to it.

### Ordering F1-2

The phonons are the learned potential's, from a supercell of 324 atoms and a mesh of 6×6×6 wave vectors. Distances are those of its static structure, with no thermal expansion.

#### Near contacts

Each row is a set of contacts that symmetry makes equal, in the first shell of its two elements. Two elements are listed if their shortest distance is within 1.25 times the larger of their nearest-neighbour distances. A shell ends at the widest gap in their distances that begins within 1.35 times the shortest. σ² is in Å². The last column is the share of the two atoms' separate motion at 300 K that their moving together removes.

| Pair | Length (Å) | In the primitive cell | σ² at 20 K | σ² at 100 K | σ² at 200 K | σ² at 300 K | σ² at 450 K | σ² at 600 K | Correlation |
| --- | --- | --- | --- | --- | --- | --- | --- | --- | --- |
| B–Cl | 1.796 | 1 | 0.0027 | 0.0027 | 0.0027 | 0.0029 | 0.0033 | 0.0039 | 95% |
| B–Cl | 1.806 | 1 | 0.0027 | 0.0028 | 0.0028 | 0.0030 | 0.0035 | 0.0041 | 94% |
| B–Cl | 1.862 | 1 | 0.0032 | 0.0032 | 0.0033 | 0.0037 | 0.0044 | 0.0053 | 91% |
| B–Cl | 1.863 | 1 | 0.0032 | 0.0032 | 0.0034 | 0.0037 | 0.0044 | 0.0053 | 92% |
| B–Cl | 1.870 | 1 | 0.0032 | 0.0032 | 0.0034 | 0.0037 | 0.0045 | 0.0054 | 93% |
| B–Cl | 1.874 | 1 | 0.0033 | 0.0033 | 0.0034 | 0.0038 | 0.0046 | 0.0055 | 92% |
| B–Cl | 1.892 | 1 | 0.0034 | 0.0035 | 0.0037 | 0.0041 | 0.0050 | 0.0061 | 92% |
| B–Cl | 1.896 | 1 | 0.0035 | 0.0036 | 0.0038 | 0.0043 | 0.0053 | 0.0065 | 91% |
| Al–Cl | 2.096 | 1 | 0.0021 | 0.0021 | 0.0022 | 0.0025 | 0.0031 | 0.0039 | 95% |
| Al–Cl | 2.131 | 1 | 0.0023 | 0.0023 | 0.0025 | 0.0029 | 0.0037 | 0.0046 | 94% |
| Al–Cl | 2.133 | 1 | 0.0023 | 0.0023 | 0.0026 | 0.0030 | 0.0038 | 0.0048 | 94% |
| Al–Cl | 2.144 | 1 | 0.0023 | 0.0024 | 0.0026 | 0.0030 | 0.0039 | 0.0049 | 94% |
| Al–Cl | 2.146 | 1 | 0.0024 | 0.0024 | 0.0026 | 0.0031 | 0.0040 | 0.0050 | 95% |
| Al–Cl | 2.148 | 1 | 0.0024 | 0.0024 | 0.0026 | 0.0030 | 0.0039 | 0.0048 | 93% |
| Al–Cl | 2.149 | 1 | 0.0024 | 0.0024 | 0.0026 | 0.0031 | 0.0040 | 0.0050 | 94% |
| Al–Cl | 2.150 | 1 | 0.0024 | 0.0024 | 0.0027 | 0.0031 | 0.0040 | 0.0051 | 93% |
| Al–Cl | 2.155 | 1 | 0.0024 | 0.0024 | 0.0027 | 0.0031 | 0.0040 | 0.0050 | 94% |
| Al–Cl | 2.162 | 1 | 0.0024 | 0.0025 | 0.0027 | 0.0032 | 0.0041 | 0.0051 | 94% |
| Al–Cl | 2.164 | 1 | 0.0024 | 0.0025 | 0.0027 | 0.0032 | 0.0041 | 0.0051 | 94% |
| Al–Cl | 2.165 | 1 | 0.0025 | 0.0026 | 0.0029 | 0.0035 | 0.0046 | 0.0058 | 92% |
| P–Cl | 1.924 | 1 | 0.0016 | 0.0016 | 0.0016 | 0.0017 | 0.0021 | 0.0025 | 97% |
| P–Cl | 1.931 | 1 | 0.0016 | 0.0016 | 0.0016 | 0.0018 | 0.0021 | 0.0025 | 97% |
| P–Cl | 1.937 | 1 | 0.0016 | 0.0016 | 0.0017 | 0.0018 | 0.0022 | 0.0026 | 97% |
| P–Cl | 1.940 | 1 | 0.0016 | 0.0016 | 0.0017 | 0.0018 | 0.0022 | 0.0026 | 97% |
| P–Cl | 2.007 | 1 | 0.0019 | 0.0019 | 0.0020 | 0.0023 | 0.0028 | 0.0034 | 97% |
| P–Cl | 2.025 | 1 | 0.0020 | 0.0020 | 0.0021 | 0.0024 | 0.0030 | 0.0037 | 97% |
| P–Cl | 2.030 | 1 | 0.0020 | 0.0020 | 0.0021 | 0.0024 | 0.0030 | 0.0038 | 96% |
| Cu–P | 2.157 | 1 | 0.0023 | 0.0025 | 0.0032 | 0.0042 | 0.0058 | 0.0075 | 92% |
| Co–Cl | 2.253 | 1 | 0.0024 | 0.0025 | 0.0030 | 0.0039 | 0.0053 | 0.0069 | 94% |
| Co–Cl | 2.272 | 1 | 0.0025 | 0.0026 | 0.0032 | 0.0041 | 0.0056 | 0.0073 | 93% |
| Co–Cl | 2.272 | 1 | 0.0025 | 0.0026 | 0.0032 | 0.0041 | 0.0057 | 0.0073 | 95% |
| Co–Cl | 2.276 | 1 | 0.0025 | 0.0026 | 0.0033 | 0.0042 | 0.0058 | 0.0075 | 94% |
| Co–Cl | 2.302 | 1 | 0.0027 | 0.0028 | 0.0036 | 0.0047 | 0.0066 | 0.0085 | 91% |
| Co–Cl | 2.303 | 1 | 0.0027 | 0.0028 | 0.0036 | 0.0047 | 0.0066 | 0.0085 | 89% |
| Co–Cl | 2.310 | 1 | 0.0027 | 0.0029 | 0.0037 | 0.0049 | 0.0069 | 0.0089 | 92% |
| Co–Cl | 2.320 | 1 | 0.0028 | 0.0029 | 0.0038 | 0.0050 | 0.0070 | 0.0091 | 90% |
| Cu–Cl | 2.194 | 1 | 0.0027 | 0.0031 | 0.0042 | 0.0056 | 0.0080 | 0.0104 | 90% |
| Cu–Cl | 2.222 | 1 | 0.0029 | 0.0035 | 0.0050 | 0.0069 | 0.0099 | 0.0129 | 89% |
| Cu–Cl | 2.237 | 1 | 0.0029 | 0.0033 | 0.0046 | 0.0062 | 0.0089 | 0.0116 | 90% |
| Cu–Cl | 2.239 | 1 | 0.0029 | 0.0034 | 0.0047 | 0.0064 | 0.0092 | 0.0120 | 92% |
| Cu–Cl | 2.271 | 1 | 0.0029 | 0.0032 | 0.0043 | 0.0058 | 0.0083 | 0.0108 | 91% |
| Cu–Cl | 2.284 | 1 | 0.0035 | 0.0048 | 0.0074 | 0.0105 | 0.0152 | 0.0201 | 83% |
| Cu–Cl | 2.291 | 1 | 0.0034 | 0.0041 | 0.0060 | 0.0083 | 0.0120 | 0.0157 | 88% |
| Cu–Cl | 2.297 | 1 | 0.0035 | 0.0042 | 0.0063 | 0.0088 | 0.0127 | 0.0167 | 89% |
| Cu–Cl | 2.300 | 1 | 0.0037 | 0.0051 | 0.0080 | 0.0114 | 0.0166 | 0.0219 | 83% |
| Cu–Cl | 2.305 | 1 | 0.0036 | 0.0044 | 0.0067 | 0.0093 | 0.0135 | 0.0178 | 86% |
| Cu–Cl | 2.310 | 1 | 0.0036 | 0.0046 | 0.0070 | 0.0098 | 0.0142 | 0.0186 | 84% |
| Cu–Cl | 2.313 | 1 | 0.0038 | 0.0048 | 0.0073 | 0.0102 | 0.0149 | 0.0196 | 85% |
| Cu–Cl | 2.314 | 1 | 0.0036 | 0.0045 | 0.0069 | 0.0097 | 0.0140 | 0.0185 | 84% |
| Cu–Cl | 2.315 | 1 | 0.0036 | 0.0046 | 0.0069 | 0.0097 | 0.0141 | 0.0185 | 86% |
| Cu–Cl | 2.321 | 1 | 0.0036 | 0.0046 | 0.0071 | 0.0100 | 0.0145 | 0.0191 | 82% |
| Cu–Cl | 2.327 | 1 | 0.0034 | 0.0041 | 0.0059 | 0.0082 | 0.0118 | 0.0155 | 86% |
| Cu–Cl | 2.340 | 1 | 0.0041 | 0.0056 | 0.0091 | 0.0129 | 0.0189 | 0.0249 | 80% |
| Cu–Cl | 2.344 | 1 | 0.0041 | 0.0054 | 0.0086 | 0.0122 | 0.0178 | 0.0235 | 84% |
| Cu–Cl | 2.345 | 1 | 0.0042 | 0.0057 | 0.0092 | 0.0131 | 0.0191 | 0.0252 | 80% |
| Cu–Cl | 2.353 | 1 | 0.0044 | 0.0065 | 0.0108 | 0.0155 | 0.0227 | 0.0300 | 79% |
| Cu–Cl | 2.355 | 1 | 0.0042 | 0.0058 | 0.0093 | 0.0133 | 0.0194 | 0.0256 | 82% |
| Cu–Cl | 2.356 | 1 | 0.0042 | 0.0057 | 0.0091 | 0.0130 | 0.0190 | 0.0251 | 82% |
| Cu–Cl | 2.362 | 1 | 0.0043 | 0.0058 | 0.0094 | 0.0134 | 0.0196 | 0.0259 | 80% |
| Cu–Cl | 2.377 | 1 | 0.0046 | 0.0068 | 0.0112 | 0.0161 | 0.0237 | 0.0314 | 80% |
| Cu–Cl | 2.384 | 1 | 0.0046 | 0.0065 | 0.0107 | 0.0154 | 0.0226 | 0.0299 | 79% |
| Cu–Cl | 2.395 | 1 | 0.0045 | 0.0065 | 0.0107 | 0.0153 | 0.0225 | 0.0298 | 73% |
| Cu–Cl | 2.406 | 1 | 0.0050 | 0.0080 | 0.0136 | 0.0197 | 0.0290 | 0.0385 | 71% |
| Cu–Cl | 2.418 | 1 | 0.0052 | 0.0083 | 0.0143 | 0.0207 | 0.0306 | 0.0405 | 74% |
| Cu–Cl | 2.431 | 1 | 0.0053 | 0.0085 | 0.0146 | 0.0212 | 0.0313 | 0.0415 | 69% |
| Cu–Cl | 2.437 | 1 | 0.0058 | 0.0102 | 0.0181 | 0.0265 | 0.0392 | 0.0521 | 68% |
| Cu–Cl | 2.437 | 1 | 0.0047 | 0.0067 | 0.0110 | 0.0158 | 0.0232 | 0.0307 | 74% |
| Cu–Cl | 2.465 | 1 | 0.0071 | 0.0153 | 0.0282 | 0.0415 | 0.0618 | 0.0822 | 63% |
| Cu–Cl | 2.500 | 1 | 0.0081 | 0.0200 | 0.0377 | 0.0558 | 0.0832 | 0.1107 | 54% |
| Cu–Cl | 2.741 | 1 | 0.0142 | 0.0444 | 0.0863 | 0.1288 | 0.1927 | 0.2567 | 11% |
| Cu–Cl | 2.775 | 1 | 0.0098 | 0.0238 | 0.0451 | 0.0670 | 0.1000 | 0.1331 | 32% |

Where a shell is narrow, a measurement sees its thermal σ² and the static variance of its lengths added together. By kind, and split at any gap of over 0.2 Å, these are:

| Pair | Contacts in the primitive cell | Mean length (Å) | Static variance (Å²) | Thermal σ² at 20 K (Å²) | At 300 K | Range of lengths (Å) | Range of σ² at 300 K |
| --- | --- | --- | --- | --- | --- | --- | --- |
| B–Cl | 8 | 1.857 | 0.0012 | 0.0031 | 0.0036 | 1.796 to 1.896 | 0.0029 to 0.0043 |
| Al–Cl | 12 | 2.145 | 0.0003 | 0.0024 | 0.0031 | 2.096 to 2.165 | 0.0025 to 0.0035 |
| P–Cl | 7 | 1.971 | 0.0019 | 0.0018 | 0.0020 | 1.924 to 2.030 | 0.0017 to 0.0024 |
| Cu–P | 1 | 2.157 | 0.0000 | 0.0023 | 0.0042 | 2.157 to 2.157 | 0.0042 to 0.0042 |
| Co–Cl | 8 | 2.288 | 0.0005 | 0.0026 | 0.0044 | 2.253 to 2.320 | 0.0039 to 0.0050 |
| Cu–Cl from 2.19 Å | 33 | 2.341 | 0.0049 | 0.0042 | 0.0145 | 2.194 to 2.500 | 0.0056 to 0.0558 |
| Cu–Cl from 2.74 Å | 2 | 2.758 | 0.0003 | 0.0120 | 0.0979 | 2.741 to 2.775 | 0.0670 to 0.1288 |

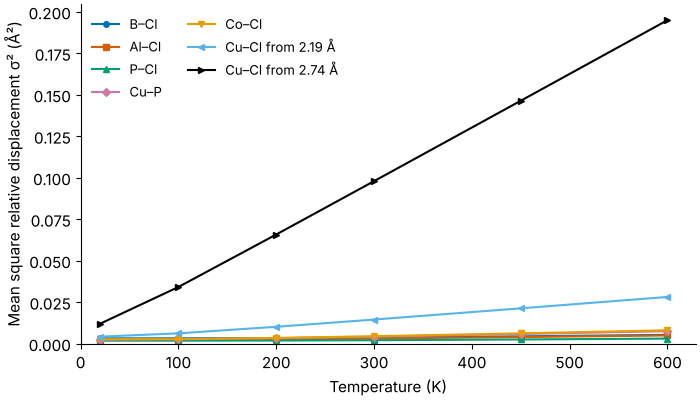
The mean σ² of each kind of near contact in ordering F1-2. A stiff bond has a small value that rises slowly.

#### Pair distribution

Every pair within 13.5 Å adds a Gaussian of variance σ² at its distance. With ρᵢⱼ(r) the pairs of two elements per Å and per atom, each counted from both of its atoms, ρ the atoms per Å³ and w an element's weight, G(r) = Σ wᵢ·wⱼ·ρᵢⱼ(r)/(⟨w⟩²·r) − 4πr·ρ. Here ρ = 1/23.747. For X-rays w is taken as the atomic number, and for neutrons it is the natural element's scattering length in pymatgen's table. At 300 K, in 1/Å²:

| r (Å) | X-rays | neutrons |
| --- | --- | --- |
| 1.20 | −0.64 | −0.64 |
| 1.30 | −0.69 | −0.69 |
| 1.40 | −0.74 | −0.74 |
| 1.50 | −0.79 | −0.79 |
| 1.60 | −0.85 | −0.85 |
| 1.70 | −0.88 | −0.85 |
| 1.80 | −0.78 | −0.45 |
| 1.90 | −0.41 | −0.07 |
| 2.00 | −0.48 | −0.48 |
| 2.10 | 0.20 | −0.15 |
| 2.20 | 1.56 | 0.62 |
| 2.30 | 2.15 | 0.83 |
| 2.40 | 0.78 | 0.14 |
| 2.50 | −0.45 | −0.67 |
| 2.60 | −1.03 | −1.12 |
| 2.70 | −1.27 | −1.31 |
| 2.80 | −1.37 | −1.38 |
| 2.90 | −1.25 | −1.17 |
| 3.00 | −0.79 | −0.42 |
| 3.10 | −0.61 | −0.14 |
| 3.20 | −0.73 | −0.41 |
| 3.30 | −0.57 | −0.33 |
| 3.40 | 0.19 | 0.58 |
| 3.50 | 1.06 | 1.58 |
| 3.60 | 1.59 | 2.07 |
| 3.70 | 1.76 | 2.12 |
| 3.80 | 1.65 | 1.88 |
| 3.90 | 1.31 | 1.42 |
| 4.00 | 0.91 | 0.92 |
| 4.10 | 0.62 | 0.54 |
| 4.20 | 0.48 | 0.29 |
| 4.30 | 0.37 | 0.07 |
| 4.40 | 0.18 | −0.21 |
| 4.50 | −0.12 | −0.53 |
| 4.60 | −0.48 | −0.85 |
| 4.70 | −0.80 | −1.07 |
| 4.80 | −1.00 | −1.15 |
| 4.90 | −1.03 | −1.07 |
| 5.00 | −0.94 | −0.90 |
| 5.10 | −0.83 | −0.76 |
| 5.20 | −0.78 | −0.70 |
| 5.30 | −0.75 | −0.72 |
| 5.40 | −0.67 | −0.72 |
| 5.50 | −0.53 | −0.68 |
| 5.60 | −0.36 | −0.60 |
| 5.70 | −0.18 | −0.46 |
| 5.80 | −0.02 | −0.25 |
| 5.90 | 0.14 | 0.05 |
| 6.00 | 0.28 | 0.39 |
| 6.10 | 0.43 | 0.73 |
| 6.20 | 0.61 | 1.04 |
| 6.30 | 0.80 | 1.27 |
| 6.40 | 0.95 | 1.38 |
| 6.50 | 0.97 | 1.30 |
| 6.60 | 0.84 | 1.04 |
| 6.70 | 0.56 | 0.66 |
| 6.80 | 0.23 | 0.25 |
| 6.90 | −0.06 | −0.08 |
| 7.00 | −0.24 | −0.27 |
| 7.10 | −0.30 | −0.32 |
| 7.20 | −0.23 | −0.27 |
| 7.30 | −0.09 | −0.16 |
| 7.40 | 0.06 | −0.03 |
| 7.50 | 0.17 | 0.05 |
| 7.60 | 0.19 | 0.08 |
| 7.70 | 0.15 | 0.05 |
| 7.80 | 0.08 | 0.00 |
| 7.90 | 0.00 | −0.03 |
| 8.00 | −0.06 | −0.04 |

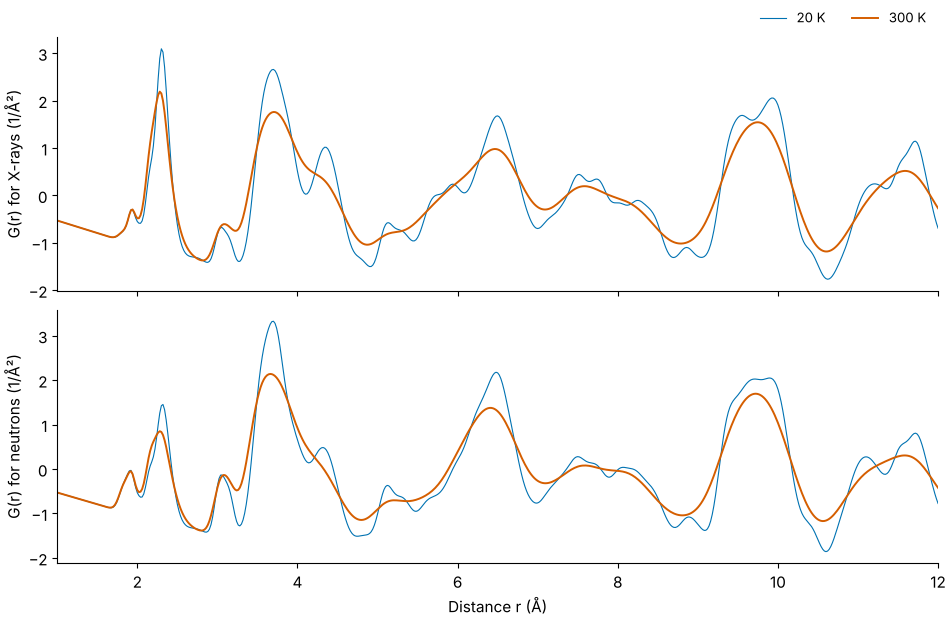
The reduced pair distribution function of ordering F1-2 at 20 and 300 K, weighted for X-rays and for neutrons. The peaks' widths come from harmonic vibration alone, with no instrument's blur.

#### Kinetic energies and isotopes

An atom's kinetic energy K is half of its share of every mode's energy, and its mean force constant is its mass times its mean square angular frequency. K exceeds the classical 3kT/2 by an amount that, when hot, goes as the force constant over the mass, so among one element's sites the stiffest draws the heavy isotopes most. Modes too soft to count elsewhere are given their classical energy here. For a nominal isotope one unit heavier than the element's mean mass m, whether or not it has one, ln β = (K/kT − 3/2)/(m + 1), to first order in the mass. For the first site below at 300 K that is (66.235/25.852 − 1.5)/(10.81 + 1) = 89.93×10⁻³. Between two phases at equilibrium the difference of their 1000 ln β is the vibrational part of the fractionation, per thousand. In the heaviest elements the nucleus's size matters more.

| Element | Atoms | Nearest neighbour (Å) | K at 20 K (meV) | K at 300 K | K at 600 K | Force constant (N/m) | 1000 ln β at 300 K | At 600 K |
| --- | --- | --- | --- | --- | --- | --- | --- | --- |
| B | 1 | 1.806 | 58.735 | 66.235 | 92.990 | 277 | 89.93 | 25.28 |
| B | 1 | 1.796 | 58.556 | 66.122 | 92.929 | 276 | 89.56 | 25.18 |
| Al | 1 | 2.131 | 34.248 | 50.269 | 83.668 | 267 | 15.88 | 4.22 |
| Al | 1 | 2.096 | 34.344 | 50.397 | 83.746 | 271 | 16.06 | 4.28 |
| Al | 1 | 2.133 | 34.109 | 50.189 | 83.622 | 265 | 15.77 | 4.19 |
| P | 1 | 2.007 | 35.862 | 51.493 | 84.372 | 343 | 15.38 | 4.12 |
| P | 1 | 1.924 | 45.036 | 58.138 | 88.304 | 550 | 23.42 | 6.50 |
| Cl | 1 | 2.007 | 17.248 | 42.855 | 79.708 | 123 | 4.33 | 1.14 |
| Cl | 1 | 2.303 | 17.794 | 41.890 | 79.139 | 89 | 3.30 | 0.84 |
| Cl | 1 | 2.131 | 17.162 | 42.329 | 79.402 | 105 | 3.77 | 0.98 |
| Cl | 1 | 1.863 | 19.782 | 43.271 | 79.903 | 134 | 4.77 | 1.25 |
| Cl | 1 | 2.164 | 16.793 | 42.139 | 79.294 | 99 | 3.57 | 0.92 |
| Cl | 1 | 2.030 | 16.351 | 42.542 | 79.534 | 113 | 3.99 | 1.05 |
| Cl | 1 | 2.146 | 16.448 | 42.067 | 79.262 | 97 | 3.49 | 0.91 |
| Cl | 1 | 2.291 | 18.055 | 42.030 | 79.211 | 94 | 3.45 | 0.88 |
| Cl | 1 | 1.940 | 19.131 | 43.974 | 80.340 | 161 | 5.51 | 1.48 |
| Cl | 1 | 2.162 | 17.566 | 42.359 | 79.407 | 105 | 3.80 | 0.98 |
| Cl | 1 | 2.310 | 17.484 | 41.828 | 79.107 | 88 | 3.24 | 0.82 |
| Cl | 1 | 1.892 | 19.345 | 42.972 | 79.731 | 124 | 4.45 | 1.15 |
| Cl | 1 | 1.896 | 20.231 | 43.174 | 79.833 | 130 | 4.66 | 1.21 |
| Cl | 1 | 1.924 | 20.064 | 44.372 | 80.567 | 174 | 5.94 | 1.60 |
| Cl | 1 | 2.222 | 18.509 | 42.110 | 79.252 | 96 | 3.54 | 0.90 |
| Cl | 1 | 2.150 | 17.305 | 42.283 | 79.373 | 103 | 3.72 | 0.96 |
| Cl | 1 | 2.271 | 16.179 | 41.746 | 79.072 | 86 | 3.15 | 0.80 |
| Cl | 1 | 1.862 | 19.325 | 43.104 | 79.817 | 129 | 4.59 | 1.20 |
| Cl | 1 | 2.155 | 17.081 | 42.162 | 79.307 | 100 | 3.59 | 0.93 |
| Cl | 1 | 2.144 | 16.693 | 42.178 | 79.322 | 101 | 3.61 | 0.94 |
| Cl | 1 | 1.870 | 19.726 | 43.168 | 79.844 | 131 | 4.66 | 1.21 |
| Cl | 1 | 2.237 | 15.797 | 41.694 | 79.045 | 84 | 3.09 | 0.79 |
| Cl | 1 | 1.937 | 19.507 | 44.062 | 80.388 | 163 | 5.61 | 1.50 |
| Cl | 1 | 2.300 | 17.341 | 41.813 | 79.101 | 87 | 3.22 | 0.82 |
| Cl | 1 | 2.149 | 16.589 | 42.061 | 79.258 | 97 | 3.48 | 0.90 |
| Cl | 1 | 1.874 | 19.459 | 43.116 | 79.815 | 129 | 4.60 | 1.20 |
| Cl | 1 | 1.806 | 18.076 | 43.085 | 79.857 | 133 | 4.57 | 1.22 |
| Cl | 1 | 2.025 | 17.239 | 42.669 | 79.598 | 117 | 4.13 | 1.08 |
| Cl | 1 | 2.165 | 17.073 | 42.072 | 79.257 | 97 | 3.50 | 0.90 |
| Cl | 1 | 2.148 | 17.188 | 42.277 | 79.370 | 103 | 3.71 | 0.96 |
| Cl | 1 | 2.239 | 16.452 | 41.808 | 79.103 | 88 | 3.22 | 0.82 |
| Cl | 1 | 2.096 | 15.068 | 42.107 | 79.311 | 101 | 3.53 | 0.93 |
| Cl | 1 | 2.194 | 16.839 | 42.053 | 79.233 | 95 | 3.48 | 0.89 |
| Cl | 1 | 2.133 | 15.905 | 42.046 | 79.258 | 97 | 3.47 | 0.90 |
| Cl | 1 | 1.796 | 18.074 | 43.203 | 79.931 | 137 | 4.70 | 1.26 |
| Cl | 1 | 1.931 | 19.378 | 44.122 | 80.428 | 166 | 5.67 | 1.52 |
| Co | 1 | 2.272 | 16.185 | 41.907 | 79.158 | 151 | 2.02 | 0.52 |
| Co | 1 | 2.253 | 15.977 | 41.781 | 79.092 | 145 | 1.94 | 0.50 |
| Cu | 1 | 2.313 | 8.610 | 39.687 | 78.015 | 46 | 0.54 | 0.14 |
| Cu | 1 | 2.291 | 8.382 | 39.645 | 77.995 | 44 | 0.52 | 0.13 |
| Cu | 1 | 2.297 | 8.519 | 39.641 | 77.992 | 44 | 0.52 | 0.13 |
| Cu | 1 | 2.237 | 8.479 | 39.770 | 78.059 | 51 | 0.59 | 0.15 |
| Cu | 1 | 2.314 | 8.583 | 39.633 | 77.988 | 44 | 0.51 | 0.13 |
| Cu | 1 | 2.157 | 12.041 | 40.510 | 78.438 | 89 | 1.04 | 0.26 |
| Cu | 1 | 2.310 | 8.766 | 39.695 | 78.020 | 47 | 0.55 | 0.14 |
| Cu | 1 | 2.239 | 8.528 | 39.789 | 78.069 | 52 | 0.61 | 0.15 |
| Cu | 1 | 2.194 | 8.825 | 40.054 | 78.209 | 66 | 0.76 | 0.20 |

### Ordering F1-1

The phonons are the learned potential's, from a supercell of 324 atoms and a mesh of 6×6×6 wave vectors. Distances are those of its static structure, with no thermal expansion.

#### Near contacts

Each row is a set of contacts that symmetry makes equal, in the first shell of its two elements. Two elements are listed if their shortest distance is within 1.25 times the larger of their nearest-neighbour distances. A shell ends at the widest gap in their distances that begins within 1.35 times the shortest. σ² is in Å². The last column is the share of the two atoms' separate motion at 300 K that their moving together removes.

| Pair | Length (Å) | In the primitive cell | σ² at 20 K | σ² at 100 K | σ² at 200 K | σ² at 300 K | σ² at 450 K | σ² at 600 K | Correlation |
| --- | --- | --- | --- | --- | --- | --- | --- | --- | --- |
| B–Cl | 1.806 | 1 | 0.0027 | 0.0028 | 0.0028 | 0.0030 | 0.0035 | 0.0041 | 94% |
| B–Cl | 1.843 | 1 | 0.0030 | 0.0030 | 0.0032 | 0.0034 | 0.0040 | 0.0048 | 93% |
| B–Cl | 1.858 | 1 | 0.0032 | 0.0032 | 0.0034 | 0.0037 | 0.0045 | 0.0054 | 92% |
| B–Cl | 1.862 | 1 | 0.0032 | 0.0032 | 0.0034 | 0.0037 | 0.0044 | 0.0054 | 92% |
| B–Cl | 1.863 | 1 | 0.0032 | 0.0032 | 0.0034 | 0.0037 | 0.0045 | 0.0054 | 93% |
| B–Cl | 1.864 | 1 | 0.0032 | 0.0032 | 0.0033 | 0.0037 | 0.0044 | 0.0053 | 91% |
| B–Cl | 1.864 | 1 | 0.0032 | 0.0032 | 0.0033 | 0.0036 | 0.0044 | 0.0053 | 91% |
| B–Cl | 1.894 | 1 | 0.0035 | 0.0036 | 0.0038 | 0.0043 | 0.0053 | 0.0065 | 90% |
| Al–Cl | 2.090 | 1 | 0.0021 | 0.0021 | 0.0022 | 0.0025 | 0.0031 | 0.0038 | 96% |
| Al–Cl | 2.097 | 1 | 0.0021 | 0.0021 | 0.0022 | 0.0025 | 0.0031 | 0.0039 | 95% |
| Al–Cl | 2.135 | 1 | 0.0023 | 0.0023 | 0.0025 | 0.0030 | 0.0038 | 0.0047 | 94% |
| Al–Cl | 2.141 | 1 | 0.0023 | 0.0024 | 0.0026 | 0.0030 | 0.0038 | 0.0048 | 94% |
| Al–Cl | 2.148 | 1 | 0.0024 | 0.0024 | 0.0026 | 0.0031 | 0.0040 | 0.0050 | 95% |
| Al–Cl | 2.155 | 1 | 0.0024 | 0.0024 | 0.0027 | 0.0031 | 0.0040 | 0.0050 | 93% |
| Al–Cl | 2.155 | 1 | 0.0024 | 0.0024 | 0.0026 | 0.0031 | 0.0039 | 0.0049 | 94% |
| Al–Cl | 2.163 | 1 | 0.0024 | 0.0025 | 0.0027 | 0.0032 | 0.0041 | 0.0051 | 94% |
| Al–Cl | 2.163 | 1 | 0.0024 | 0.0025 | 0.0027 | 0.0032 | 0.0041 | 0.0051 | 94% |
| Al–Cl | 2.163 | 1 | 0.0024 | 0.0025 | 0.0027 | 0.0032 | 0.0041 | 0.0051 | 93% |
| Al–Cl | 2.166 | 1 | 0.0025 | 0.0026 | 0.0029 | 0.0035 | 0.0046 | 0.0059 | 91% |
| Al–Cl | 2.178 | 1 | 0.0025 | 0.0026 | 0.0028 | 0.0033 | 0.0044 | 0.0055 | 94% |
| P–Cl | 1.925 | 1 | 0.0016 | 0.0016 | 0.0016 | 0.0017 | 0.0021 | 0.0025 | 96% |
| P–Cl | 1.931 | 1 | 0.0016 | 0.0016 | 0.0016 | 0.0018 | 0.0021 | 0.0025 | 97% |
| P–Cl | 1.938 | 1 | 0.0016 | 0.0016 | 0.0017 | 0.0018 | 0.0022 | 0.0026 | 97% |
| P–Cl | 1.941 | 1 | 0.0016 | 0.0016 | 0.0017 | 0.0018 | 0.0022 | 0.0026 | 97% |
| P–Cl | 2.009 | 1 | 0.0019 | 0.0019 | 0.0020 | 0.0023 | 0.0028 | 0.0035 | 96% |
| P–Cl | 2.024 | 1 | 0.0020 | 0.0020 | 0.0021 | 0.0024 | 0.0030 | 0.0037 | 97% |
| P–Cl | 2.026 | 1 | 0.0020 | 0.0020 | 0.0021 | 0.0024 | 0.0030 | 0.0037 | 96% |
| Cu–P | 2.159 | 1 | 0.0024 | 0.0025 | 0.0033 | 0.0042 | 0.0059 | 0.0076 | 91% |
| Co–Cl | 2.246 | 1 | 0.0024 | 0.0024 | 0.0030 | 0.0038 | 0.0052 | 0.0066 | 93% |
| Co–Cl | 2.273 | 1 | 0.0025 | 0.0026 | 0.0032 | 0.0041 | 0.0057 | 0.0073 | 93% |
| Co–Cl | 2.273 | 1 | 0.0025 | 0.0026 | 0.0032 | 0.0041 | 0.0057 | 0.0074 | 94% |
| Co–Cl | 2.273 | 1 | 0.0025 | 0.0026 | 0.0032 | 0.0041 | 0.0057 | 0.0073 | 94% |
| Co–Cl | 2.297 | 1 | 0.0026 | 0.0028 | 0.0035 | 0.0046 | 0.0064 | 0.0083 | 92% |
| Co–Cl | 2.309 | 1 | 0.0027 | 0.0029 | 0.0037 | 0.0049 | 0.0068 | 0.0089 | 88% |
| Co–Cl | 2.309 | 1 | 0.0027 | 0.0029 | 0.0037 | 0.0049 | 0.0068 | 0.0089 | 92% |
| Co–Cl | 2.319 | 1 | 0.0028 | 0.0029 | 0.0038 | 0.0050 | 0.0070 | 0.0091 | 90% |
| Cu–Cl | 2.199 | 1 | 0.0027 | 0.0031 | 0.0042 | 0.0056 | 0.0079 | 0.0103 | 90% |
| Cu–Cl | 2.235 | 1 | 0.0029 | 0.0033 | 0.0045 | 0.0061 | 0.0087 | 0.0113 | 91% |
| Cu–Cl | 2.236 | 1 | 0.0030 | 0.0037 | 0.0054 | 0.0074 | 0.0107 | 0.0140 | 88% |
| Cu–Cl | 2.238 | 1 | 0.0029 | 0.0034 | 0.0048 | 0.0065 | 0.0093 | 0.0122 | 91% |
| Cu–Cl | 2.270 | 1 | 0.0029 | 0.0032 | 0.0043 | 0.0058 | 0.0083 | 0.0108 | 91% |
| Cu–Cl | 2.284 | 1 | 0.0036 | 0.0050 | 0.0079 | 0.0112 | 0.0163 | 0.0215 | 82% |
| Cu–Cl | 2.293 | 1 | 0.0034 | 0.0041 | 0.0059 | 0.0082 | 0.0118 | 0.0156 | 88% |
| Cu–Cl | 2.299 | 1 | 0.0035 | 0.0043 | 0.0065 | 0.0090 | 0.0130 | 0.0171 | 84% |
| Cu–Cl | 2.310 | 1 | 0.0036 | 0.0045 | 0.0068 | 0.0095 | 0.0138 | 0.0182 | 82% |
| Cu–Cl | 2.310 | 1 | 0.0036 | 0.0045 | 0.0069 | 0.0096 | 0.0140 | 0.0184 | 88% |
| Cu–Cl | 2.319 | 1 | 0.0036 | 0.0045 | 0.0067 | 0.0094 | 0.0136 | 0.0179 | 85% |
| Cu–Cl | 2.322 | 1 | 0.0040 | 0.0055 | 0.0087 | 0.0124 | 0.0182 | 0.0240 | 82% |
| Cu–Cl | 2.327 | 1 | 0.0035 | 0.0041 | 0.0060 | 0.0083 | 0.0120 | 0.0158 | 86% |
| Cu–Cl | 2.328 | 1 | 0.0039 | 0.0050 | 0.0078 | 0.0110 | 0.0160 | 0.0211 | 85% |
| Cu–Cl | 2.331 | 1 | 0.0038 | 0.0049 | 0.0075 | 0.0106 | 0.0154 | 0.0204 | 85% |
| Cu–Cl | 2.333 | 1 | 0.0039 | 0.0053 | 0.0085 | 0.0120 | 0.0176 | 0.0232 | 82% |
| Cu–Cl | 2.336 | 1 | 0.0041 | 0.0057 | 0.0091 | 0.0129 | 0.0189 | 0.0250 | 81% |
| Cu–Cl | 2.337 | 1 | 0.0040 | 0.0052 | 0.0081 | 0.0115 | 0.0168 | 0.0222 | 82% |
| Cu–Cl | 2.342 | 1 | 0.0040 | 0.0052 | 0.0082 | 0.0116 | 0.0169 | 0.0223 | 84% |
| Cu–Cl | 2.342 | 1 | 0.0040 | 0.0051 | 0.0080 | 0.0113 | 0.0165 | 0.0217 | 83% |
| Cu–Cl | 2.345 | 1 | 0.0042 | 0.0060 | 0.0098 | 0.0140 | 0.0205 | 0.0271 | 80% |
| Cu–Cl | 2.349 | 1 | 0.0044 | 0.0068 | 0.0114 | 0.0164 | 0.0241 | 0.0319 | 78% |
| Cu–Cl | 2.351 | 1 | 0.0041 | 0.0055 | 0.0087 | 0.0124 | 0.0181 | 0.0239 | 83% |
| Cu–Cl | 2.368 | 1 | 0.0044 | 0.0061 | 0.0099 | 0.0141 | 0.0207 | 0.0274 | 81% |
| Cu–Cl | 2.383 | 1 | 0.0047 | 0.0075 | 0.0126 | 0.0183 | 0.0269 | 0.0357 | 76% |
| Cu–Cl | 2.387 | 1 | 0.0047 | 0.0074 | 0.0126 | 0.0182 | 0.0268 | 0.0355 | 72% |
| Cu–Cl | 2.395 | 1 | 0.0045 | 0.0065 | 0.0107 | 0.0153 | 0.0225 | 0.0298 | 74% |
| Cu–Cl | 2.403 | 1 | 0.0051 | 0.0081 | 0.0138 | 0.0200 | 0.0296 | 0.0392 | 75% |
| Cu–Cl | 2.415 | 1 | 0.0059 | 0.0114 | 0.0205 | 0.0300 | 0.0445 | 0.0591 | 69% |
| Cu–Cl | 2.428 | 1 | 0.0056 | 0.0103 | 0.0183 | 0.0267 | 0.0395 | 0.0525 | 67% |
| Cu–Cl | 2.446 | 1 | 0.0059 | 0.0106 | 0.0188 | 0.0274 | 0.0407 | 0.0540 | 62% |
| Cu–Cl | 2.451 | 1 | 0.0049 | 0.0072 | 0.0121 | 0.0174 | 0.0256 | 0.0339 | 72% |
| Cu–Cl | 2.484 | 1 | 0.0076 | 0.0180 | 0.0337 | 0.0498 | 0.0743 | 0.0988 | 56% |
| Cu–Cl | 2.731 | 1 | 0.0162 | 0.0535 | 0.1046 | 0.1561 | 0.2337 | 0.3114 | 5% |
| Cu–Cl | 2.792 | 1 | 0.0101 | 0.0260 | 0.0496 | 0.0737 | 0.1100 | 0.1465 | 31% |

Where a shell is narrow, a measurement sees its thermal σ² and the static variance of its lengths added together. By kind, and split at any gap of over 0.2 Å, these are:

| Pair | Contacts in the primitive cell | Mean length (Å) | Static variance (Å²) | Thermal σ² at 20 K (Å²) | At 300 K | Range of lengths (Å) | Range of σ² at 300 K |
| --- | --- | --- | --- | --- | --- | --- | --- |
| B–Cl | 8 | 1.857 | 0.0005 | 0.0031 | 0.0036 | 1.806 to 1.894 | 0.0030 to 0.0043 |
| Al–Cl | 12 | 2.146 | 0.0007 | 0.0024 | 0.0030 | 2.090 to 2.178 | 0.0025 to 0.0035 |
| P–Cl | 7 | 1.971 | 0.0019 | 0.0018 | 0.0020 | 1.925 to 2.026 | 0.0017 to 0.0024 |
| Cu–P | 1 | 2.159 | 0.0000 | 0.0024 | 0.0042 | 2.159 to 2.159 | 0.0042 to 0.0042 |
| Co–Cl | 8 | 2.287 | 0.0005 | 0.0026 | 0.0044 | 2.246 to 2.319 | 0.0038 to 0.0050 |
| Cu–Cl from 2.20 Å | 33 | 2.339 | 0.0041 | 0.0042 | 0.0142 | 2.199 to 2.484 | 0.0056 to 0.0498 |
| Cu–Cl from 2.73 Å | 2 | 2.761 | 0.0009 | 0.0131 | 0.1149 | 2.731 to 2.792 | 0.0737 to 0.1561 |

#### Pair distribution

Every pair within 13.5 Å adds a Gaussian of variance σ² at its distance. With ρᵢⱼ(r) the pairs of two elements per Å and per atom, each counted from both of its atoms, ρ the atoms per Å³ and w an element's weight, G(r) = Σ wᵢ·wⱼ·ρᵢⱼ(r)/(⟨w⟩²·r) − 4πr·ρ. Here ρ = 1/23.589. For X-rays w is taken as the atomic number, and for neutrons it is the natural element's scattering length in pymatgen's table. At 300 K, in 1/Å²:

| r (Å) | X-rays | neutrons |
| --- | --- | --- |
| 1.20 | −0.64 | −0.64 |
| 1.30 | −0.69 | −0.69 |
| 1.40 | −0.75 | −0.75 |
| 1.50 | −0.80 | −0.80 |
| 1.60 | −0.85 | −0.85 |
| 1.70 | −0.89 | −0.87 |
| 1.80 | −0.78 | −0.44 |
| 1.90 | −0.41 | −0.05 |
| 2.00 | −0.48 | −0.49 |
| 2.10 | 0.16 | −0.19 |
| 2.20 | 1.57 | 0.61 |
| 2.30 | 2.16 | 0.85 |
| 2.40 | 0.80 | 0.15 |
| 2.50 | −0.46 | −0.69 |
| 2.60 | −1.05 | −1.14 |
| 2.70 | −1.29 | −1.33 |
| 2.80 | −1.39 | −1.40 |
| 2.90 | −1.26 | −1.16 |
| 3.00 | −0.82 | −0.46 |
| 3.10 | −0.63 | −0.17 |
| 3.20 | −0.73 | −0.41 |
| 3.30 | −0.57 | −0.34 |
| 3.40 | 0.20 | 0.57 |
| 3.50 | 1.11 | 1.62 |
| 3.60 | 1.66 | 2.14 |
| 3.70 | 1.80 | 2.17 |
| 3.80 | 1.66 | 1.94 |
| 3.90 | 1.31 | 1.48 |
| 4.00 | 0.93 | 0.99 |
| 4.10 | 0.70 | 0.61 |
| 4.20 | 0.58 | 0.36 |
| 4.30 | 0.45 | 0.11 |
| 4.40 | 0.20 | −0.21 |
| 4.50 | −0.16 | −0.58 |
| 4.60 | −0.57 | −0.92 |
| 4.70 | −0.91 | −1.15 |
| 4.80 | −1.09 | −1.21 |
| 4.90 | −1.12 | −1.12 |
| 5.00 | −1.02 | −0.95 |
| 5.10 | −0.89 | −0.79 |
| 5.20 | −0.81 | −0.72 |
| 5.30 | −0.75 | −0.71 |
| 5.40 | −0.65 | −0.70 |
| 5.50 | −0.50 | −0.65 |
| 5.60 | −0.33 | −0.57 |
| 5.70 | −0.17 | −0.45 |
| 5.80 | −0.05 | −0.28 |
| 5.90 | 0.07 | −0.03 |
| 6.00 | 0.21 | 0.30 |
| 6.10 | 0.44 | 0.71 |
| 6.20 | 0.74 | 1.13 |
| 6.30 | 1.03 | 1.45 |
| 6.40 | 1.20 | 1.57 |
| 6.50 | 1.17 | 1.43 |
| 6.60 | 0.93 | 1.09 |
| 6.70 | 0.55 | 0.61 |
| 6.80 | 0.11 | 0.13 |
| 6.90 | −0.25 | −0.24 |
| 7.00 | −0.46 | −0.44 |
| 7.10 | −0.50 | −0.47 |
| 7.20 | −0.38 | −0.35 |
| 7.30 | −0.16 | −0.15 |
| 7.40 | 0.07 | 0.04 |
| 7.50 | 0.25 | 0.16 |
| 7.60 | 0.32 | 0.19 |
| 7.70 | 0.29 | 0.15 |
| 7.80 | 0.21 | 0.08 |
| 7.90 | 0.10 | 0.01 |
| 8.00 | −0.02 | −0.06 |

#### Kinetic energies and isotopes

An atom's kinetic energy K is half of its share of every mode's energy, and its mean force constant is its mass times its mean square angular frequency. K exceeds the classical 3kT/2 by an amount that, when hot, goes as the force constant over the mass, so among one element's sites the stiffest draws the heavy isotopes most. Modes too soft to count elsewhere are given their classical energy here. For a nominal isotope one unit heavier than the element's mean mass m, whether or not it has one, ln β = (K/kT − 3/2)/(m + 1), to first order in the mass. For the first site below at 300 K that is (66.203/25.852 − 1.5)/(10.81 + 1) = 89.83×10⁻³. Between two phases at equilibrium the difference of their 1000 ln β is the vibrational part of the fractionation, per thousand. In the heaviest elements the nucleus's size matters more.

| Element | Atoms | Nearest neighbour (Å) | K at 20 K (meV) | K at 300 K | K at 600 K | Force constant (N/m) | 1000 ln β at 300 K | At 600 K |
| --- | --- | --- | --- | --- | --- | --- | --- | --- |
| B | 1 | 1.806 | 58.701 | 66.203 | 92.970 | 277 | 89.83 | 25.24 |
| B | 1 | 1.843 | 58.690 | 66.092 | 92.863 | 274 | 89.46 | 25.07 |
| Al | 1 | 2.097 | 34.316 | 50.384 | 83.739 | 271 | 16.04 | 4.27 |
| Al | 1 | 2.090 | 34.200 | 50.334 | 83.713 | 270 | 15.97 | 4.26 |
| Al | 1 | 2.135 | 34.089 | 50.171 | 83.612 | 265 | 15.75 | 4.19 |
| P | 1 | 2.009 | 35.860 | 51.498 | 84.375 | 344 | 15.39 | 4.13 |
| P | 1 | 1.925 | 45.029 | 58.129 | 88.299 | 549 | 23.41 | 6.50 |
| Cl | 1 | 2.009 | 17.250 | 42.817 | 79.686 | 122 | 4.29 | 1.13 |
| Cl | 1 | 2.309 | 17.585 | 41.800 | 79.092 | 87 | 3.21 | 0.82 |
| Cl | 1 | 1.843 | 19.553 | 43.258 | 79.908 | 135 | 4.75 | 1.25 |
| Cl | 1 | 1.863 | 19.796 | 43.276 | 79.906 | 134 | 4.77 | 1.25 |
| Cl | 1 | 2.163 | 16.738 | 42.120 | 79.285 | 98 | 3.55 | 0.92 |
| Cl | 1 | 2.026 | 16.460 | 42.592 | 79.562 | 115 | 4.05 | 1.06 |
| Cl | 1 | 2.148 | 16.661 | 42.125 | 79.292 | 99 | 3.55 | 0.92 |
| Cl | 1 | 2.293 | 18.239 | 42.064 | 79.228 | 95 | 3.49 | 0.89 |
| Cl | 1 | 1.941 | 19.135 | 43.979 | 80.342 | 161 | 5.52 | 1.48 |
| Cl | 1 | 2.163 | 17.667 | 42.393 | 79.425 | 106 | 3.84 | 0.99 |
| Cl | 1 | 2.299 | 17.902 | 41.964 | 79.177 | 92 | 3.38 | 0.86 |
| Cl | 1 | 2.178 | 17.121 | 42.163 | 79.302 | 99 | 3.59 | 0.93 |
| Cl | 1 | 1.894 | 20.047 | 43.104 | 79.797 | 128 | 4.59 | 1.19 |
| Cl | 1 | 1.925 | 20.210 | 44.394 | 80.578 | 175 | 5.96 | 1.60 |
| Cl | 1 | 2.236 | 18.253 | 42.005 | 79.197 | 93 | 3.42 | 0.87 |
| Cl | 1 | 1.858 | 19.496 | 43.135 | 79.834 | 130 | 4.62 | 1.21 |
| Cl | 1 | 2.270 | 16.295 | 41.758 | 79.078 | 86 | 3.16 | 0.81 |
| Cl | 1 | 1.864 | 19.534 | 43.151 | 79.841 | 131 | 4.64 | 1.21 |
| Cl | 1 | 2.155 | 17.073 | 42.165 | 79.309 | 100 | 3.59 | 0.93 |
| Cl | 1 | 2.141 | 16.631 | 42.179 | 79.324 | 101 | 3.61 | 0.94 |
| Cl | 1 | 2.155 | 17.463 | 42.326 | 79.393 | 105 | 3.77 | 0.97 |
| Cl | 1 | 2.235 | 15.789 | 41.714 | 79.056 | 85 | 3.12 | 0.80 |
| Cl | 1 | 1.938 | 19.452 | 44.054 | 80.384 | 163 | 5.60 | 1.50 |
| Cl | 1 | 2.297 | 17.579 | 41.875 | 79.132 | 89 | 3.29 | 0.84 |
| Cl | 1 | 1.862 | 19.212 | 43.030 | 79.778 | 127 | 4.51 | 1.18 |
| Cl | 1 | 2.163 | 16.920 | 42.158 | 79.303 | 99 | 3.59 | 0.93 |
| Cl | 1 | 1.806 | 18.095 | 43.087 | 79.858 | 133 | 4.57 | 1.22 |
| Cl | 1 | 2.024 | 17.268 | 42.680 | 79.604 | 117 | 4.14 | 1.09 |
| Cl | 1 | 2.166 | 16.774 | 41.971 | 79.205 | 94 | 3.39 | 0.88 |
| Cl | 1 | 1.864 | 19.551 | 43.145 | 79.838 | 130 | 4.63 | 1.21 |
| Cl | 1 | 2.238 | 16.568 | 41.835 | 79.117 | 88 | 3.24 | 0.83 |
| Cl | 1 | 2.097 | 15.090 | 42.093 | 79.302 | 100 | 3.52 | 0.93 |
| Cl | 1 | 2.199 | 17.001 | 42.099 | 79.258 | 96 | 3.52 | 0.90 |
| Cl | 1 | 2.135 | 16.252 | 42.143 | 79.307 | 100 | 3.57 | 0.93 |
| Cl | 1 | 2.090 | 15.429 | 42.192 | 79.357 | 103 | 3.62 | 0.96 |
| Cl | 1 | 1.931 | 19.377 | 44.122 | 80.428 | 166 | 5.67 | 1.52 |
| Co | 1 | 2.273 | 16.190 | 41.910 | 79.160 | 151 | 2.02 | 0.52 |
| Co | 1 | 2.246 | 16.006 | 41.799 | 79.102 | 146 | 1.95 | 0.50 |
| Cu | 1 | 2.319 | 8.629 | 39.669 | 78.006 | 46 | 0.53 | 0.13 |
| Cu | 1 | 2.293 | 8.407 | 39.641 | 77.993 | 44 | 0.52 | 0.13 |
| Cu | 1 | 2.310 | 8.473 | 39.646 | 77.995 | 44 | 0.52 | 0.13 |
| Cu | 1 | 2.235 | 8.408 | 39.750 | 78.049 | 50 | 0.58 | 0.15 |
| Cu | 1 | 2.328 | 8.659 | 39.663 | 78.003 | 45 | 0.53 | 0.13 |
| Cu | 1 | 2.159 | 11.890 | 40.478 | 78.422 | 88 | 1.02 | 0.26 |
| Cu | 1 | 2.299 | 8.556 | 39.671 | 78.008 | 46 | 0.54 | 0.14 |
| Cu | 1 | 2.238 | 8.492 | 39.791 | 78.070 | 52 | 0.61 | 0.15 |
| Cu | 1 | 2.199 | 8.762 | 39.992 | 78.176 | 63 | 0.73 | 0.19 |

### Ordering F1-13

The phonons are the learned potential's, from a supercell of 324 atoms and a mesh of 6×6×6 wave vectors. Distances are those of its static structure, with no thermal expansion.

#### Near contacts

Each row is a set of contacts that symmetry makes equal, in the first shell of its two elements. Two elements are listed if their shortest distance is within 1.25 times the larger of their nearest-neighbour distances. A shell ends at the widest gap in their distances that begins within 1.35 times the shortest. σ² is in Å². The last column is the share of the two atoms' separate motion at 300 K that their moving together removes.

| Pair | Length (Å) | In the primitive cell | σ² at 20 K | σ² at 100 K | σ² at 200 K | σ² at 300 K | σ² at 450 K | σ² at 600 K | Correlation |
| --- | --- | --- | --- | --- | --- | --- | --- | --- | --- |
| B–Cl | 1.801 | 1 | 0.0027 | 0.0027 | 0.0028 | 0.0029 | 0.0034 | 0.0039 | 94% |
| B–Cl | 1.851 | 1 | 0.0031 | 0.0031 | 0.0032 | 0.0035 | 0.0042 | 0.0051 | 92% |
| B–Cl | 1.854 | 1 | 0.0031 | 0.0031 | 0.0033 | 0.0036 | 0.0042 | 0.0051 | 92% |
| B–Cl | 1.860 | 1 | 0.0031 | 0.0032 | 0.0033 | 0.0036 | 0.0043 | 0.0052 | 91% |
| B–Cl | 1.864 | 1 | 0.0032 | 0.0033 | 0.0035 | 0.0039 | 0.0047 | 0.0057 | 91% |
| B–Cl | 1.875 | 1 | 0.0033 | 0.0033 | 0.0034 | 0.0038 | 0.0046 | 0.0055 | 93% |
| B–Cl | 1.879 | 1 | 0.0033 | 0.0034 | 0.0035 | 0.0039 | 0.0047 | 0.0057 | 93% |
| B–Cl | 1.881 | 1 | 0.0033 | 0.0034 | 0.0036 | 0.0039 | 0.0048 | 0.0058 | 92% |
| Al–Cl | 2.096 | 1 | 0.0021 | 0.0021 | 0.0022 | 0.0025 | 0.0031 | 0.0039 | 95% |
| Al–Cl | 2.098 | 1 | 0.0021 | 0.0021 | 0.0022 | 0.0026 | 0.0032 | 0.0039 | 95% |
| Al–Cl | 2.133 | 1 | 0.0023 | 0.0023 | 0.0025 | 0.0029 | 0.0037 | 0.0046 | 93% |
| Al–Cl | 2.136 | 1 | 0.0023 | 0.0023 | 0.0026 | 0.0030 | 0.0038 | 0.0048 | 95% |
| Al–Cl | 2.143 | 1 | 0.0023 | 0.0023 | 0.0025 | 0.0030 | 0.0038 | 0.0047 | 94% |
| Al–Cl | 2.146 | 1 | 0.0024 | 0.0024 | 0.0026 | 0.0030 | 0.0039 | 0.0049 | 94% |
| Al–Cl | 2.153 | 1 | 0.0024 | 0.0024 | 0.0026 | 0.0031 | 0.0040 | 0.0050 | 94% |
| Al–Cl | 2.154 | 1 | 0.0024 | 0.0024 | 0.0026 | 0.0031 | 0.0039 | 0.0049 | 93% |
| Al–Cl | 2.157 | 1 | 0.0024 | 0.0024 | 0.0027 | 0.0031 | 0.0040 | 0.0050 | 95% |
| Al–Cl | 2.167 | 1 | 0.0025 | 0.0026 | 0.0029 | 0.0034 | 0.0045 | 0.0056 | 92% |
| Al–Cl | 2.170 | 1 | 0.0025 | 0.0025 | 0.0027 | 0.0032 | 0.0042 | 0.0053 | 94% |
| Al–Cl | 2.181 | 1 | 0.0026 | 0.0026 | 0.0029 | 0.0035 | 0.0045 | 0.0057 | 93% |
| P–Cl | 1.926 | 1 | 0.0016 | 0.0016 | 0.0016 | 0.0018 | 0.0021 | 0.0025 | 97% |
| P–Cl | 1.934 | 1 | 0.0016 | 0.0016 | 0.0017 | 0.0018 | 0.0021 | 0.0026 | 97% |
| P–Cl | 1.935 | 1 | 0.0016 | 0.0016 | 0.0017 | 0.0018 | 0.0021 | 0.0026 | 97% |
| P–Cl | 1.939 | 1 | 0.0016 | 0.0016 | 0.0017 | 0.0018 | 0.0022 | 0.0026 | 97% |
| P–Cl | 2.002 | 1 | 0.0019 | 0.0019 | 0.0020 | 0.0022 | 0.0027 | 0.0034 | 97% |
| P–Cl | 2.029 | 1 | 0.0020 | 0.0020 | 0.0021 | 0.0024 | 0.0030 | 0.0038 | 97% |
| P–Cl | 2.030 | 1 | 0.0020 | 0.0020 | 0.0021 | 0.0024 | 0.0030 | 0.0038 | 96% |
| Cu–P | 2.157 | 1 | 0.0023 | 0.0025 | 0.0032 | 0.0042 | 0.0058 | 0.0075 | 92% |
| Co–Cl | 2.241 | 1 | 0.0023 | 0.0024 | 0.0029 | 0.0037 | 0.0050 | 0.0064 | 94% |
| Co–Cl | 2.263 | 1 | 0.0024 | 0.0025 | 0.0031 | 0.0039 | 0.0054 | 0.0070 | 94% |
| Co–Cl | 2.274 | 1 | 0.0025 | 0.0026 | 0.0032 | 0.0042 | 0.0057 | 0.0074 | 94% |
| Co–Cl | 2.280 | 1 | 0.0025 | 0.0026 | 0.0033 | 0.0042 | 0.0058 | 0.0075 | 93% |
| Co–Cl | 2.305 | 1 | 0.0027 | 0.0028 | 0.0036 | 0.0047 | 0.0065 | 0.0085 | 89% |
| Co–Cl | 2.306 | 1 | 0.0027 | 0.0029 | 0.0037 | 0.0048 | 0.0067 | 0.0087 | 92% |
| Co–Cl | 2.309 | 1 | 0.0027 | 0.0029 | 0.0037 | 0.0049 | 0.0068 | 0.0088 | 91% |
| Co–Cl | 2.331 | 1 | 0.0028 | 0.0030 | 0.0039 | 0.0052 | 0.0073 | 0.0095 | 88% |
| Cu–Cl | 2.227 | 1 | 0.0029 | 0.0033 | 0.0045 | 0.0061 | 0.0087 | 0.0114 | 90% |
| Cu–Cl | 2.241 | 1 | 0.0030 | 0.0036 | 0.0051 | 0.0070 | 0.0100 | 0.0131 | 89% |
| Cu–Cl | 2.251 | 1 | 0.0030 | 0.0034 | 0.0047 | 0.0064 | 0.0091 | 0.0119 | 91% |
| Cu–Cl | 2.263 | 1 | 0.0029 | 0.0032 | 0.0043 | 0.0057 | 0.0081 | 0.0106 | 90% |
| Cu–Cl | 2.272 | 1 | 0.0033 | 0.0042 | 0.0062 | 0.0086 | 0.0124 | 0.0164 | 86% |
| Cu–Cl | 2.276 | 1 | 0.0033 | 0.0041 | 0.0060 | 0.0083 | 0.0120 | 0.0158 | 87% |
| Cu–Cl | 2.282 | 1 | 0.0033 | 0.0040 | 0.0059 | 0.0082 | 0.0118 | 0.0155 | 88% |
| Cu–Cl | 2.286 | 1 | 0.0034 | 0.0041 | 0.0060 | 0.0083 | 0.0119 | 0.0157 | 87% |
| Cu–Cl | 2.303 | 1 | 0.0035 | 0.0043 | 0.0066 | 0.0091 | 0.0132 | 0.0174 | 87% |
| Cu–Cl | 2.309 | 1 | 0.0036 | 0.0044 | 0.0066 | 0.0093 | 0.0134 | 0.0177 | 86% |
| Cu–Cl | 2.310 | 1 | 0.0038 | 0.0050 | 0.0077 | 0.0109 | 0.0158 | 0.0209 | 85% |
| Cu–Cl | 2.314 | 1 | 0.0037 | 0.0049 | 0.0077 | 0.0109 | 0.0158 | 0.0209 | 84% |
| Cu–Cl | 2.323 | 1 | 0.0037 | 0.0048 | 0.0074 | 0.0104 | 0.0151 | 0.0199 | 81% |
| Cu–Cl | 2.323 | 1 | 0.0034 | 0.0040 | 0.0058 | 0.0080 | 0.0115 | 0.0151 | 86% |
| Cu–Cl | 2.324 | 1 | 0.0038 | 0.0051 | 0.0079 | 0.0111 | 0.0162 | 0.0214 | 83% |
| Cu–Cl | 2.326 | 1 | 0.0039 | 0.0053 | 0.0085 | 0.0121 | 0.0176 | 0.0233 | 83% |
| Cu–Cl | 2.332 | 1 | 0.0039 | 0.0050 | 0.0078 | 0.0111 | 0.0161 | 0.0213 | 85% |
| Cu–Cl | 2.336 | 1 | 0.0040 | 0.0051 | 0.0080 | 0.0112 | 0.0164 | 0.0216 | 85% |
| Cu–Cl | 2.337 | 1 | 0.0039 | 0.0049 | 0.0076 | 0.0107 | 0.0156 | 0.0205 | 84% |
| Cu–Cl | 2.337 | 1 | 0.0038 | 0.0049 | 0.0075 | 0.0106 | 0.0154 | 0.0203 | 82% |
| Cu–Cl | 2.340 | 1 | 0.0041 | 0.0055 | 0.0087 | 0.0123 | 0.0180 | 0.0237 | 82% |
| Cu–Cl | 2.344 | 1 | 0.0041 | 0.0059 | 0.0095 | 0.0136 | 0.0199 | 0.0263 | 81% |
| Cu–Cl | 2.348 | 1 | 0.0043 | 0.0064 | 0.0105 | 0.0150 | 0.0221 | 0.0292 | 80% |
| Cu–Cl | 2.356 | 1 | 0.0044 | 0.0063 | 0.0104 | 0.0150 | 0.0220 | 0.0290 | 77% |
| Cu–Cl | 2.374 | 1 | 0.0043 | 0.0060 | 0.0097 | 0.0138 | 0.0202 | 0.0267 | 77% |
| Cu–Cl | 2.393 | 1 | 0.0047 | 0.0068 | 0.0113 | 0.0162 | 0.0239 | 0.0316 | 78% |
| Cu–Cl | 2.397 | 1 | 0.0048 | 0.0070 | 0.0116 | 0.0167 | 0.0245 | 0.0325 | 78% |
| Cu–Cl | 2.420 | 1 | 0.0052 | 0.0083 | 0.0142 | 0.0206 | 0.0304 | 0.0403 | 72% |
| Cu–Cl | 2.429 | 1 | 0.0061 | 0.0123 | 0.0222 | 0.0326 | 0.0484 | 0.0643 | 57% |
| Cu–Cl | 2.433 | 1 | 0.0055 | 0.0093 | 0.0163 | 0.0237 | 0.0351 | 0.0466 | 69% |
| Cu–Cl | 2.439 | 1 | 0.0060 | 0.0111 | 0.0197 | 0.0289 | 0.0429 | 0.0569 | 69% |
| Cu–Cl | 2.473 | 1 | 0.0061 | 0.0113 | 0.0202 | 0.0295 | 0.0438 | 0.0582 | 67% |
| Cu–Cl | 2.475 | 1 | 0.0053 | 0.0084 | 0.0144 | 0.0209 | 0.0309 | 0.0410 | 71% |
| Cu–Cl | 2.553 | 1 | 0.0098 | 0.0259 | 0.0495 | 0.0735 | 0.1097 | 0.1461 | 39% |
| Cu–Cl | 2.906 | 1 | 0.0104 | 0.0267 | 0.0510 | 0.0758 | 0.1132 | 0.1507 | 27% |

Where a shell is narrow, a measurement sees its thermal σ² and the static variance of its lengths added together. By kind, and split at any gap of over 0.2 Å, these are:

| Pair | Contacts in the primitive cell | Mean length (Å) | Static variance (Å²) | Thermal σ² at 20 K (Å²) | At 300 K | Range of lengths (Å) | Range of σ² at 300 K |
| --- | --- | --- | --- | --- | --- | --- | --- |
| B–Cl | 8 | 1.858 | 0.0006 | 0.0031 | 0.0036 | 1.801 to 1.881 | 0.0029 to 0.0039 |
| Al–Cl | 12 | 2.145 | 0.0006 | 0.0024 | 0.0030 | 2.096 to 2.181 | 0.0025 to 0.0035 |
| P–Cl | 7 | 1.971 | 0.0019 | 0.0018 | 0.0020 | 1.926 to 2.030 | 0.0018 to 0.0024 |
| Cu–P | 1 | 2.157 | 0.0000 | 0.0023 | 0.0042 | 2.157 to 2.157 | 0.0042 to 0.0042 |
| Co–Cl | 8 | 2.289 | 0.0007 | 0.0026 | 0.0044 | 2.241 to 2.331 | 0.0037 to 0.0052 |
| Cu–Cl from 2.23 Å | 34 | 2.345 | 0.0052 | 0.0043 | 0.0152 | 2.227 to 2.553 | 0.0057 to 0.0735 |
| Cu–Cl from 2.91 Å | 1 | 2.906 | 0.0000 | 0.0104 | 0.0758 | 2.906 to 2.906 | 0.0758 to 0.0758 |

#### Pair distribution

Every pair within 13.5 Å adds a Gaussian of variance σ² at its distance. With ρᵢⱼ(r) the pairs of two elements per Å and per atom, each counted from both of its atoms, ρ the atoms per Å³ and w an element's weight, G(r) = Σ wᵢ·wⱼ·ρᵢⱼ(r)/(⟨w⟩²·r) − 4πr·ρ. Here ρ = 1/23.690. For X-rays w is taken as the atomic number, and for neutrons it is the natural element's scattering length in pymatgen's table. At 300 K, in 1/Å²:

| r (Å) | X-rays | neutrons |
| --- | --- | --- |
| 1.20 | −0.64 | −0.64 |
| 1.30 | −0.69 | −0.69 |
| 1.40 | −0.74 | −0.74 |
| 1.50 | −0.80 | −0.80 |
| 1.60 | −0.85 | −0.85 |
| 1.70 | −0.89 | −0.86 |
| 1.80 | −0.78 | −0.46 |
| 1.90 | −0.40 | −0.04 |
| 2.00 | −0.49 | −0.50 |
| 2.10 | 0.15 | −0.19 |
| 2.20 | 1.56 | 0.60 |
| 2.30 | 2.25 | 0.92 |
| 2.40 | 0.82 | 0.16 |
| 2.50 | −0.48 | −0.70 |
| 2.60 | −1.04 | −1.13 |
| 2.70 | −1.29 | −1.32 |
| 2.80 | −1.39 | −1.40 |
| 2.90 | −1.28 | −1.18 |
| 3.00 | −0.85 | −0.47 |
| 3.10 | −0.66 | −0.16 |
| 3.20 | −0.78 | −0.41 |
| 3.30 | −0.64 | −0.33 |
| 3.40 | 0.12 | 0.56 |
| 3.50 | 1.03 | 1.55 |
| 3.60 | 1.62 | 2.06 |
| 3.70 | 1.84 | 2.13 |
| 3.80 | 1.75 | 1.93 |
| 3.90 | 1.41 | 1.50 |
| 4.00 | 0.99 | 0.99 |
| 4.10 | 0.68 | 0.58 |
| 4.20 | 0.51 | 0.29 |
| 4.30 | 0.38 | 0.06 |
| 4.40 | 0.20 | −0.20 |
| 4.50 | −0.09 | −0.49 |
| 4.60 | −0.46 | −0.79 |
| 4.70 | −0.81 | −1.03 |
| 4.80 | −1.05 | −1.16 |
| 4.90 | −1.13 | −1.15 |
| 5.00 | −1.08 | −1.04 |
| 5.10 | −0.97 | −0.90 |
| 5.20 | −0.87 | −0.80 |
| 5.30 | −0.78 | −0.74 |
| 5.40 | −0.65 | −0.68 |
| 5.50 | −0.47 | −0.60 |
| 5.60 | −0.29 | −0.50 |
| 5.70 | −0.14 | −0.39 |
| 5.80 | −0.01 | −0.23 |
| 5.90 | 0.11 | 0.01 |
| 6.00 | 0.26 | 0.34 |
| 6.10 | 0.46 | 0.74 |
| 6.20 | 0.72 | 1.12 |
| 6.30 | 0.96 | 1.40 |
| 6.40 | 1.11 | 1.50 |
| 6.50 | 1.08 | 1.38 |
| 6.60 | 0.87 | 1.05 |
| 6.70 | 0.51 | 0.61 |
| 6.80 | 0.10 | 0.15 |
| 6.90 | −0.24 | −0.21 |
| 7.00 | −0.43 | −0.41 |
| 7.10 | −0.47 | −0.45 |
| 7.20 | −0.35 | −0.38 |
| 7.30 | −0.14 | −0.23 |
| 7.40 | 0.09 | −0.05 |
| 7.50 | 0.27 | 0.08 |
| 7.60 | 0.35 | 0.15 |
| 7.70 | 0.32 | 0.14 |
| 7.80 | 0.23 | 0.08 |
| 7.90 | 0.12 | 0.03 |
| 8.00 | 0.03 | 0.00 |

#### Kinetic energies and isotopes

An atom's kinetic energy K is half of its share of every mode's energy, and its mean force constant is its mass times its mean square angular frequency. K exceeds the classical 3kT/2 by an amount that, when hot, goes as the force constant over the mass, so among one element's sites the stiffest draws the heavy isotopes most. Modes too soft to count elsewhere are given their classical energy here. For a nominal isotope one unit heavier than the element's mean mass m, whether or not it has one, ln β = (K/kT − 3/2)/(m + 1), to first order in the mass. For the first site below at 300 K that is (66.094/25.852 − 1.5)/(10.81 + 1) = 89.47×10⁻³. Between two phases at equilibrium the difference of their 1000 ln β is the vibrational part of the fractionation, per thousand. In the heaviest elements the nucleus's size matters more.

| Element | Atoms | Nearest neighbour (Å) | K at 20 K (meV) | K at 300 K | K at 600 K | Force constant (N/m) | 1000 ln β at 300 K | At 600 K |
| --- | --- | --- | --- | --- | --- | --- | --- | --- |
| B | 1 | 1.851 | 58.697 | 66.094 | 92.863 | 274 | 89.47 | 25.07 |
| B | 1 | 1.801 | 58.453 | 66.018 | 92.855 | 274 | 89.22 | 25.05 |
| Al | 1 | 2.098 | 34.272 | 50.358 | 83.728 | 270 | 16.01 | 4.27 |
| Al | 1 | 2.096 | 34.321 | 50.395 | 83.746 | 271 | 16.06 | 4.28 |
| Al | 1 | 2.133 | 34.140 | 50.221 | 83.641 | 266 | 15.82 | 4.21 |
| P | 1 | 2.002 | 35.876 | 51.505 | 84.380 | 344 | 15.40 | 4.13 |
| P | 1 | 1.926 | 45.011 | 58.124 | 88.295 | 549 | 23.40 | 6.50 |
| Cl | 1 | 2.002 | 17.368 | 42.916 | 79.742 | 125 | 4.39 | 1.16 |
| Cl | 1 | 2.305 | 17.990 | 41.994 | 79.193 | 93 | 3.41 | 0.87 |
| Cl | 1 | 1.854 | 19.606 | 43.227 | 79.885 | 133 | 4.72 | 1.24 |
| Cl | 1 | 2.143 | 17.281 | 42.343 | 79.406 | 105 | 3.78 | 0.98 |
| Cl | 1 | 2.170 | 16.907 | 42.165 | 79.306 | 100 | 3.59 | 0.93 |
| Cl | 1 | 2.030 | 16.388 | 42.555 | 79.541 | 114 | 4.01 | 1.05 |
| Cl | 1 | 2.251 | 16.439 | 41.756 | 79.076 | 86 | 3.16 | 0.81 |
| Cl | 1 | 2.167 | 17.454 | 42.142 | 79.292 | 99 | 3.57 | 0.92 |
| Cl | 1 | 1.934 | 19.378 | 44.076 | 80.399 | 164 | 5.62 | 1.51 |
| Cl | 1 | 2.157 | 17.623 | 42.405 | 79.432 | 107 | 3.85 | 1.00 |
| Cl | 1 | 2.286 | 17.543 | 41.856 | 79.122 | 89 | 3.27 | 0.83 |
| Cl | 1 | 1.879 | 19.261 | 42.973 | 79.738 | 124 | 4.45 | 1.16 |
| Cl | 1 | 2.181 | 17.784 | 42.265 | 79.353 | 102 | 3.70 | 0.95 |
| Cl | 1 | 1.926 | 20.143 | 44.358 | 80.556 | 173 | 5.92 | 1.59 |
| Cl | 1 | 2.276 | 18.207 | 41.978 | 79.183 | 92 | 3.40 | 0.86 |
| Cl | 1 | 1.851 | 20.012 | 43.383 | 79.968 | 138 | 4.89 | 1.28 |
| Cl | 1 | 2.133 | 16.305 | 42.131 | 79.302 | 100 | 3.56 | 0.93 |
| Cl | 1 | 2.154 | 17.120 | 42.277 | 79.369 | 103 | 3.71 | 0.96 |
| Cl | 1 | 2.153 | 17.321 | 42.251 | 79.354 | 102 | 3.69 | 0.95 |
| Cl | 1 | 2.263 | 16.520 | 41.811 | 79.105 | 88 | 3.22 | 0.82 |
| Cl | 1 | 1.875 | 19.647 | 43.145 | 79.830 | 130 | 4.63 | 1.21 |
| Cl | 1 | 2.146 | 16.707 | 42.227 | 79.345 | 102 | 3.66 | 0.95 |
| Cl | 1 | 1.939 | 19.337 | 44.016 | 80.363 | 162 | 5.56 | 1.49 |
| Cl | 1 | 2.272 | 17.476 | 41.863 | 79.126 | 89 | 3.27 | 0.83 |
| Cl | 1 | 1.864 | 18.883 | 42.880 | 79.699 | 122 | 4.35 | 1.14 |
| Cl | 1 | 1.881 | 19.117 | 42.978 | 79.740 | 125 | 4.46 | 1.16 |
| Cl | 1 | 2.098 | 15.619 | 42.126 | 79.317 | 101 | 3.55 | 0.93 |
| Cl | 1 | 2.029 | 17.073 | 42.612 | 79.567 | 115 | 4.07 | 1.07 |
| Cl | 1 | 2.282 | 18.004 | 41.982 | 79.186 | 92 | 3.40 | 0.87 |
| Cl | 1 | 1.860 | 19.264 | 43.074 | 79.803 | 128 | 4.56 | 1.19 |
| Cl | 1 | 2.136 | 16.556 | 42.144 | 79.306 | 100 | 3.57 | 0.93 |
| Cl | 1 | 2.096 | 15.168 | 42.108 | 79.310 | 100 | 3.53 | 0.93 |
| Cl | 1 | 2.227 | 16.249 | 41.894 | 79.152 | 90 | 3.31 | 0.85 |
| Cl | 1 | 2.241 | 15.783 | 41.753 | 79.077 | 86 | 3.16 | 0.81 |
| Cl | 1 | 1.801 | 17.830 | 43.121 | 79.884 | 135 | 4.61 | 1.24 |
| Cl | 1 | 1.935 | 19.338 | 44.070 | 80.396 | 164 | 5.62 | 1.51 |
| Co | 1 | 2.263 | 16.207 | 41.897 | 79.153 | 150 | 2.01 | 0.52 |
| Co | 1 | 2.241 | 16.015 | 41.807 | 79.106 | 146 | 1.95 | 0.50 |
| Cu | 1 | 2.309 | 8.704 | 39.687 | 78.015 | 46 | 0.54 | 0.14 |
| Cu | 1 | 2.251 | 8.061 | 39.652 | 77.999 | 45 | 0.52 | 0.13 |
| Cu | 1 | 2.332 | 8.518 | 39.622 | 77.983 | 43 | 0.51 | 0.13 |
| Cu | 1 | 2.272 | 8.708 | 39.790 | 78.069 | 52 | 0.61 | 0.15 |
| Cu | 1 | 2.303 | 8.667 | 39.666 | 78.005 | 45 | 0.53 | 0.13 |
| Cu | 1 | 2.157 | 11.876 | 40.492 | 78.430 | 89 | 1.03 | 0.26 |
| Cu | 1 | 2.286 | 8.732 | 39.717 | 78.031 | 48 | 0.56 | 0.14 |
| Cu | 1 | 2.282 | 8.465 | 39.681 | 78.013 | 46 | 0.54 | 0.14 |
| Cu | 1 | 2.227 | 9.101 | 39.955 | 78.154 | 61 | 0.71 | 0.18 |

### Limits

As a test, six supercells were drawn from the harmonic phonons' own distribution of displacements, with zero-point motion. This is the rms force that the harmonic constants miss in them, as a share of the whole, at the first of 100, 300 and 600 K where it passes 40%. A large share need not shift an element's mean frequency much.

| T (K) | All atoms of ordering F1-2 | B | Al | P | Cl | Co | Cu |
| --- | --- | --- | --- | --- | --- | --- | --- |
| 300 | 46% | 27% | 25% | 25% | 46% | 29% | 75% |

| T (K) | All atoms of ordering F1-1 | B | Al | P | Cl | Co | Cu |
| --- | --- | --- | --- | --- | --- | --- | --- |
| 300 | 42% | 29% | 27% | 28% | 42% | 32% | 69% |

| T (K) | All atoms of ordering F1-13 | B | Al | P | Cl | Co | Cu |
| --- | --- | --- | --- | --- | --- | --- | --- |
| 300 | 39% | 26% | 23% | 28% | 40% | 31% | 63% |
| 600 | 55% | 36% | 34% | 47% | 56% | 41% | 77% |

The motion is harmonic, so the peaks are symmetric. These values have no error bar of their own. The potential has no spins, so magnetic order, its heat capacity and its coupling to the lattice are left out. In ordering F1-2 46% of the rms force at 300 K isn't harmonic, so its values at that temperature and above are rough. In ordering F1-1 42% of the rms force at 300 K isn't harmonic, so its values at that temperature and above are rough. In ordering F1-13 55% of the rms force at 600 K isn't harmonic, so its values at that temperature and above are rough. For Cu in ordering F1-13 63% of the rms force isn't harmonic at 300 K, so that element's motion is rough from there. No separate long-range electric term is added to the phonons, so the splitting of longitudinal from transverse optical modes is missing at Γ and rough near it. Neutrons are strongly absorbed by natural B, and that absorption is left out.

## Optical properties of Al3Co2Cu9B2P2Cl36 in polymorph F1

Values are weighted means over 2 orderings of this polymorph, ordering F1-2 (P1) (47%) and ordering F1-1 (P1) (42%), which together stand for 89% of its weight at 300 K. Each one's share includes the orderings that it stands for, which have no DFT of their own. Their spin orders differ, so the means and the spread mix the effect of that with the effect of the atoms' order.

### Ordering F1-2 (P1)

#### Set-up

The cell has 54 atoms, and these vectors in Å, which fix the axes x, y and z and all fractional coordinates: a₁ = (11.4327, -0.0147, -0.0062); a₂ = (4.6871, 10.5353, 0.0156); a₃ = (4.7901, 2.3905, 10.3327). The ground state is that of r²SCAN+rVV10 in VASP, at 600 eV on a 2×2×2 mesh, with 410 valence electrons. A Hubbard U − J of 2.7 eV on the d shell of Co is added, as calculated in VASP for this composition, chosen within the range tried to match HSE06's moment, and the structure is kept as it was relaxed, without a U and with the relaxation's own spins. The spins are parallel, as in the relaxation, which need not be the lowest order.

```
       N       E                     dE             d eps       ncg     rms          rms(c)
DAV:   1     0.393453660112E+04    0.39345E+04   -0.19949E+05 13035   0.176E+03
DAV:   2     0.137233073902E+03   -0.37973E+04   -0.35267E+04 13845   0.522E+02
DAV:   3    -0.505205900427E+03   -0.64244E+03   -0.62869E+03 16560   0.243E+02
DAV:   4    -0.551098032622E+03   -0.45892E+02   -0.44898E+02 15480   0.683E+01
DAV:   5    -0.555271583808E+03   -0.41736E+01   -0.41151E+01 15015   0.199E+01
DAV:   6    -0.555683288983E+03   -0.41171E+00   -0.40185E+00 12975   0.566E+00    0.480E+01
DAV:   7    -0.439456619839E+03    0.11623E+03   -0.23040E+02 16170   0.150E+02    0.576E+01
DAV:   8    -0.434325233281E+03    0.51314E+01   -0.73339E+01 16110   0.123E+02    0.294E+01
DAV:   9    -0.434786059480E+03   -0.46083E+00   -0.48599E+00 16650   0.175E+01    0.241E+01
DAV:  10    -0.435359516419E+03   -0.57346E+00   -0.15274E+01 15525   0.526E+01    0.103E+01
DAV:  11    -0.435701421803E+03   -0.34191E+00   -0.55231E+00 14640   0.125E+01    0.783E+00
DAV:  12    -0.435479539639E+03    0.22188E+00   -0.24319E+00 16005   0.108E+01    0.338E+00
DAV:  13    -0.435630111583E+03   -0.15057E+00   -0.69225E-01 16500   0.584E+00    0.204E+00
DAV:  14    -0.435629367258E+03    0.74433E-03   -0.11020E-01 16065   0.490E+00    0.102E+00
DAV:  15    -0.435617157642E+03    0.12210E-01   -0.53942E-02 16080   0.237E+00    0.660E-01
DAV:  16    -0.435617538702E+03   -0.38106E-03   -0.15053E-02 16650   0.126E+00    0.398E-01
DAV:  17    -0.435617063940E+03    0.47476E-03   -0.52701E-03 15480   0.101E+00    0.229E-01
DAV:  18    -0.435615937075E+03    0.11269E-02   -0.35399E-03 15630   0.546E-01    0.128E-01
DAV:  19    -0.435615805894E+03    0.13118E-03   -0.24095E-03 15960   0.315E-01    0.846E-02
DAV:  20    -0.435615862138E+03   -0.56244E-04   -0.89790E-04 15600   0.236E-01    0.593E-02
DAV:  21    -0.435615883837E+03   -0.21699E-04   -0.13973E-04 13605   0.127E-01    0.479E-02
DAV:  22    -0.435615925304E+03   -0.41467E-04   -0.10196E-04 11880   0.151E-01    0.260E-02
DAV:  23    -0.435615954675E+03   -0.29371E-04   -0.47167E-05  9165   0.741E-02    0.199E-02
DAV:  24    -0.435615970876E+03   -0.16201E-04   -0.14651E-05  7020   0.664E-02    0.160E-02
DAV:  25    -0.435615992620E+03   -0.21744E-04   -0.35212E-05  7215   0.744E-02    0.134E-02
DAV:  26    -0.435616013807E+03   -0.21187E-04   -0.21629E-05  7005   0.732E-02    0.124E-02
DAV:  27    -0.435616028680E+03   -0.14873E-04   -0.12027E-05  5865   0.571E-02
   1 F= -.43561603E+03 E0= -.43561603E+03  d E =-.321922E-26  mag=     6.0000
```

Its density was then held while many empty bands were found on other meshes. ε₂ is the sum of the squared dipoles of all the vertical transitions at each energy, broadened by Gaussians of 0.1 eV, since tetrahedra need too much memory in so large a cell. This treats electrons and holes as independent, so it has no excitons, no local fields and no transitions that need a phonon. These are the optical run's main settings.

```
ENCUT = 600
NBANDS = 552
ISMEAR = 0
SIGMA = 0.1
ISPIN = 2
LDAU = True
LDAUL = -1 -1 -1 -1 2 -1
LDAUU = 0.0 0.0 0.0 0.0 2.7 0.0
METAGGA = R2SCAN
LUSE_VDW = True
BPARAM = 11.95
CPARAM = 0.0093
ICHARG = 11
LOPTICS = True
OMEGAMAX = 120
NEDOS = 12001
CSHIFT = 1e-06
```

#### Convergence

On the 2×1×1 mesh VASP's real part begins with the static tensor:

```
  frequency dependent      REAL DIELECTRIC FUNCTION (independent particle, no local field effects) density-density
     E(ev)        X           Y           Z
    0.000000    3.666007    3.624574    3.552945
```

On the 3×2×2 mesh VASP's real part begins with the static tensor:

```
  frequency dependent      REAL DIELECTRIC FUNCTION (independent particle, no local field effects) density-density
     E(ev)        X           Y           Z
    0.000000    3.655153    3.611988    3.554623
```

| Mesh | Distinct points | Bands | Complete to (eV) | Least direct gap (eV) | ε₁(0) along x | Along y | Along z | Mean |
| --- | --- | --- | --- | --- | --- | --- | --- | --- |
| 2×1×1 | 2 | 570 | 22.18 | 1.068 | 3.666 | 3.624 | 3.553 | 3.614 |
| 3×2×2 | 8 | 600 | 23.52 | 1.068 | 3.655 | 3.611 | 3.554 | 3.607 |

A run is complete up to its top band's lowest level, measured from the valence top. VASP rounds the number of bands up to suit its processors, so two meshes can have unlike numbers. The finer mesh is the one used from here on. As a check, the static limit was also summed directly from the dipoles at the mesh's points, as ε = 1 + (8π e²/V) Σ w r²/ΔE, where r² is the squared dipole as a mean over x, y and z, with e² = 14.400 eV Å, V = 1245.06 Å³ and w each point's weight with its spins. That gives 3.607, against 3.607 from VASP. Up to 20 eV, where both runs are complete, this sum is 3.549 on the coarser mesh and 3.537 on the finer. The table shows how this sum and the oscillator strengths build up with the transitions' energy.

| Up to (eV) | ε₁(0) so far | Electrons' worth of strength |
| --- | --- | --- |
| 2 | 1.050 | 0.09 |
| 3 | 1.150 | 0.69 |
| 4 | 1.227 | 1.55 |
| 5 | 1.331 | 3.51 |
| 6 | 1.475 | 7.49 |
| 7 | 1.660 | 14.61 |
| 8 | 1.869 | 25.22 |
| 9 | 2.141 | 43.08 |
| 10 | 2.425 | 66.28 |
| 12 | 2.955 | 123.81 |
| 14 | 3.249 | 167.87 |
| 16 | 3.403 | 198.75 |
| 18 | 3.484 | 219.89 |
| 20 | 3.537 | 236.92 |
| 22 | 3.570 | 250.12 |
| 24 | 3.590 | 259.37 |
| 26 | 3.599 | 264.74 |
| 28 | 3.604 | 267.58 |
| 30 | 3.605 | 268.48 |
| all | 3.607 | 272.55 |

A complete set of bands would give about the cell's 410 electrons, so 137 are missing, all in transitions above 23.52 eV. One electron's strength at the energy ΔE adds (4π e² ħ²/mV)/ΔE² = 1.11 eV²/ΔE² to the static permittivity. So the permittivity here is too low, by at most 137 × 1.11/23.52² = 0.28, and by less as far as those transitions lie higher.

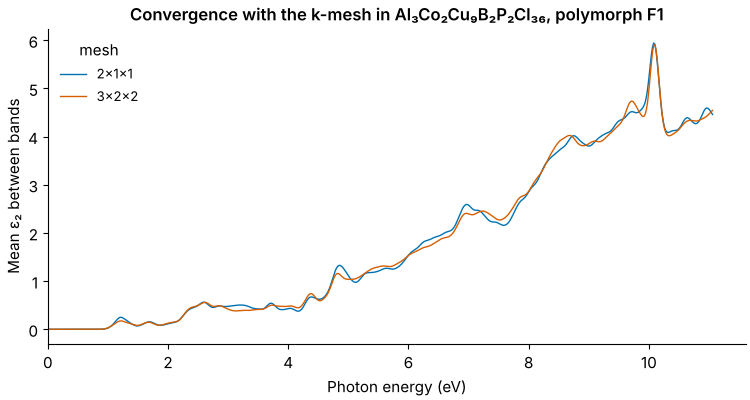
Ordering F1-2 (P1). The mean ε₂ of transitions between bands on each k-mesh, as calculated, with no shift and no further smoothing.

#### The gap

The band edges were sought on the finer mesh and in a further run at the held density, at Γ and at the points where the band edges lay without a U. These are VASP's levels in eV round the gap, where the edges and the least direct gap lie.

```
 spin component 2
 k-point     2 :       0.0000   -0.3333    0.3333
  band No.  band energies     occupation
    201       2.5422      1.00000
    202       2.6653      1.00000
    203       3.7378      0.00000
    204       4.5725      0.00000
 spin component 2
 k-point     4 :       0.0000    0.0000    0.0000
  band No.  band energies     occupation
    201       2.5370      1.00000
    202       2.6582      1.00000
    203       3.7265      0.00000
    204       4.5634      0.00000
 spin component 2
 k-point     1 :       0.0000    0.0000    0.5000
  band No.  band energies     occupation
    201       2.5365      1.00000
    202       2.6649      1.00000
    203       3.7327      0.00000
    204       4.5696      0.00000
```

So r²SCAN+rVV10+U has the valence top at (0, -0.333, 0.333), spin 2 and the conduction bottom at Γ, spin 2, and its gap is 3.7265 − 2.6653 = 1.061 eV. The least direct gap is 1.068 eV, at (0, 0, 0.5), spin 2.

A semilocal functional tends to make gaps too narrow, so the levels were calculated again in the hybrid HSE06, with no U. A gap needs fewer k-points than a spectrum does. It was run at 500 eV on a 1×1×1 mesh, with the points where the band edges lay without a U added at no weight where the mesh lacks them. r²SCAN+U was run first with the same settings and no rVV10, to give the starting orbitals and a gap to compare with.

```
 spin component 1
 k-point     1 :       0.0000    0.0000    0.0000
  band No.  band energies     occupation
    207       2.5607      1.00000
    208       2.6603      1.00000
    209       3.7315      0.00000
    210       5.1070      0.00000
 k-point     2 :       0.0000   -0.3333    0.3333
  band No.  band energies     occupation
    207       2.5627      1.00000
    208       2.6598      1.00000
    209       3.7486      0.00000
    210       5.1056      0.00000
 k-point     3 :       0.3333    0.0000    0.0000
  band No.  band energies     occupation
    207       2.5565      1.00000
    208       2.6570      1.00000
    209       3.7488      0.00000
    210       5.1104      0.00000
 spin component 2
 k-point     1 :       0.0000    0.0000    0.0000
  band No.  band energies     occupation
    201       2.5641      1.00000
    202       2.6839      1.00000
    203       3.7276      0.00000
    204       4.5864      0.00000
 k-point     2 :       0.0000   -0.3333    0.3333
  band No.  band energies     occupation
    201       2.5693      1.00000
    202       2.6910      1.00000
    203       3.7377      0.00000
    204       4.5947      0.00000
 k-point     3 :       0.3333    0.0000    0.0000
  band No.  band energies     occupation
    201       2.5610      1.00000
    202       2.6798      1.00000
    203       3.7350      0.00000
    204       4.5998      0.00000
```

Its gap is 3.7276 − 2.6910 = 1.037 eV, and its least direct gap among these few points 1.044 eV. The hybrid then took these settings and cycles.

```
ENCUT = 500
NBANDS = 224
ISPIN = 2
GGA = PE
LHFCALC = True
HFSCREEN = 0.20787
PRECFOCK = Fast
```

```
       N       E                     dE             d eps       ncg     rms          rms(c)
DAV:   1    -0.238627332719E+03   -0.23863E+03   -0.74657E+00  4592   0.239E+01    0.967E+00
DAV:   2    -0.238735826613E+03   -0.10849E+00   -0.21192E+00  5136   0.151E+01    0.970E+00
DAV:   3    -0.238720579863E+03    0.15247E-01   -0.27953E-01  5184   0.679E+00    0.834E+00
DAV:   4    -0.238720076023E+03    0.50384E-03   -0.43659E-02  4768   0.915E-01    0.645E+00
DAV:   5    -0.238714946680E+03    0.51293E-02   -0.50267E-03  2752   0.130E+00    0.483E+00
DAV:   6    -0.238712290464E+03    0.26562E-02   -0.23473E-03  2112   0.704E-01    0.361E+00
DAV:   7    -0.238710963062E+03    0.13274E-02   -0.24225E-03  2128   0.363E-01    0.270E+00
DAV:   8    -0.238710228245E+03    0.73482E-03   -0.10621E-03  1632   0.380E-01    0.202E+00
DAV:   9    -0.238709918925E+03    0.30932E-03   -0.17967E-03  1760   0.340E-01
   1 F= -.23870992E+03 E0= -.23870992E+03  d E =-.676115E-15  mag=     6.0000
```

These are its levels at every point that was run.

```
 spin component 1
 k-point     1 :       0.0000    0.0000    0.0000
  band No.  band energies     occupation
    207       1.4352      1.00000
    208       1.5903      1.00000
    209       4.1419      0.00000
    210       5.4601      0.00000
 k-point     2 :       0.0000   -0.3333    0.3333
  band No.  band energies     occupation
    207       1.4286      1.00000
    208       1.5865      1.00000
    209       4.1604      0.00000
    210       5.4594      0.00000
 k-point     3 :       0.3333    0.0000    0.0000
  band No.  band energies     occupation
    207       1.4248      1.00000
    208       1.5821      1.00000
    209       4.1599      0.00000
    210       5.4650      0.00000
 spin component 2
 k-point     1 :       0.0000    0.0000    0.0000
  band No.  band energies     occupation
    201       1.4165      1.00000
    202       1.6195      1.00000
    203       4.1370      0.00000
    204       4.7869      0.00000
 k-point     2 :       0.0000   -0.3333    0.3333
  band No.  band energies     occupation
    201       1.4259      1.00000
    202       1.6261      1.00000
    203       4.1443      0.00000
    204       4.7969      0.00000
 k-point     3 :       0.3333    0.0000    0.0000
  band No.  band energies     occupation
    201       1.4153      1.00000
    202       1.6103      1.00000
    203       4.1407      0.00000
    204       4.8043      0.00000
```

The valence top lies at (0, -0.333, 0.333) in spin 2 and the conduction bottom at Γ in spin 2, so the gap is 4.1370 − 1.6261 = 2.511 eV. Among these points the least direct gap is 2.518 eV, at Γ. At the same settings the hybrid thus changes the gap by +1.474 eV. Those settings, with no rVV10, a lower cutoff and fewer points, take the gap from r²SCAN+rVV10+U's 1.061 to 1.037 eV, which no error bar here covers. Against the gap of the spectrum's own bands, HSE06's lies 2.5109 − 1.0612 = 1.4497 eV higher. Moving all their empty levels up by that puts their least direct gap at 1.068 + 1.450 = 2.52 eV.

These are the gaps within each spin, from the levels of those two runs.

| Spin | r²SCAN+U (eV) | HSE06 (eV) | Change |
| --- | --- | --- | --- |
| 1 | 1.072 | 2.552 | +1.480 |
| 2 | 1.037 | 2.511 | +1.474 |

For an error bar both were run again on a 2×1×1 mesh. First r²SCAN+U, then HSE06:

```
 spin component 2
 k-point     3 :       0.0000   -0.3333    0.3333
  band No.  band energies     occupation
    201       2.5680      1.00000
    202       2.6904      1.00000
    203       3.7457      0.00000
    204       4.5871      0.00000
 spin component 2
 k-point     1 :       0.0000    0.0000    0.0000
  band No.  band energies     occupation
    201       2.5627      1.00000
    202       2.6834      1.00000
    203       3.7356      0.00000
    204       4.5790      0.00000
```

```
 spin component 2
 k-point     3 :       0.0000   -0.3333    0.3333
  band No.  band energies     occupation
    201       1.4276      1.00000
    202       1.6271      1.00000
    203       4.1439      0.00000
    204       4.7960      0.00000
 spin component 2
 k-point     1 :       0.0000    0.0000    0.0000
  band No.  band energies     occupation
    201       1.4177      1.00000
    202       1.6210      1.00000
    203       4.1359      0.00000
    204       4.7858      0.00000
```

Here the gaps are 3.7356 − 2.6904 = 1.045 eV and 4.1359 − 1.6271 = 2.509 eV, so the hybrid's change is +1.464 eV. HSE06's gaps on the two meshes differ by |2.5109 − 2.5088| = 0.0021 eV.

Spin–orbit coupling was left out, since without a U no p, d or f shell of arsenic or a heavier element makes up 5% of either band edge.

#### Which transitions are allowed

A transition's oscillator strength along an axis is f = ΔE |r|² / (ħ²/2m), with r the dipole between its two states, read from VASP's file WAVEDER. It is added up over degenerate levels, for one spin. ħ²/2m is 3.810 eV Å². Here and below, physical constants are CODATA's. V1 is the highest filled band and C1 the lowest empty one. Here a transition counts as allowed if f reaches 0.05 along some axis, as forbidden if it stays under 0.001, and as weak in between. These are the lowest at the points of the further run, among those from at most the 11 highest filled bands to at most the 7 lowest empty ones, with r²SCAN+rVV10+U's own energies.

At (0, 0, 0.5):

| ΔE (eV) | Spin | From | To | r² along x, y, z (Å²) | f along x | f along y | f along z | Kind |
| --- | --- | --- | --- | --- | --- | --- | --- | --- |
| 1.068 | 2 | V1 (Cu d 86%) | C1 (Cl p 55% and P s 34%) | 0.0019, 0.0135, 0.0152 | 0.0005 | 0.0038 | 0.0043 | weak |
| 1.114 | 1 | V1 (Cu d 87%) | C1 (Cl p 57% and P s 35%) | 0.0005, 0.0232, 0.0146 | 0.0001 | 0.0068 | 0.0043 | weak |
| 1.196 | 2 | V2 (Cu d 89%) | C1 (Cl p 55% and P s 34%) | 0.0434, 0.0474, 0.0060 | 0.0136 | 0.0149 | 0.0019 | weak |
| 1.215 | 2 | V3 (Cu d 88%) | C1 (Cl p 55% and P s 34%) | 0.0001, 0.0003, 0.0002 | 0.0000 | 0.0001 | 0.0001 | forbidden |
| 1.219 | 1 | V2 (Cu d 88%) | C1 (Cl p 57% and P s 35%) | 0.0391, 0.0404, 0.0039 | 0.0125 | 0.0129 | 0.0013 | weak |
| 1.232 | 1 | V3 (Cu d 88%) | C1 (Cl p 57% and P s 35%) | 0.0007, 0.0029, 0.0001 | 0.0002 | 0.0009 | 0.0000 | forbidden |
| 1.286 | 2 | V4 (Cu d 90%) | C1 (Cl p 55% and P s 34%) | 0.0113, 0.0060, 0.0006 | 0.0038 | 0.0020 | 0.0002 | weak |
| 1.288 | 1 | V4 (Cu d 88%) | C1 (Cl p 57% and P s 35%) | 0.0002, 0.0071, 0.0001 | 0.0001 | 0.0024 | 0.0000 | weak |
| 1.295 | 2 | V5 (Cu d 88%) | C1 (Cl p 55% and P s 34%) | 0.0029, 0.0067, 0.0001 | 0.0010 | 0.0023 | 0.0000 | weak |
| 1.325 | 1 | V5 (Cu d 90%) | C1 (Cl p 57% and P s 35%) | 0.0139, 0.0147, 0.0006 | 0.0049 | 0.0051 | 0.0002 | weak |
| 1.351 | 2 | V6 (Cu d 90%) | C1 (Cl p 55% and P s 34%) | 0.0051, 0.0031, 0.0000 | 0.0018 | 0.0011 | 0.0000 | weak |
| 1.373 | 2 | V7 (Cu d 89%) | C1 (Cl p 55% and P s 34%) | 0.0049, 0.0008, 0.0007 | 0.0018 | 0.0003 | 0.0003 | weak |

At (0, -0.333, 0.333):

| ΔE (eV) | Spin | From | To | r² along x, y, z (Å²) | f along x | f along y | f along z | Kind |
| --- | --- | --- | --- | --- | --- | --- | --- | --- |
| 1.073 | 2 | V1 (Cu d 86%) | C1 (Cl p 56% and P s 34%) | 0.0045, 0.0249, 0.0086 | 0.0013 | 0.0070 | 0.0024 | weak |
| 1.114 | 1 | V1 (Cu d 87%) | C1 (Cl p 57% and P s 35%) | 0.0001, 0.0282, 0.0110 | 0.0000 | 0.0083 | 0.0032 | weak |
| 1.196 | 2 | V2 (Cu d 88%) | C1 (Cl p 56% and P s 34%) | 0.0383, 0.0179, 0.0053 | 0.0120 | 0.0056 | 0.0017 | weak |
| 1.212 | 1 | V2 (Cu d 88%) | C1 (Cl p 57% and P s 35%) | 0.0385, 0.0113, 0.0018 | 0.0123 | 0.0036 | 0.0006 | weak |
| 1.221 | 2 | V3 (Cu d 88%) | C1 (Cl p 56% and P s 34%) | 0.0019, 0.0012, 0.0004 | 0.0006 | 0.0004 | 0.0001 | forbidden |
| 1.232 | 1 | V3 (Cu d 88%) | C1 (Cl p 57% and P s 35%) | 0.0012, 0.0001, 0.0007 | 0.0004 | 0.0000 | 0.0002 | forbidden |
| 1.285 | 2 | V4 (Cu d 89%) | C1 (Cl p 56% and P s 34%) | 0.0079, 0.0031, 0.0017 | 0.0027 | 0.0010 | 0.0006 | weak |
| 1.294 | 1 | V4 (Cu d 89%) | C1 (Cl p 57% and P s 35%) | 0.0002, 0.0033, 0.0036 | 0.0001 | 0.0011 | 0.0012 | weak |
| 1.303 | 2 | V5 (Cu d 89%) | C1 (Cl p 56% and P s 34%) | 0.0072, 0.0087, 0.0025 | 0.0025 | 0.0030 | 0.0009 | weak |
| 1.322 | 1 | V5 (Cu d 90%) | C1 (Cl p 57% and P s 35%) | 0.0148, 0.0080, 0.0050 | 0.0051 | 0.0028 | 0.0017 | weak |
| 1.360 | 2 | V6 (Cu d 90%) | C1 (Cl p 56% and P s 34%) | 0.0013, 0.0040, 0.0004 | 0.0005 | 0.0014 | 0.0001 | weak |
| 1.376 | 1 | V6 (Cu d 89%) | C1 (Cl p 57% and P s 35%) | 0.0016, 0.0060, 0.0002 | 0.0006 | 0.0022 | 0.0001 | weak |

At (0.333, 0, 0):

| ΔE (eV) | Spin | From | To | r² along x, y, z (Å²) | f along x | f along y | f along z | Kind |
| --- | --- | --- | --- | --- | --- | --- | --- | --- |
| 1.081 | 2 | V1 (Cu d 86%) | C1 (Cl p 55% and P s 34%) | 0.0164, 0.0069, 0.0010 | 0.0046 | 0.0020 | 0.0003 | weak |
| 1.117 | 1 | V1 (Cu d 87%) | C1 (Cl p 57% and P s 35%) | 0.0296, 0.0086, 0.0015 | 0.0087 | 0.0025 | 0.0004 | weak |
| 1.201 | 2 | V2 (Cu d 89%) | C1 (Cl p 55% and P s 34%) | 0.0289, 0.0660, 0.0074 | 0.0091 | 0.0208 | 0.0023 | weak |
| 1.218 | 1 | V2 (Cu d 88%) | C1 (Cl p 57% and P s 35%) | 0.0281, 0.0595, 0.0078 | 0.0090 | 0.0190 | 0.0025 | weak |
| 1.218 | 2 | V3 (Cu d 88%) | C1 (Cl p 55% and P s 34%) | 0.0022, 0.0098, 0.0002 | 0.0007 | 0.0031 | 0.0001 | weak |
| 1.238 | 1 | V3 (Cu d 88%) | C1 (Cl p 57% and P s 35%) | 0.0018, 0.0053, 0.0003 | 0.0006 | 0.0017 | 0.0001 | weak |
| 1.265 | 2 | V4 (Cu d 89%) | C1 (Cl p 55% and P s 34%) | 0.0011, 0.0027, 0.0008 | 0.0004 | 0.0009 | 0.0003 | forbidden |
| 1.287 | 1 | V4 (Cu d 88%) | C1 (Cl p 57% and P s 35%) | 0.0011, 0.0050, 0.0005 | 0.0004 | 0.0017 | 0.0002 | weak |
| 1.299 | 2 | V5 (Cu d 89%) | C1 (Cl p 55% and P s 34%) | 0.0121, 0.0160, 0.0020 | 0.0041 | 0.0055 | 0.0007 | weak |
| 1.307 | 1 | V5 (Cu d 89%) | C1 (Cl p 57% and P s 35%) | 0.0093, 0.0265, 0.0006 | 0.0032 | 0.0091 | 0.0002 | weak |
| 1.344 | 2 | V6 (Cu d 89%) | C1 (Cl p 55% and P s 34%) | 0.0072, 0.0051, 0.0004 | 0.0026 | 0.0018 | 0.0001 | weak |
| 1.351 | 1 | V6 (Cu d 88%) | C1 (Cl p 57% and P s 35%) | 0.0049, 0.0015, 0.0003 | 0.0018 | 0.0005 | 0.0001 | weak |

At Γ:

| ΔE (eV) | Spin | From | To | r² along x, y, z (Å²) | f along x | f along y | f along z | Kind |
| --- | --- | --- | --- | --- | --- | --- | --- | --- |
| 1.068 | 2 | V1 (Cu d 86%) | C1 (Cl p 55% and P s 34%) | 0.0003, 0.0183, 0.0029 | 0.0001 | 0.0051 | 0.0008 | weak |
| 1.095 | 1 | V1 (Cu d 87% and Cl p 10%) | C1 (Cl p 56% and P s 35%) | 0.0010, 0.0407, 0.0048 | 0.0003 | 0.0117 | 0.0014 | weak |
| 1.190 | 2 | V2 (Cu d 88%) | C1 (Cl p 55% and P s 34%) | 0.0581, 0.0423, 0.0037 | 0.0181 | 0.0132 | 0.0011 | weak |
| 1.196 | 1 | V2 (Cu d 87% and Cl p 10%) | C1 (Cl p 56% and P s 35%) | 0.0575, 0.0244, 0.0026 | 0.0180 | 0.0077 | 0.0008 | weak |
| 1.212 | 2 | V3 (Cu d 88%) | C1 (Cl p 55% and P s 34%) | 0.0074, 0.0074, 0.0002 | 0.0023 | 0.0024 | 0.0001 | weak |
| 1.216 | 1 | V3 (Cu d 88%) | C1 (Cl p 56% and P s 35%) | 0.0264, 0.0072, 0.0001 | 0.0084 | 0.0023 | 0.0001 | weak |
| 1.266 | 2 | V4 (Cu d 89%) | C1 (Cl p 55% and P s 34%) | 0.0097, 0.0070, 0.0006 | 0.0032 | 0.0023 | 0.0002 | weak |
| 1.273 | 1 | V4 (Cu d 88%) | C1 (Cl p 56% and P s 35%) | 0.0004, 0.0256, 0.0020 | 0.0001 | 0.0086 | 0.0007 | weak |
| 1.291 | 1 | V5 (Cu d 89%) | C1 (Cl p 56% and P s 35%) | 0.0049, 0.0241, 0.0006 | 0.0017 | 0.0082 | 0.0002 | weak |
| 1.291 | 2 | V5 (Cu d 88%) | C1 (Cl p 55% and P s 34%) | 0.0026, 0.0138, 0.0001 | 0.0009 | 0.0047 | 0.0000 | weak |
| 1.339 | 2 | V6 (Cu d 90%) | C1 (Cl p 55% and P s 34%) | 0.0056, 0.0040, 0.0008 | 0.0020 | 0.0014 | 0.0003 | weak |
| 1.354 | 1 | V6 (Cu d 88%) | C1 (Cl p 56% and P s 35%) | 0.0206, 0.0055, 0.0002 | 0.0073 | 0.0020 | 0.0001 | weak |

The lowest transition, at (0, 0, 0.5), goes from Cu d 86% to Cl p 55% and P s 34%. It is weak, with f = 0.004 along z. None of the transitions listed is allowed.

#### The spectrum

These are rows of VASP's imaginary part, every 0.1 eV and then every 0.5, on the 3×2×2 mesh, from just under the gap, before any shift.

```
  frequency dependent IMAGINARY DIELECTRIC FUNCTION (independent particle, no local field effects) density-density
     E(ev)      X         Y         Z
    0.800000    0.000024    0.000025    0.000009
    0.900000    0.002439    0.002411    0.000794
    1.000000    0.039587    0.037128    0.011407
    1.100000    0.140330    0.138266    0.035869
    1.200000    0.210245    0.247764    0.053554
    1.300000    0.178546    0.208339    0.049482
    1.400000    0.146773    0.140927    0.033767
    1.500000    0.110117    0.102608    0.026940
    1.600000    0.200679    0.135603    0.031640
    1.700000    0.279353    0.123928    0.028015
    1.800000    0.176530    0.066797    0.038646
    1.900000    0.113796    0.069378    0.085568
    2.000000    0.195088    0.087889    0.094295
    2.100000    0.265402    0.105662    0.080516
    2.200000    0.397756    0.112577    0.103359
    2.300000    0.622699    0.256677    0.201388
    2.400000    0.604174    0.474618    0.298737
    2.500000    0.578891    0.523118    0.374015
    2.600000    0.646456    0.516777    0.505215
    2.700000    0.545875    0.522357    0.450554
    2.800000    0.489355    0.571668    0.385846
    2.900000    0.519844    0.499315    0.405006
    3.000000    0.442405    0.367620    0.432081
    3.100000    0.362282    0.351705    0.433238
    3.200000    0.372657    0.396233    0.403878
    3.300000    0.365476    0.393228    0.420030
    3.400000    0.332202    0.377370    0.483857
    3.500000    0.330232    0.474639    0.434016
    3.600000    0.400749    0.531727    0.352787
    3.700000    0.518680    0.452907    0.504949
    3.800000    0.543153    0.334576    0.579401
    3.900000    0.567806    0.351593    0.507484
    4.000000    0.566518    0.399468    0.470116
    4.100000    0.561971    0.379390    0.460483
    4.200000    0.525692    0.438554    0.426237
    4.300000    0.663965    0.771814    0.472973
    4.400000    0.752400    0.895084    0.544856
    4.500000    0.661119    0.590108    0.553904
    4.600000    0.664590    0.637592    0.638777
    4.700000    0.899135    0.926730    0.767034
    4.800000    1.203851    1.333796    0.906896
    4.900000    1.059747    1.267360    0.932472
    5.000000    0.918865    1.191570    0.996426
    5.100000    0.898230    1.177973    1.049804
    5.200000    0.990052    1.198773    1.110330
    5.300000    1.080607    1.293903    1.178033
    5.400000    1.096789    1.425863    1.245266
    5.500000    1.123289    1.481851    1.282761
    5.600000    1.169225    1.483210    1.292440
    5.700000    1.184907    1.454365    1.266644
    5.800000    1.251802    1.442327    1.362084
    5.900000    1.328146    1.429560    1.522248
    6.000000    1.449248    1.542903    1.612870
    6.100000    1.528082    1.637343    1.643766
    6.200000    1.584196    1.665815    1.744385
    6.300000    1.641286    1.733926    1.752314
    6.400000    1.707572    1.812951    1.775269
    6.500000    1.763402    1.889918    1.881637
    6.600000    1.796359    1.985927    1.910296
    6.700000    1.854020    2.108270    1.872449
    6.800000    2.024016    2.207245    2.142637
    6.900000    2.271996    2.284288    2.523983
    7.000000    2.367665    2.332232    2.482201
    7.100000    2.465301    2.367300    2.341484
    7.200000    2.532841    2.396144    2.414643
    7.300000    2.391723    2.405699    2.497491
    7.400000    2.211435    2.330541    2.474216
    7.500000    2.217340    2.223471    2.364459
    7.600000    2.309236    2.278483    2.358826
    7.700000    2.451408    2.449385    2.444279
    7.800000    2.658238    2.594500    2.697466
    7.900000    2.787574    2.638595    2.882168
    8.000000    2.949312    2.717320    2.920841
    8.100000    3.190672    2.983086    3.031947
    8.200000    3.314887    3.178779    3.222993
    8.300000    3.545240    3.382201    3.482208
    8.400000    3.779861    3.712982    3.630817
    8.500000    3.877939    4.047236    3.740461
    8.600000    4.037029    4.018779    3.883573
    8.700000    4.263944    3.824031    3.968408
    8.800000    4.164160    3.671581    3.798019
    8.900000    4.140911    3.642253    3.655595
    9.000000    4.124072    3.685674    3.756197
    9.100000    4.059200    3.779466    3.876428
    9.200000    3.923407    3.827259    3.950514
    9.300000    3.995813    3.914400    4.088977
    9.400000    4.030255    4.114895    4.188358
    9.500000    4.135262    4.283467    4.301634
    9.600000    4.410620    4.329078    4.602961
    9.700000    4.969420    4.620304    4.603996
    9.800000    5.153664    4.511431    4.176399
    9.900000    4.643076    4.266660    4.319357
   10.000000    4.777363    4.876924    5.219735
   10.100000    5.419122    5.889824    6.404267
   10.200000    4.476137    4.699865    4.972624
   10.300000    4.055911    3.995130    4.089101
   10.400000    4.156780    3.869372    4.119188
   10.500000    4.255120    3.847441    4.343201
   10.600000    4.343042    4.025978    4.515985
   10.700000    4.434695    4.088288    4.468395
   10.800000    4.458169    4.069832    4.427326
   10.900000    4.584454    4.112630    4.454219
   11.000000    4.597679    4.208471    4.619500
   11.500000    5.464298    5.446640    5.721487
   12.000000    4.086073    3.988972    3.944944
   12.500000    3.405143    3.569890    3.424955
   13.000000    2.841420    2.966981    2.807855
   13.500000    2.382099    2.506858    2.444142
   14.000000    2.195556    2.295485    2.243403
   14.500000    1.948278    2.028395    1.906161
   15.000000    1.821102    1.867010    1.712471
   15.500000    1.638815    1.696102    1.645899
   16.000000    1.347564    1.368724    1.337629
   16.500000    1.142939    1.191885    1.178088
   17.000000    1.095338    1.062745    1.104273
   17.500000    0.967272    0.993382    1.017726
   18.000000    0.909638    0.928616    0.888005
   18.500000    0.834442    0.848443    0.827603
   19.000000    0.760471    0.782031    0.774323
   19.500000    0.720649    0.721072    0.716447
   20.000000    0.659185    0.669193    0.678315
   20.500000    0.599923    0.599225    0.589794
   21.000000    0.546099    0.560803    0.529710
   21.500000    0.487812    0.503931    0.472140
   22.000000    0.448707    0.455006    0.430346
   22.500000    0.390153    0.404296    0.397947
   23.000000    0.342752    0.355275    0.348303
   23.500000    0.314094    0.304823    0.302970
```

Every transition under 30 eV was moved up by the 1.450 eV that brings the gap to HSE06's, with its dipole kept, and ε₁ was found again. That takes the mean static permittivity from 3.61 to 3.20, with principal values from 3.17 to 3.26.

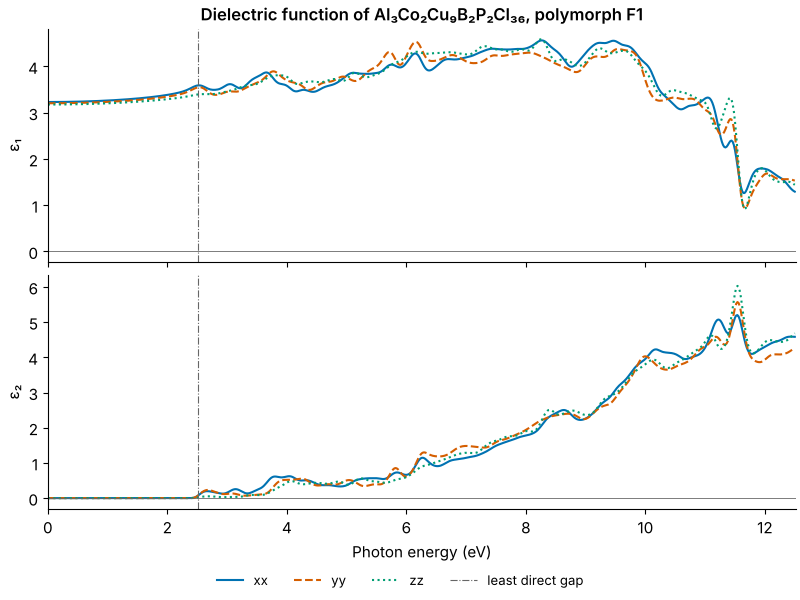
Ordering F1-2 (P1). The real (top) and imaginary (bottom) diagonal parts of the dielectric tensor from independent transitions in r²SCAN+rVV10+U, moved up by 1.45 eV to HSE06's gap, smoothed by 0.05 eV.

The table gives the tensor that results, in the axes above, each value as a mean over 0.02 eV. The complex index is n + ik = √ε, the absorption coefficient is α = 4πk/λ, and the reflectance face on is |(√ε − 1)/(√ε + 1)|². In the table n, k and α are those of the mean of the tensor's diagonal, and R is the mean over its three principal polarisations.

| Energy (eV) | ε₁ xx | ε₁ yy | ε₁ zz | ε₁ xy | ε₁ xz | ε₁ yz | ε₂ xx | ε₂ yy | ε₂ zz | ε₂ xy | ε₂ xz | ε₂ yz | n | k | α (1/µm) | R (%) |
| --- | --- | --- | --- | --- | --- | --- | --- | --- | --- | --- | --- | --- | --- | --- | --- | --- |
| 0.0 | 3.23 | 3.20 | 3.18 | 0.03 | 0.02 | 0.02 | 0.00 | 0.00 | 0.00 | 0.00 | 0.00 | 0.00 | 1.790 | 0.000 | 0.00 | 8.0 |
| 0.5 | 3.24 | 3.21 | 3.18 | 0.03 | 0.02 | 0.02 | 0.00 | 0.00 | 0.00 | 0.00 | 0.00 | 0.00 | 1.792 | 0.000 | 0.00 | 8.0 |
| 1.0 | 3.26 | 3.23 | 3.20 | 0.03 | 0.02 | 0.02 | 0.00 | 0.00 | 0.00 | 0.00 | 0.00 | 0.00 | 1.798 | 0.000 | 0.00 | 8.1 |
| 1.5 | 3.31 | 3.27 | 3.24 | 0.04 | 0.02 | 0.02 | 0.00 | 0.00 | 0.00 | 0.00 | 0.00 | 0.00 | 1.809 | 0.000 | 0.00 | 8.3 |
| 1.6 | 3.32 | 3.29 | 3.25 | 0.04 | 0.02 | 0.02 | 0.00 | 0.00 | 0.00 | 0.00 | 0.00 | 0.00 | 1.812 | 0.000 | 0.00 | 8.3 |
| 1.7 | 3.33 | 3.30 | 3.25 | 0.04 | 0.02 | 0.02 | 0.00 | 0.00 | 0.00 | 0.00 | 0.00 | 0.00 | 1.815 | 0.000 | 0.00 | 8.4 |
| 1.8 | 3.35 | 3.31 | 3.27 | 0.05 | 0.03 | 0.02 | 0.00 | 0.00 | 0.00 | 0.00 | 0.00 | 0.00 | 1.819 | 0.000 | 0.00 | 8.4 |
| 1.9 | 3.36 | 3.33 | 3.28 | 0.05 | 0.03 | 0.03 | 0.00 | 0.00 | 0.00 | 0.00 | 0.00 | 0.00 | 1.823 | 0.000 | 0.00 | 8.5 |
| 2.0 | 3.38 | 3.35 | 3.29 | 0.05 | 0.03 | 0.03 | 0.00 | 0.00 | 0.00 | 0.00 | 0.00 | 0.00 | 1.828 | 0.000 | 0.00 | 8.6 |
| 2.1 | 3.41 | 3.37 | 3.31 | 0.06 | 0.03 | 0.03 | 0.00 | 0.00 | 0.00 | 0.00 | 0.00 | 0.00 | 1.833 | 0.000 | 0.00 | 8.6 |
| 2.2 | 3.43 | 3.39 | 3.32 | 0.07 | 0.03 | 0.04 | 0.00 | 0.00 | 0.00 | 0.00 | 0.00 | 0.00 | 1.839 | 0.000 | 0.00 | 8.7 |
| 2.3 | 3.47 | 3.43 | 3.34 | 0.08 | 0.04 | 0.04 | 0.00 | 0.00 | 0.00 | 0.00 | 0.00 | 0.00 | 1.848 | 0.000 | 0.00 | 8.9 |
| 2.4 | 3.53 | 3.49 | 3.37 | 0.11 | 0.05 | 0.06 | 0.00 | 0.00 | 0.00 | 0.00 | 0.00 | 0.00 | 1.861 | 0.000 | 0.00 | 9.1 |
| 2.5 | 3.60 | 3.55 | 3.39 | 0.15 | 0.06 | 0.08 | 0.00 | 0.00 | 0.00 | 0.00 | 0.00 | 0.00 | 1.875 | 0.000 | 0.00 | 9.3 |
| 2.6 | 3.58 | 3.55 | 3.40 | 0.16 | 0.06 | 0.06 | 0.19 | 0.20 | 0.05 | 0.14 | 0.05 | 0.08 | 1.874 | 0.039 | 1.02 | 9.3 |
| 2.7 | 3.50 | 3.42 | 3.40 | 0.04 | 0.01 | 0.00 | 0.20 | 0.24 | 0.05 | 0.19 | 0.08 | 0.09 | 1.855 | 0.045 | 1.23 | 9.0 |
| 2.8 | 3.49 | 3.38 | 3.40 | -0.03 | -0.02 | -0.02 | 0.16 | 0.17 | 0.04 | 0.13 | 0.04 | 0.05 | 1.851 | 0.034 | 0.97 | 8.9 |
| 2.9 | 3.52 | 3.40 | 3.43 | -0.03 | -0.01 | -0.01 | 0.12 | 0.11 | 0.03 | 0.07 | 0.01 | 0.03 | 1.857 | 0.024 | 0.70 | 9.0 |
| 3.0 | 3.61 | 3.46 | 3.46 | 0.03 | 0.01 | 0.00 | 0.14 | 0.12 | 0.03 | 0.07 | 0.00 | 0.03 | 1.874 | 0.026 | 0.78 | 9.3 |
| 3.1 | 3.61 | 3.46 | 3.49 | 0.00 | 0.02 | -0.01 | 0.26 | 0.14 | 0.03 | 0.14 | 0.01 | 0.03 | 1.876 | 0.038 | 1.20 | 9.3 |
| 3.2 | 3.51 | 3.45 | 3.53 | -0.09 | 0.01 | 0.00 | 0.24 | 0.09 | 0.03 | 0.09 | 0.01 | 0.02 | 1.871 | 0.033 | 1.05 | 9.2 |
| 3.3 | 3.56 | 3.53 | 3.59 | -0.07 | 0.02 | 0.01 | 0.13 | 0.06 | 0.06 | 0.02 | 0.02 | 0.02 | 1.887 | 0.022 | 0.75 | 9.4 |
| 3.4 | 3.71 | 3.59 | 3.59 | -0.05 | -0.01 | 0.01 | 0.15 | 0.08 | 0.10 | 0.00 | -0.01 | 0.04 | 1.906 | 0.028 | 0.97 | 9.7 |
| 3.5 | 3.77 | 3.65 | 3.62 | -0.02 | 0.04 | 0.00 | 0.24 | 0.10 | 0.09 | -0.01 | -0.05 | 0.05 | 1.918 | 0.037 | 1.30 | 9.9 |
| 3.6 | 3.85 | 3.71 | 3.69 | 0.02 | 0.10 | -0.01 | 0.30 | 0.11 | 0.08 | -0.01 | -0.01 | 0.05 | 1.937 | 0.042 | 1.55 | 10.2 |
| 3.7 | 3.88 | 3.85 | 3.78 | 0.02 | 0.08 | -0.01 | 0.53 | 0.16 | 0.15 | 0.06 | 0.04 | 0.07 | 1.960 | 0.071 | 2.66 | 10.6 |
| 3.8 | 3.68 | 3.91 | 3.81 | -0.03 | 0.10 | -0.08 | 0.63 | 0.38 | 0.26 | 0.02 | 0.03 | 0.09 | 1.953 | 0.109 | 4.18 | 10.6 |
| 3.9 | 3.61 | 3.78 | 3.81 | 0.01 | 0.13 | -0.12 | 0.58 | 0.51 | 0.33 | 0.02 | 0.11 | 0.01 | 1.936 | 0.122 | 4.84 | 10.3 |
| 4.0 | 3.60 | 3.69 | 3.80 | -0.03 | 0.06 | -0.10 | 0.62 | 0.52 | 0.45 | 0.01 | 0.20 | -0.05 | 1.927 | 0.137 | 5.57 | 10.2 |
| 4.1 | 3.46 | 3.65 | 3.65 | 0.02 | -0.07 | -0.04 | 0.61 | 0.52 | 0.50 | -0.04 | 0.18 | -0.07 | 1.900 | 0.143 | 5.96 | 9.9 |
| 4.2 | 3.47 | 3.63 | 3.61 | 0.06 | -0.08 | -0.04 | 0.49 | 0.54 | 0.40 | 0.00 | 0.10 | -0.05 | 1.894 | 0.126 | 5.36 | 9.7 |
| 4.3 | 3.51 | 3.52 | 3.66 | 0.07 | -0.12 | -0.02 | 0.51 | 0.56 | 0.39 | 0.02 | 0.11 | -0.06 | 1.892 | 0.129 | 5.63 | 9.7 |
| 4.4 | 3.45 | 3.48 | 3.68 | 0.05 | -0.16 | -0.02 | 0.49 | 0.42 | 0.42 | 0.06 | 0.00 | -0.04 | 1.884 | 0.118 | 5.26 | 9.5 |
| 4.5 | 3.46 | 3.57 | 3.66 | 0.02 | -0.09 | -0.03 | 0.40 | 0.35 | 0.44 | 0.05 | -0.05 | -0.07 | 1.891 | 0.105 | 4.77 | 9.6 |
| 4.6 | 3.54 | 3.65 | 3.65 | 0.05 | -0.05 | -0.03 | 0.36 | 0.37 | 0.42 | 0.04 | -0.05 | -0.10 | 1.904 | 0.101 | 4.69 | 9.8 |
| 4.7 | 3.58 | 3.66 | 3.70 | 0.03 | -0.01 | 0.03 | 0.37 | 0.40 | 0.40 | 0.07 | -0.05 | -0.14 | 1.913 | 0.103 | 4.90 | 10.0 |
| 4.8 | 3.62 | 3.70 | 3.74 | 0.03 | 0.03 | 0.08 | 0.35 | 0.38 | 0.45 | 0.04 | 0.00 | -0.10 | 1.922 | 0.102 | 4.97 | 10.1 |
| 4.9 | 3.70 | 3.78 | 3.68 | 0.07 | -0.03 | 0.08 | 0.33 | 0.41 | 0.48 | 0.07 | 0.03 | -0.10 | 1.932 | 0.106 | 5.24 | 10.2 |
| 5.0 | 3.80 | 3.77 | 3.70 | 0.03 | -0.03 | 0.13 | 0.35 | 0.52 | 0.37 | 0.14 | -0.02 | -0.10 | 1.942 | 0.106 | 5.39 | 10.4 |
| 5.1 | 3.88 | 3.69 | 3.87 | -0.05 | 0.02 | 0.18 | 0.47 | 0.51 | 0.41 | 0.14 | 0.02 | -0.04 | 1.956 | 0.118 | 6.09 | 10.6 |
| 5.2 | 3.84 | 3.68 | 3.85 | -0.10 | -0.04 | 0.18 | 0.54 | 0.39 | 0.57 | 0.04 | 0.07 | 0.03 | 1.951 | 0.128 | 6.73 | 10.6 |
| 5.3 | 3.84 | 3.83 | 3.76 | -0.06 | -0.13 | 0.15 | 0.56 | 0.33 | 0.55 | -0.03 | 0.04 | 0.08 | 1.955 | 0.122 | 6.56 | 10.6 |
| 5.4 | 3.84 | 3.93 | 3.78 | -0.01 | -0.15 | 0.12 | 0.56 | 0.38 | 0.48 | -0.08 | -0.10 | 0.12 | 1.966 | 0.120 | 6.59 | 10.8 |
| 5.5 | 3.86 | 3.99 | 3.83 | 0.10 | -0.03 | 0.04 | 0.57 | 0.40 | 0.48 | -0.12 | -0.18 | 0.15 | 1.976 | 0.122 | 6.81 | 11.0 |
| 5.6 | 3.89 | 4.14 | 3.88 | 0.26 | 0.09 | -0.04 | 0.53 | 0.38 | 0.44 | -0.03 | -0.11 | 0.09 | 1.996 | 0.112 | 6.37 | 11.2 |
| 5.7 | 4.04 | 4.35 | 4.00 | 0.29 | 0.08 | 0.00 | 0.58 | 0.58 | 0.44 | 0.19 | -0.03 | 0.01 | 2.036 | 0.131 | 7.59 | 11.8 |
| 5.8 | 4.03 | 4.21 | 4.08 | 0.10 | 0.05 | 0.06 | 0.74 | 0.92 | 0.51 | 0.37 | -0.01 | 0.04 | 2.034 | 0.178 | 10.45 | 12.0 |
| 5.9 | 3.95 | 3.96 | 4.11 | -0.09 | 0.05 | 0.05 | 0.71 | 0.73 | 0.55 | 0.21 | 0.00 | 0.07 | 2.009 | 0.165 | 9.88 | 11.5 |
| 6.0 | 4.06 | 4.23 | 4.22 | 0.02 | 0.04 | 0.03 | 0.64 | 0.57 | 0.59 | 0.10 | 0.06 | 0.13 | 2.047 | 0.146 | 8.91 | 12.0 |
| 6.1 | 4.27 | 4.49 | 4.30 | 0.15 | -0.07 | -0.08 | 0.75 | 0.75 | 0.70 | 0.17 | 0.07 | 0.13 | 2.093 | 0.174 | 10.78 | 12.8 |
| 6.2 | 4.28 | 4.56 | 4.33 | 0.14 | -0.11 | -0.11 | 1.09 | 1.16 | 0.85 | 0.46 | -0.08 | -0.01 | 2.109 | 0.245 | 15.37 | 13.3 |
| 6.3 | 3.96 | 4.21 | 4.27 | -0.25 | 0.03 | 0.00 | 1.17 | 1.34 | 0.93 | 0.51 | -0.14 | -0.03 | 2.055 | 0.278 | 17.78 | 12.8 |
| 6.4 | 3.90 | 4.11 | 4.28 | -0.36 | 0.09 | -0.01 | 0.97 | 1.21 | 0.96 | 0.26 | -0.08 | 0.02 | 2.040 | 0.257 | 16.65 | 12.4 |
| 6.5 | 4.00 | 4.12 | 4.29 | -0.34 | 0.13 | -0.04 | 0.90 | 1.18 | 1.03 | 0.16 | -0.04 | -0.02 | 2.049 | 0.253 | 16.66 | 12.5 |
| 6.6 | 4.12 | 4.16 | 4.30 | -0.32 | 0.13 | 0.00 | 0.93 | 1.18 | 1.07 | 0.08 | 0.06 | -0.06 | 2.064 | 0.258 | 17.23 | 12.7 |
| 6.7 | 4.17 | 4.23 | 4.31 | -0.28 | 0.05 | 0.06 | 1.04 | 1.24 | 1.14 | 0.05 | 0.10 | -0.06 | 2.076 | 0.275 | 18.68 | 12.9 |
| 6.8 | 4.14 | 4.25 | 4.30 | -0.27 | -0.01 | 0.11 | 1.09 | 1.37 | 1.22 | 0.01 | 0.08 | -0.02 | 2.079 | 0.295 | 20.32 | 13.1 |
| 6.9 | 4.16 | 4.18 | 4.27 | -0.25 | -0.04 | 0.11 | 1.11 | 1.46 | 1.27 | 0.00 | 0.05 | 0.03 | 2.074 | 0.309 | 21.58 | 13.1 |
| 7.0 | 4.20 | 4.10 | 4.26 | -0.26 | -0.06 | 0.10 | 1.15 | 1.49 | 1.29 | -0.03 | 0.01 | 0.06 | 2.070 | 0.316 | 22.45 | 13.1 |
| 7.1 | 4.22 | 4.06 | 4.26 | -0.22 | -0.05 | 0.08 | 1.18 | 1.47 | 1.27 | -0.07 | -0.04 | 0.09 | 2.070 | 0.315 | 22.70 | 13.1 |
| 7.2 | 4.29 | 4.07 | 4.38 | -0.20 | -0.01 | 0.07 | 1.22 | 1.45 | 1.29 | -0.05 | -0.07 | 0.10 | 2.085 | 0.317 | 23.11 | 13.3 |
| 7.3 | 4.34 | 4.11 | 4.45 | -0.25 | 0.04 | 0.05 | 1.29 | 1.43 | 1.45 | -0.07 | -0.06 | 0.13 | 2.100 | 0.331 | 24.46 | 13.6 |
| 7.4 | 4.39 | 4.22 | 4.41 | -0.24 | 0.05 | 0.01 | 1.39 | 1.47 | 1.58 | -0.17 | -0.03 | 0.15 | 2.112 | 0.350 | 26.27 | 13.9 |
| 7.5 | 4.38 | 4.24 | 4.36 | -0.14 | 0.06 | -0.04 | 1.49 | 1.60 | 1.63 | -0.22 | -0.02 | 0.14 | 2.113 | 0.372 | 28.32 | 14.0 |
| 7.6 | 4.37 | 4.22 | 4.37 | -0.06 | 0.05 | -0.05 | 1.56 | 1.65 | 1.69 | -0.19 | 0.03 | 0.10 | 2.114 | 0.386 | 29.73 | 14.1 |
| 7.7 | 4.36 | 4.25 | 4.32 | -0.02 | -0.02 | -0.03 | 1.62 | 1.70 | 1.77 | -0.14 | 0.02 | 0.09 | 2.114 | 0.401 | 31.27 | 14.2 |
| 7.8 | 4.37 | 4.27 | 4.32 | -0.01 | -0.03 | -0.05 | 1.67 | 1.77 | 1.75 | -0.08 | -0.08 | 0.14 | 2.118 | 0.409 | 32.31 | 14.3 |
| 7.9 | 4.38 | 4.28 | 4.38 | -0.05 | 0.08 | -0.12 | 1.74 | 1.85 | 1.82 | -0.06 | -0.12 | 0.13 | 2.127 | 0.424 | 33.93 | 14.6 |
| 8.0 | 4.38 | 4.30 | 4.35 | -0.06 | 0.17 | -0.16 | 1.77 | 1.93 | 1.93 | -0.07 | -0.06 | 0.08 | 2.130 | 0.441 | 35.75 | 14.7 |
| 8.1 | 4.43 | 4.30 | 4.35 | -0.06 | 0.18 | -0.17 | 1.82 | 2.05 | 1.87 | -0.06 | 0.04 | 0.01 | 2.136 | 0.448 | 36.77 | 14.9 |
| 8.2 | 4.54 | 4.25 | 4.57 | -0.09 | 0.11 | -0.16 | 1.92 | 2.16 | 1.97 | -0.05 | 0.11 | -0.04 | 2.161 | 0.467 | 38.80 | 15.3 |
| 8.3 | 4.58 | 4.19 | 4.60 | -0.13 | 0.06 | -0.12 | 2.16 | 2.24 | 2.35 | -0.11 | 0.11 | -0.10 | 2.174 | 0.518 | 43.55 | 15.9 |
| 8.4 | 4.44 | 4.13 | 4.25 | -0.06 | 0.02 | -0.04 | 2.33 | 2.32 | 2.56 | -0.16 | 0.10 | -0.07 | 2.142 | 0.561 | 47.78 | 15.9 |
| 8.5 | 4.35 | 4.06 | 4.08 | 0.00 | 0.00 | -0.06 | 2.41 | 2.35 | 2.38 | -0.11 | 0.07 | -0.06 | 2.116 | 0.562 | 48.43 | 15.6 |
| 8.6 | 4.22 | 4.01 | 4.17 | -0.06 | 0.00 | -0.06 | 2.51 | 2.38 | 2.37 | -0.05 | 0.08 | -0.09 | 2.112 | 0.573 | 49.93 | 15.6 |
| 8.7 | 4.02 | 3.95 | 4.14 | -0.10 | -0.04 | -0.01 | 2.49 | 2.41 | 2.46 | -0.13 | 0.05 | -0.11 | 2.093 | 0.586 | 51.63 | 15.5 |
| 8.8 | 3.98 | 3.88 | 4.05 | -0.02 | -0.01 | 0.02 | 2.29 | 2.38 | 2.50 | -0.17 | 0.00 | -0.08 | 2.074 | 0.576 | 51.40 | 15.2 |
| 8.9 | 4.13 | 3.88 | 3.99 | 0.02 | 0.03 | 0.02 | 2.21 | 2.27 | 2.42 | -0.11 | 0.05 | -0.09 | 2.076 | 0.554 | 49.97 | 15.0 |
| 9.0 | 4.29 | 4.05 | 4.09 | -0.02 | -0.03 | 0.05 | 2.25 | 2.23 | 2.35 | -0.09 | 0.07 | -0.08 | 2.106 | 0.541 | 49.30 | 15.3 |
| 9.1 | 4.43 | 4.20 | 4.24 | -0.03 | -0.04 | 0.07 | 2.37 | 2.36 | 2.38 | -0.12 | 0.02 | -0.07 | 2.143 | 0.553 | 50.99 | 15.8 |
| 9.2 | 4.52 | 4.22 | 4.41 | -0.01 | -0.03 | 0.11 | 2.56 | 2.53 | 2.56 | -0.13 | 0.00 | -0.02 | 2.174 | 0.587 | 54.70 | 16.5 |
| 9.3 | 4.50 | 4.19 | 4.37 | 0.00 | -0.03 | 0.06 | 2.74 | 2.63 | 2.82 | -0.13 | -0.02 | 0.02 | 2.178 | 0.627 | 59.06 | 17.0 |
| 9.4 | 4.53 | 4.25 | 4.27 | 0.01 | 0.03 | 0.04 | 2.84 | 2.65 | 2.90 | -0.14 | -0.04 | 0.00 | 2.182 | 0.641 | 61.05 | 17.2 |
| 9.5 | 4.56 | 4.39 | 4.30 | 0.01 | 0.05 | 0.06 | 3.09 | 2.85 | 2.97 | -0.17 | 0.03 | -0.03 | 2.207 | 0.673 | 64.76 | 17.8 |
| 9.6 | 4.46 | 4.36 | 4.34 | 0.09 | -0.04 | 0.09 | 3.26 | 3.08 | 3.12 | -0.20 | 0.04 | -0.03 | 2.213 | 0.713 | 69.35 | 18.3 |
| 9.7 | 4.45 | 4.34 | 4.34 | 0.14 | -0.03 | 0.14 | 3.41 | 3.27 | 3.35 | -0.13 | -0.11 | 0.01 | 2.224 | 0.752 | 73.94 | 18.8 |
| 9.8 | 4.37 | 4.32 | 4.18 | 0.14 | 0.12 | 0.12 | 3.67 | 3.53 | 3.59 | -0.12 | -0.06 | 0.10 | 2.223 | 0.809 | 80.31 | 19.5 |
| 9.9 | 4.18 | 4.14 | 4.03 | 0.21 | 0.07 | 0.09 | 3.83 | 3.91 | 3.67 | -0.11 | 0.00 | 0.11 | 2.205 | 0.863 | 86.60 | 20.0 |
| 10.0 | 4.07 | 3.68 | 3.91 | 0.27 | 0.12 | 0.06 | 3.94 | 4.07 | 3.81 | 0.02 | -0.06 | 0.16 | 2.170 | 0.907 | 91.98 | 20.2 |
| 10.1 | 3.91 | 3.36 | 3.71 | 0.19 | 0.19 | -0.03 | 4.18 | 3.92 | 3.94 | 0.13 | 0.07 | 0.16 | 2.132 | 0.941 | 96.37 | 20.3 |
| 10.2 | 3.54 | 3.25 | 3.42 | 0.09 | 0.08 | -0.07 | 4.24 | 3.75 | 3.91 | 0.14 | 0.14 | 0.11 | 2.077 | 0.955 | 98.70 | 19.9 |
| 10.3 | 3.39 | 3.26 | 3.34 | 0.09 | 0.04 | -0.06 | 4.13 | 3.65 | 3.70 | 0.15 | 0.06 | 0.07 | 2.050 | 0.934 | 97.51 | 19.4 |
| 10.4 | 3.27 | 3.31 | 3.47 | 0.00 | 0.12 | -0.06 | 4.13 | 3.64 | 3.68 | 0.20 | 0.05 | 0.06 | 2.053 | 0.930 | 98.06 | 19.4 |
| 10.5 | 3.14 | 3.33 | 3.49 | -0.06 | 0.17 | -0.05 | 4.10 | 3.73 | 3.83 | 0.16 | 0.14 | 0.03 | 2.054 | 0.947 | 100.76 | 19.6 |
| 10.6 | 3.04 | 3.29 | 3.44 | -0.10 | 0.11 | -0.07 | 3.98 | 3.80 | 3.90 | 0.16 | 0.28 | 0.02 | 2.041 | 0.954 | 102.54 | 19.6 |
| 10.7 | 3.15 | 3.29 | 3.42 | -0.19 | -0.08 | -0.02 | 3.94 | 3.86 | 4.02 | 0.16 | 0.31 | -0.06 | 2.051 | 0.960 | 104.14 | 19.8 |
| 10.8 | 3.15 | 3.31 | 3.35 | -0.32 | -0.17 | 0.07 | 4.02 | 4.01 | 4.14 | 0.08 | 0.16 | -0.02 | 2.059 | 0.985 | 107.83 | 20.3 |
| 10.9 | 3.20 | 3.21 | 3.27 | -0.37 | -0.11 | 0.12 | 4.07 | 4.22 | 4.25 | -0.10 | 0.04 | 0.00 | 2.063 | 1.013 | 111.91 | 20.8 |
| 11.0 | 3.31 | 3.04 | 3.26 | -0.33 | 0.06 | 0.21 | 4.24 | 4.30 | 4.41 | -0.28 | 0.10 | 0.15 | 2.072 | 1.042 | 116.19 | 21.2 |
| 11.1 | 3.34 | 3.01 | 2.89 | -0.23 | -0.10 | 0.08 | 4.68 | 4.46 | 4.73 | -0.52 | 0.31 | 0.35 | 2.078 | 1.113 | 125.21 | 22.3 |
| 11.2 | 2.84 | 2.61 | 2.57 | 0.35 | -0.23 | -0.14 | 5.14 | 4.65 | 4.32 | -0.61 | 0.15 | 0.34 | 2.011 | 1.170 | 132.84 | 22.9 |
| 11.3 | 2.20 | 2.48 | 2.95 | 0.40 | -0.31 | -0.24 | 4.94 | 4.33 | 4.20 | 0.04 | 0.20 | 0.30 | 1.962 | 1.144 | 131.05 | 22.4 |
| 11.4 | 2.36 | 2.89 | 3.39 | 0.02 | -0.49 | -0.45 | 4.53 | 4.42 | 4.62 | -0.02 | -0.06 | 0.22 | 2.030 | 1.113 | 128.65 | 22.3 |
| 11.5 | 2.36 | 2.71 | 3.05 | 0.21 | -0.33 | -0.57 | 5.27 | 5.59 | 6.04 | -0.21 | -0.39 | -0.16 | 2.117 | 1.332 | 155.21 | 26.4 |
| 11.6 | 1.21 | 0.99 | 0.98 | 0.26 | 0.05 | -0.16 | 5.01 | 5.42 | 5.87 | 0.10 | -0.41 | -0.45 | 1.816 | 1.496 | 175.85 | 28.5 |
| 11.7 | 1.32 | 0.93 | 0.93 | 0.06 | 0.16 | 0.08 | 4.16 | 4.19 | 4.32 | 0.08 | -0.16 | -0.16 | 1.646 | 1.283 | 152.17 | 23.9 |
| 11.8 | 1.71 | 1.32 | 1.55 | 0.07 | 0.07 | -0.03 | 4.07 | 3.92 | 4.07 | 0.01 | -0.08 | -0.04 | 1.707 | 1.177 | 140.81 | 21.7 |
| 11.9 | 1.80 | 1.52 | 1.81 | 0.10 | 0.07 | -0.10 | 4.21 | 3.84 | 4.22 | 0.04 | -0.13 | -0.07 | 1.753 | 1.168 | 140.83 | 21.6 |
| 12.0 | 1.79 | 1.70 | 1.78 | 0.06 | 0.17 | -0.09 | 4.29 | 3.92 | 4.45 | 0.10 | -0.12 | -0.16 | 1.779 | 1.186 | 144.29 | 22.1 |
| 12.1 | 1.74 | 1.66 | 1.59 | -0.01 | 0.21 | 0.00 | 4.40 | 4.08 | 4.50 | 0.11 | 0.01 | -0.18 | 1.775 | 1.219 | 149.55 | 22.7 |
| 12.2 | 1.63 | 1.57 | 1.51 | -0.11 | 0.13 | 0.06 | 4.45 | 4.08 | 4.45 | 0.08 | 0.06 | -0.15 | 1.756 | 1.232 | 152.31 | 22.9 |
| 12.3 | 1.57 | 1.56 | 1.49 | -0.16 | 0.16 | 0.08 | 4.52 | 4.08 | 4.43 | -0.06 | 0.06 | -0.13 | 1.754 | 1.239 | 154.41 | 23.1 |
| 12.4 | 1.40 | 1.57 | 1.52 | -0.05 | 0.15 | 0.17 | 4.60 | 4.14 | 4.50 | -0.17 | 0.16 | -0.09 | 1.755 | 1.257 | 158.00 | 23.4 |
| 12.5 | 1.27 | 1.51 | 1.40 | 0.08 | 0.05 | 0.19 | 4.58 | 4.30 | 4.73 | -0.13 | 0.21 | 0.07 | 1.752 | 1.294 | 163.95 | 24.2 |
| 13.0 | 0.16 | 0.41 | -0.61 | 0.16 | -0.12 | 0.05 | 5.40 | 5.47 | 5.18 | -0.07 | 0.14 | 0.00 | 1.634 | 1.638 | 215.82 | 32.2 |
| 13.5 | -0.46 | 0.04 | -0.41 | 0.04 | -0.13 | -0.12 | 4.01 | 4.03 | 3.87 | 0.09 | 0.08 | -0.04 | 1.362 | 1.459 | 199.63 | 29.4 |
| 14.0 | -0.80 | -0.58 | -0.73 | 0.04 | -0.07 | -0.01 | 3.30 | 3.50 | 3.35 | 0.05 | -0.04 | -0.05 | 1.173 | 1.443 | 204.74 | 31.1 |
| 14.5 | -0.74 | -0.73 | -0.73 | 0.03 | 0.00 | 0.05 | 2.80 | 2.90 | 2.79 | 0.03 | -0.02 | 0.00 | 1.046 | 1.352 | 198.74 | 30.4 |
| 15.0 | -0.70 | -0.62 | -0.68 | 0.01 | -0.06 | 0.03 | 2.35 | 2.45 | 2.41 | 0.01 | -0.02 | 0.08 | 0.956 | 1.258 | 191.21 | 29.3 |
| 15.5 | -0.62 | -0.61 | -0.62 | 0.01 | -0.06 | 0.00 | 2.18 | 2.27 | 2.23 | 0.01 | -0.01 | 0.01 | 0.920 | 1.210 | 190.09 | 28.6 |
| 16.0 | -0.58 | -0.54 | -0.64 | 0.00 | -0.01 | -0.06 | 1.94 | 2.02 | 1.87 | 0.00 | -0.03 | 0.04 | 0.848 | 1.144 | 185.60 | 28.2 |
| 16.5 | -0.59 | -0.57 | -0.57 | 0.02 | 0.00 | -0.04 | 1.79 | 1.87 | 1.68 | -0.03 | -0.01 | -0.03 | 0.805 | 1.106 | 184.93 | 28.2 |
| 17.0 | -0.61 | -0.67 | -0.54 | 0.02 | 0.00 | -0.04 | 1.62 | 1.66 | 1.64 | 0.02 | -0.02 | -0.06 | 0.756 | 1.086 | 187.11 | 29.1 |
| 17.5 | -0.61 | -0.58 | -0.57 | 0.01 | -0.03 | -0.01 | 1.31 | 1.35 | 1.31 | 0.03 | 0.00 | -0.01 | 0.655 | 1.009 | 178.98 | 30.3 |
| 18.0 | -0.44 | -0.46 | -0.42 | 0.00 | -0.02 | -0.03 | 1.14 | 1.19 | 1.18 | 0.03 | -0.01 | -0.02 | 0.636 | 0.919 | 167.59 | 27.8 |
| 18.5 | -0.36 | -0.37 | -0.35 | 0.03 | -0.01 | -0.01 | 1.09 | 1.05 | 1.10 | 0.03 | -0.03 | -0.05 | 0.623 | 0.866 | 162.32 | 26.4 |
| 19.0 | -0.32 | -0.31 | -0.34 | 0.00 | 0.01 | 0.00 | 0.95 | 0.98 | 0.99 | 0.04 | -0.03 | -0.02 | 0.594 | 0.822 | 158.29 | 26.1 |
| 19.5 | -0.25 | -0.26 | -0.24 | -0.02 | 0.02 | -0.01 | 0.90 | 0.92 | 0.89 | 0.02 | -0.02 | -0.04 | 0.586 | 0.769 | 152.06 | 24.6 |
| 20.0 | -0.21 | -0.19 | -0.18 | -0.01 | 0.01 | 0.02 | 0.83 | 0.85 | 0.82 | 0.00 | -0.01 | -0.02 | 0.575 | 0.725 | 146.92 | 23.5 |
| 20.5 | -0.18 | -0.18 | -0.17 | -0.02 | 0.00 | 0.01 | 0.75 | 0.77 | 0.76 | 0.00 | 0.01 | 0.00 | 0.550 | 0.691 | 143.54 | 23.6 |
| 21.0 | -0.11 | -0.12 | -0.12 | -0.02 | 0.01 | 0.02 | 0.73 | 0.72 | 0.72 | -0.01 | 0.00 | -0.01 | 0.555 | 0.651 | 138.49 | 21.9 |
| 21.5 | -0.10 | -0.12 | -0.13 | -0.01 | -0.01 | 0.00 | 0.66 | 0.66 | 0.66 | 0.00 | 0.00 | 0.01 | 0.526 | 0.627 | 136.62 | 22.7 |
| 22.0 | -0.07 | -0.08 | -0.09 | 0.00 | 0.01 | 0.01 | 0.60 | 0.59 | 0.58 | 0.00 | 0.00 | 0.00 | 0.510 | 0.580 | 129.43 | 22.1 |
| 22.5 | -0.06 | -0.05 | -0.04 | 0.00 | 0.01 | 0.02 | 0.54 | 0.55 | 0.53 | 0.00 | 0.00 | 0.00 | 0.496 | 0.545 | 124.25 | 21.8 |
| 23.0 | -0.01 | -0.02 | -0.01 | 0.00 | 0.00 | 0.00 | 0.49 | 0.50 | 0.47 | 0.00 | 0.01 | 0.01 | 0.485 | 0.501 | 116.68 | 21.0 |
| 23.5 | 0.00 | 0.00 | 0.01 | 0.00 | 0.00 | 0.00 | 0.44 | 0.45 | 0.43 | 0.00 | 0.00 | 0.01 | 0.471 | 0.466 | 110.99 | 20.9 |
| 24.0 | 0.04 | 0.02 | 0.04 | 0.00 | 0.00 | 0.00 | 0.39 | 0.40 | 0.39 | 0.00 | 0.00 | 0.00 | 0.463 | 0.424 | 103.15 | 20.2 |
| 24.5 | 0.07 | 0.05 | 0.07 | 0.00 | 0.00 | 0.00 | 0.34 | 0.35 | 0.34 | 0.00 | 0.00 | 0.00 | 0.454 | 0.378 | 93.92 | 19.5 |

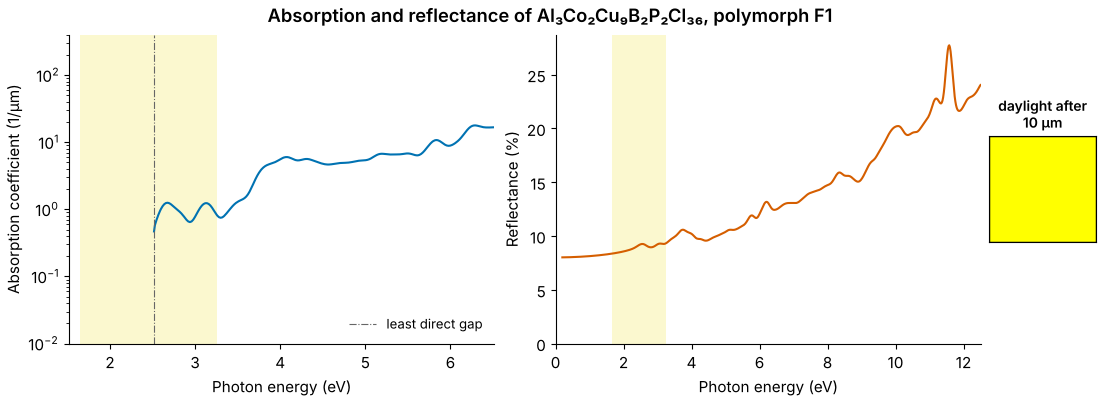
Ordering F1-2 (P1). The absorption coefficient of the mean permittivity (left), and the reflectance face on as a mean over polarisations, smoothed by 0.05 eV (middle), moved up by 1.45 eV to HSE06's gap. Yellow marks the visible range. The square is the colour of daylight after 10 µm of the crystal, with no loss to reflection.

Daylight that has passed 10 µm of the crystal has the CIELAB coordinates L* 98, a* -24, b* 116, which is yellow. With no shift it has L* 0, a* 3, b* 1, which is black. Daylight and the eye are the CIE's standards, D65 and the observer of 1931.

These are the most prominent peaks of the mean ε₂ between bands below 13 eV, after smoothing by 0.1 eV. The shares are those of the transitions within 0.25 eV of each, by the shells on which they start and end.

| Energy (eV) | ε₂ | Largest shares |
| --- | --- | --- |
| 4.06 | 0.52 | Cu d → Co d 67% and Cu d → Cl p 11% |
| 11.54 | 5.20 | Cl p → Cl p 20% and Cl p → Cu s 9% |

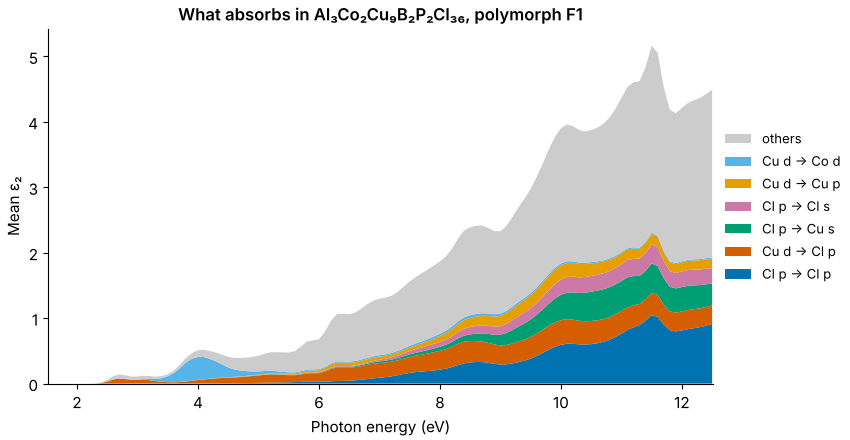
Ordering F1-2 (P1). The mean ε₂, moved up by 1.45 eV to HSE06's gap, smoothed by 0.1 eV and split by the shells on which its transitions start and end. The shares are those at the coarser mesh's points, by the states' weights in the atoms' spheres.

#### Energy loss and films

A fast electron loses energy in proportion to −Im(1/ε), which peaks at a plasmon, where ε₁ passes through zero. A peak at which ε₁ stays far from zero comes from transitions between bands, and the main plasmon can lie above the range shown. Local fields, which are left out, move such peaks, and transitions above 30 eV count here only by their static part. The curve is highest near the end of its range, and isn't reliable there, since local fields can damp such a rise strongly and the calculated bands are running out.

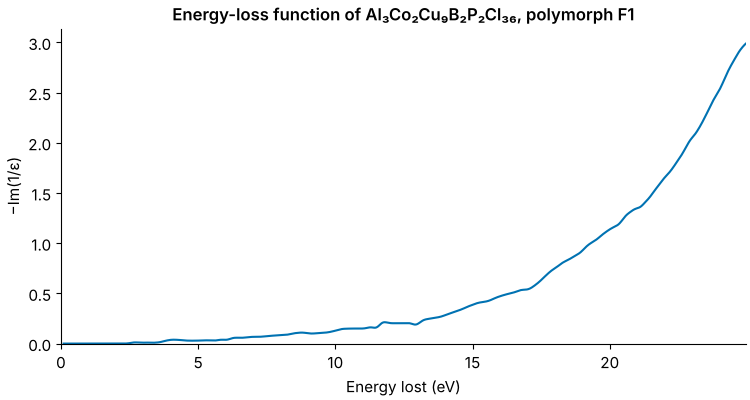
Ordering F1-2 (P1). The loss function of the mean permittivity, as fast electrons would see it at small angles, moved up by 1.45 eV to HSE06's gap, smoothed by 0.1 eV.

A free-standing film of thickness d passes the share |(1 − r²) e^(iδ) / (1 − r² e^(2iδ))|² of the light, with r = (√ε − 1)/(√ε + 1) and δ = 2π √ε d/λ. The table gives it in %, for the mean permittivity.

| Wavelength (nm) | 50 nm | 200 nm | 1000 nm |
| --- | --- | --- | --- |
| 193 | 37.1 | 2.8 | 0.0 |
| 248 | 64.8 | 28.5 | 0.4 |
| 355 | 64.3 | 67.6 | 23.1 |
| 405 | 66.0 | 73.3 | 28.1 |
| 486 | 69.1 | 61.4 | 39.4 |
| 589 | 77.8 | 83.3 | 85.1 |
| 656 | 80.8 | 95.5 | 71.8 |
| 1064 | 90.9 | 78.1 | 74.7 |
| 1550 | 95.4 | 72.6 | 78.8 |
| 2500 | 98.1 | 81.1 | 73.3 |

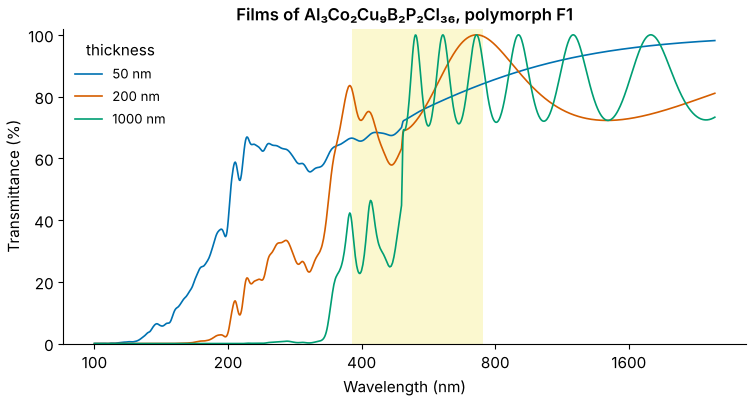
Ordering F1-2 (P1). The transmittance of free-standing films of fine grains, with their interference fringes, moved up by 1.45 eV to HSE06's gap. Yellow marks the visible range.

#### Refractive index

Under the gap the principal indices are the roots of the tensor's eigenvalues, and the birefringence is the greatest less the least. The lattice's part, which lowers the index in the infrared, is left out.

| Wavelength (nm) | Least | Middle | Greatest | Mean | Birefringence |
| --- | --- | --- | --- | --- | --- |
| 589 | 1.814 | 1.824 | 1.861 | 1.833 | 0.047 |
| 656 | 1.807 | 1.815 | 1.846 | 1.822 | 0.039 |
| 1064 | 1.789 | 1.795 | 1.818 | 1.801 | 0.029 |
| 1550 | 1.784 | 1.789 | 1.811 | 1.795 | 0.027 |
| 2500 | 1.781 | 1.786 | 1.807 | 1.792 | 0.026 |
| 5000 | 1.780 | 1.785 | 1.805 | 1.790 | 0.025 |

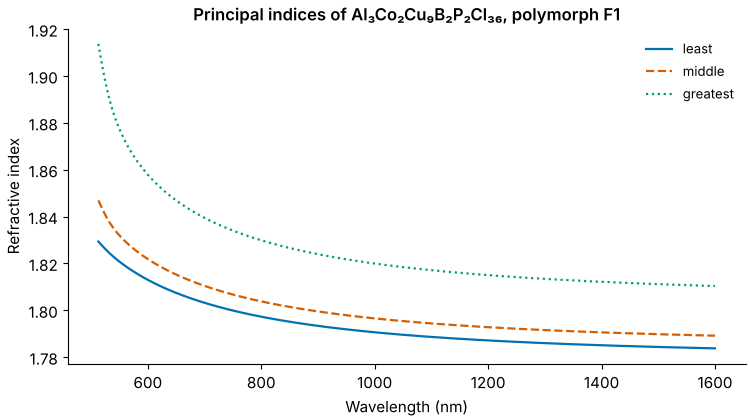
Ordering F1-2 (P1). The three principal refractive indices where the crystal doesn't absorb by direct transitions, moved up by 1.45 eV to HSE06's gap. The lattice's part is left out.

Up to 1.89 eV the mean permittivity fits Sellmeier's form n² = 2.6105 + 0.5925 λ²/(λ² − 0.07159), with λ in µm, and misses by 1.1e-04 as a root mean square. From it come the group index, n − λ dn/dλ, and the dispersion of the group velocity, λ³/(2πc²) d²n/dλ². The lattice's part, which turns the dispersion negative in the infrared, is left out.

| Wavelength (nm) | Index | Group index | Dispersion (fs²/mm) |
| --- | --- | --- | --- |
| 1064 | 1.801 | 1.825 | 145 |
| 1550 | 1.795 | 1.805 | 89 |
| 2500 | 1.792 | 1.795 | 52 |

#### As a solar absorber

A film of thickness d with a mirror behind it absorbs the share 1 − exp(−2αd) of each energy in the standard spectrum AM1.5G (ASTM G173, 1000 W/m²), which gives its short-circuit current J. Its dark current is taken as the emission of a perfect absorber with its gap of 2.5109 eV, without spin–orbit coupling, at 300 K: J₀ = 2πq (kT)³ (x² + 2x + 2) exp(−x)/(h³c²) = 1.74e-36 mA/cm², with q the electron's charge and x the gap over kT. So a weak edge lowers the current, and isn't allowed to raise the open-circuit voltage, V = kT ln(J/J₀ + 1)/q. The efficiency is the greatest power on the diode's curve, J × V × the fill factor, over the sunlight's. All the sunlight above the gap would give 6.1 mA/cm² and 12.3%, which is Shockley and Queisser's limit. Defects, reflection and transport are left out.

| Thickness (nm) | J (mA/cm²) | Share of the light above the gap (%) | V (V) | Fill factor | Efficiency (%) |
| --- | --- | --- | --- | --- | --- |
| 50 | 0.61 | 10 | 2.116 | 0.935 | 1.2 |
| 100 | 1.14 | 19 | 2.132 | 0.935 | 2.3 |
| 200 | 2.02 | 33 | 2.147 | 0.935 | 4.1 |
| 500 | 3.76 | 62 | 2.163 | 0.936 | 7.6 |
| 1000 | 5.08 | 84 | 2.171 | 0.936 | 10.3 |
| 2000 | 5.81 | 96 | 2.174 | 0.936 | 11.8 |
| 5000 | 5.98 | 99 | 2.175 | 0.936 | 12.2 |

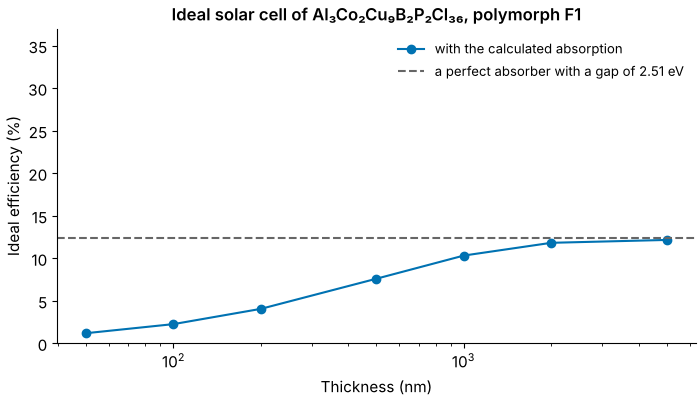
Ordering F1-2 (P1). An ideal solar cell's efficiency against the film's thickness, with two passes of the light and a perfect absorber's dark current.

#### Error bars

Each value was found again from the coarser mesh's spectrum, and with the gap raised by its own error bar. Its error bar is the root of the sum of the two changes' squares. That covers the sampling of the Brillouin zone alone. The last column has each value with r²SCAN+rVV10+U's own gap, and so shows how much it hangs on the functional. Neither covers excitons, local fields or the lattice's motion.

|  | Finer mesh | Coarser mesh | Gap raised by its error bar | ± | With no shift |
| --- | --- | --- | --- | --- | --- |
| Mean electronic permittivity after the shift | 3.203 | 3.210 | 3.202 | 0.007 | 3.607 |
| Least principal permittivity | 3.167 | 3.171 | 3.166 | 0.004 | 3.541 |
| Greatest principal permittivity | 3.257 | 3.265 | 3.256 | 0.008 | 3.706 |
| Mean index at 589 nm | 1.8331 | 1.8367 | 1.8329 | 0.0036 | – |
| Birefringence at 589 nm without local fields | 0.0466 | 0.0511 | 0.0465 | 0.0044 | – |
| Energy at which absorption first reaches 1 per µm (eV) | 2.597 | 2.564 | 2.598 | 0.032 | 2.177 |
| Absorption 0.5 eV above the least direct gap (1/µm) | 0.85 | 0.80 | 0.85 | 0.06 | 0.43 |
| Absorption 1 eV above the least direct gap (1/µm) | 1.33 | 1.23 | 1.33 | 0.10 | 0.76 |
| Ideal solar efficiency of a 500 nm film (%) | 7.60 | 8.11 | 7.58 | 0.51 | 16.13 |
| Ideal solar efficiency of a 2 µm film (%) | 11.82 | 11.86 | 11.79 | 0.05 | 27.97 |
| Solar limit of a perfect absorber with the same gap (%) | 12.35 | 12.35 | 12.31 | 0.04 | 32.00 |
| Reflectance at 589 nm (%) | 8.65 | 8.70 | 8.64 | 0.05 | 10.84 |

The error bar of HSE06's gaps is the 0.0021 eV between its two meshes, and covers the mesh alone.

### Ordering F1-1 (P1)

#### Set-up

The cell has 54 atoms, and these vectors in Å, which fix the axes x, y and z and all fractional coordinates: a₁ = (11.4174, -0.0129, -0.0051); a₂ = (4.6165, 10.4940, 0.0049); a₃ = (4.7428, 2.4713, 10.3172). The ground state is that of r²SCAN+rVV10 in VASP, at 600 eV on a 2×2×2 mesh, with 410 valence electrons. A Hubbard U − J of 2.7 eV on the d shell of Co is added, as calculated in VASP for this composition, chosen within the range tried to match HSE06's moment, and the structure is kept as it was relaxed, without a U and with the relaxation's own spins. The spins are in the lowest collinear order that was found for a cell of 54 atoms, with opposed sublattices.

```
       N       E                     dE             d eps       ncg     rms          rms(c)
DAV:   1     0.408656908460E+04    0.40866E+04   -0.20022E+05 12195   0.187E+03
DAV:   2     0.198847421693E+03   -0.38877E+04   -0.36531E+04 12975   0.562E+02
DAV:   3    -0.493658933561E+03   -0.69251E+03   -0.67869E+03 15600   0.257E+02
DAV:   4    -0.549844188547E+03   -0.56185E+02   -0.54980E+02 14715   0.779E+01
DAV:   5    -0.555116834962E+03   -0.52726E+01   -0.51744E+01 14655   0.228E+01
DAV:   6    -0.555643394631E+03   -0.52656E+00   -0.50925E+00 12150   0.642E+00    0.480E+01
DAV:   7    -0.439610356436E+03    0.11603E+03   -0.20030E+02 15420   0.170E+02    0.577E+01
DAV:   8    -0.434367825064E+03    0.52425E+01   -0.83662E+01 15180   0.137E+02    0.295E+01
DAV:   9    -0.434846020108E+03   -0.47820E+00   -0.50710E+00 15825   0.193E+01    0.242E+01
DAV:  10    -0.435409241345E+03   -0.56322E+00   -0.17969E+01 14835   0.603E+01    0.105E+01
DAV:  11    -0.435737091361E+03   -0.32785E+00   -0.59163E+00 13740   0.115E+01    0.790E+00
DAV:  12    -0.435495534682E+03    0.24156E+00   -0.28251E+00 15765   0.115E+01    0.332E+00
DAV:  13    -0.435645973535E+03   -0.15044E+00   -0.62100E-01 15495   0.685E+00    0.206E+00
DAV:  14    -0.435640972449E+03    0.50011E-02   -0.10381E-01 15270   0.459E+00    0.100E+00
DAV:  15    -0.435623185836E+03    0.17787E-01   -0.61738E-02 15105   0.277E+00    0.579E-01
DAV:  16    -0.435626204274E+03   -0.30184E-02   -0.13695E-02 15330   0.127E+00    0.414E-01
DAV:  17    -0.435626432466E+03   -0.22819E-03   -0.30386E-03 14820   0.961E-01    0.268E-01
DAV:  18    -0.435624601438E+03    0.18310E-02   -0.62050E-03 14220   0.828E-01    0.135E-01
DAV:  19    -0.435624800532E+03   -0.19909E-03   -0.34397E-03 14055   0.296E-01    0.935E-02
DAV:  20    -0.435624773304E+03    0.27228E-04   -0.31000E-04 13860   0.194E-01    0.686E-02
DAV:  21    -0.435624774970E+03   -0.16660E-05   -0.38765E-04 14010   0.341E-01    0.429E-02
DAV:  22    -0.435624844281E+03   -0.69312E-04   -0.32179E-04 12975   0.111E-01    0.295E-02
DAV:  23    -0.435624842158E+03    0.21229E-05   -0.24294E-05  6915   0.891E-02
   1 F= -.43562484E+03 E0= -.43562484E+03  d E =-.680853E-14  mag=    -0.0000
```

Its density was then held while many empty bands were found on other meshes. ε₂ is the sum of the squared dipoles of all the vertical transitions at each energy, broadened by Gaussians of 0.1 eV, since tetrahedra need too much memory in so large a cell. This treats electrons and holes as independent, so it has no excitons, no local fields and no transitions that need a phonon. These are the optical run's main settings.

```
ENCUT = 600
NBANDS = 547
ISMEAR = 0
SIGMA = 0.1
ISPIN = 2
LDAU = True
LDAUL = -1 -1 -1 -1 2 -1
LDAUU = 0.0 0.0 0.0 0.0 2.7 0.0
METAGGA = R2SCAN
LUSE_VDW = True
BPARAM = 11.95
CPARAM = 0.0093
ICHARG = 11
LOPTICS = True
OMEGAMAX = 120
NEDOS = 12001
CSHIFT = 1e-06
```

#### Convergence

On the 2×1×1 mesh VASP's real part begins with the static tensor:

```
  frequency dependent      REAL DIELECTRIC FUNCTION (independent particle, no local field effects) density-density
     E(ev)        X           Y           Z
    0.000000    3.688636    3.633692    3.572279
```

On the 3×2×2 mesh VASP's real part begins with the static tensor:

```
  frequency dependent      REAL DIELECTRIC FUNCTION (independent particle, no local field effects) density-density
     E(ev)        X           Y           Z
    0.000000    3.676589    3.622842    3.569013
```

| Mesh | Distinct points | Bands | Complete to (eV) | Least direct gap (eV) | ε₁(0) along x | Along y | Along z | Mean |
| --- | --- | --- | --- | --- | --- | --- | --- | --- |
| 2×1×1 | 2 | 570 | 22.37 | 1.125 | 3.688 | 3.633 | 3.572 | 3.631 |
| 3×2×2 | 8 | 600 | 23.63 | 1.125 | 3.676 | 3.622 | 3.569 | 3.622 |

A run is complete up to its top band's lowest level, measured from the valence top. VASP rounds the number of bands up to suit its processors, so two meshes can have unlike numbers. The finer mesh is the one used from here on. As a check, the static limit was also summed directly from the dipoles at the mesh's points, as ε = 1 + (8π e²/V) Σ w r²/ΔE, where r² is the squared dipole as a mean over x, y and z, with e² = 14.400 eV Å, V = 1236.82 Å³ and w each point's weight with its spins. That gives 3.622, against 3.623 from VASP. Up to 20 eV, where both runs are complete, this sum is 3.566 on the coarser mesh and 3.552 on the finer. The table shows how this sum and the oscillator strengths build up with the transitions' energy.

| Up to (eV) | ε₁(0) so far | Electrons' worth of strength |
| --- | --- | --- |
| 2 | 1.048 | 0.09 |
| 3 | 1.144 | 0.67 |
| 4 | 1.227 | 1.59 |
| 5 | 1.334 | 3.61 |
| 6 | 1.473 | 7.44 |
| 7 | 1.662 | 14.66 |
| 8 | 1.873 | 25.32 |
| 9 | 2.145 | 43.02 |
| 10 | 2.435 | 66.55 |
| 12 | 2.965 | 123.85 |
| 14 | 3.264 | 168.22 |
| 16 | 3.417 | 198.86 |
| 18 | 3.499 | 219.89 |
| 20 | 3.552 | 236.84 |
| 22 | 3.585 | 250.11 |
| 24 | 3.605 | 259.38 |
| 26 | 3.615 | 264.75 |
| 28 | 3.619 | 267.67 |
| 30 | 3.620 | 268.60 |
| all | 3.622 | 272.70 |

A complete set of bands would give about the cell's 410 electrons, so 137 are missing, all in transitions above 23.63 eV. One electron's strength at the energy ΔE adds (4π e² ħ²/mV)/ΔE² = 1.11 eV²/ΔE² to the static permittivity. So the permittivity here is too low, by at most 137 × 1.11/23.63² = 0.27, and by less as far as those transitions lie higher.

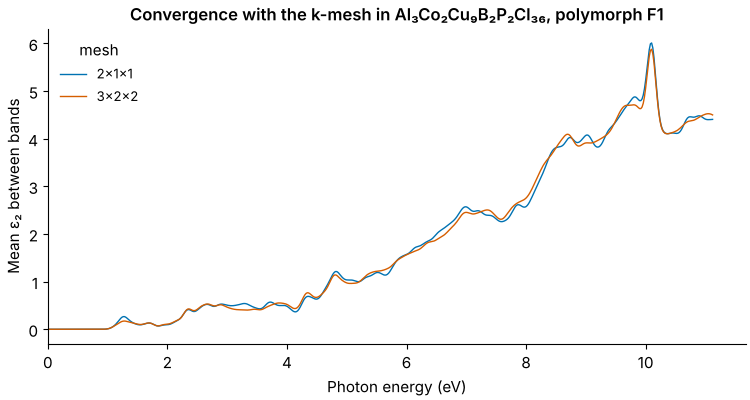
Ordering F1-1 (P1). The mean ε₂ of transitions between bands on each k-mesh, as calculated, with no shift and no further smoothing.

#### The gap

The band edges were sought on the finer mesh and in a further run at the held density, at Γ and at the points where the band edges lay without a U. These are VASP's levels in eV round the gap, where the edges and the least direct gap lie.

```
 spin component 1
 k-point     8 :       0.3333    0.5000    0.5000
  band No.  band energies     occupation
    204       2.5849      1.00000
    205       2.6932      1.00000
    206       3.8240      0.00000
    207       4.6299      0.00000
 spin component 2
 k-point     1 :       0.0000    0.0000    0.0000
  band No.  band energies     occupation
    204       2.5684      1.00000
    205       2.6864      1.00000
    206       3.8114      0.00000
    207       5.0384      0.00000
```

So r²SCAN+rVV10+U has the valence top at (0.333, 0.5, 0.5), spin 1 and the conduction bottom at Γ, spin 2, and its gap is 3.8114 − 2.6932 = 1.118 eV. The least direct gap is 1.125 eV, at Γ, spin 2.

A semilocal functional tends to make gaps too narrow, so the levels were calculated again in the hybrid HSE06, with no U. A gap needs fewer k-points than a spectrum does. It was run at 500 eV on a 1×1×1 mesh, with the points where the band edges lay without a U added at no weight where the mesh lacks them. r²SCAN+U was run first with the same settings and no rVV10, to give the starting orbitals and a gap to compare with.

```
 spin component 1
 k-point     1 :       0.0000    0.0000    0.0000
  band No.  band energies     occupation
    204       2.5887      1.00000
    205       2.7065      1.00000
    206       3.8284      0.00000
    207       4.6521      0.00000
 k-point     2 :       0.0000    0.3333    0.3333
  band No.  band energies     occupation
    204       2.6001      1.00000
    205       2.7105      1.00000
    206       3.8362      0.00000
    207       4.6573      0.00000
 k-point     3 :       0.3333    0.0000    0.0000
  band No.  band energies     occupation
    204       2.5902      1.00000
    205       2.7027      1.00000
    206       3.8359      0.00000
    207       4.6637      0.00000
 spin component 2
 k-point     1 :       0.0000    0.0000    0.0000
  band No.  band energies     occupation
    204       2.5920      1.00000
    205       2.7098      1.00000
    206       3.8212      0.00000
    207       5.0589      0.00000
 k-point     2 :       0.0000    0.3333    0.3333
  band No.  band energies     occupation
    204       2.6044      1.00000
    205       2.7089      1.00000
    206       3.8408      0.00000
    207       5.0607      0.00000
 k-point     3 :       0.3333    0.0000    0.0000
  band No.  band energies     occupation
    204       2.6075      1.00000
    205       2.7066      1.00000
    206       3.8390      0.00000
    207       5.0748      0.00000
```

Its gap is 3.8212 − 2.7105 = 1.111 eV, and its least direct gap among these few points 1.111 eV. The hybrid then took these settings and cycles.

```
ENCUT = 500
NBANDS = 224
ISPIN = 2
GGA = PE
LHFCALC = True
HFSCREEN = 0.20787
PRECFOCK = Fast
```

```
       N       E                     dE             d eps       ncg     rms          rms(c)
DAV:   1    -0.238554681684E+03   -0.23855E+03   -0.74853E+00  4528   0.237E+01    0.964E+00
DAV:   2    -0.238666333211E+03   -0.11165E+00   -0.20985E+00  5072   0.147E+01    0.974E+00
DAV:   3    -0.238651610057E+03    0.14723E-01   -0.27477E-01  5200   0.658E+00    0.837E+00
DAV:   4    -0.238650740834E+03    0.86922E-03   -0.43312E-02  4800   0.913E-01    0.648E+00
DAV:   5    -0.238645727220E+03    0.50136E-02   -0.48357E-03  2816   0.130E+00    0.484E+00
DAV:   6    -0.238643063299E+03    0.26639E-02   -0.19821E-03  2192   0.656E-01    0.362E+00
DAV:   7    -0.238641745923E+03    0.13174E-02   -0.25472E-03  2240   0.359E-01    0.270E+00
DAV:   8    -0.238641026973E+03    0.71895E-03   -0.10130E-03  1632   0.349E-01    0.202E+00
DAV:   9    -0.238640714189E+03    0.31278E-03   -0.16193E-03  1840   0.333E-01
   1 F= -.23864071E+03 E0= -.23864071E+03  d E =-.520023E-13  mag=    -0.0000
```

These are its levels at every point that was run.

```
 spin component 1
 k-point     1 :       0.0000    0.0000    0.0000
  band No.  band energies     occupation
    204       1.4595      1.00000
    205       1.6249      1.00000
    206       4.2311      0.00000
    207       4.8655      0.00000
 k-point     2 :       0.0000    0.3333    0.3333
  band No.  band energies     occupation
    204       1.4737      1.00000
    205       1.6248      1.00000
    206       4.2363      0.00000
    207       4.8729      0.00000
 k-point     3 :       0.3333    0.0000    0.0000
  band No.  band energies     occupation
    204       1.4637      1.00000
    205       1.6151      1.00000
    206       4.2362      0.00000
    207       4.8801      0.00000
 spin component 2
 k-point     1 :       0.0000    0.0000    0.0000
  band No.  band energies     occupation
    204       1.4744      1.00000
    205       1.6326      1.00000
    206       4.2226      0.00000
    207       5.3415      0.00000
 k-point     2 :       0.0000    0.3333    0.3333
  band No.  band energies     occupation
    204       1.4880      1.00000
    205       1.6267      1.00000
    206       4.2446      0.00000
    207       5.3419      0.00000
 k-point     3 :       0.3333    0.0000    0.0000
  band No.  band energies     occupation
    204       1.4922      1.00000
    205       1.6231      1.00000
    206       4.2420      0.00000
    207       5.3552      0.00000
```

The valence top lies at Γ in spin 2 and the conduction bottom at Γ in spin 2, so the gap is 4.2226 − 1.6326 = 2.590 eV. Among these points the least direct gap is 2.590 eV, at Γ. At the same settings the hybrid thus changes the gap by +1.479 eV. Those settings, with no rVV10, a lower cutoff and fewer points, take the gap from r²SCAN+rVV10+U's 1.118 to 1.111 eV, which no error bar here covers. Against the gap of the spectrum's own bands, HSE06's lies 2.5900 − 1.1182 = 1.4718 eV higher. Moving all their empty levels up by that puts their least direct gap at 1.125 + 1.472 = 2.60 eV.

These are the gaps within each spin, from the levels of those two runs.

| Spin | r²SCAN+U (eV) | HSE06 (eV) | Change |
| --- | --- | --- | --- |
| 1 | 1.118 | 2.606 | +1.488 |
| 2 | 1.112 | 2.590 | +1.478 |

For an error bar both were run again on a 2×1×1 mesh. First r²SCAN+U, then HSE06:

```
 spin component 1
 k-point     3 :       0.0000    0.3333    0.3333
  band No.  band energies     occupation
    204       2.6020      1.00000
    205       2.7126      1.00000
    206       3.8372      0.00000
    207       4.6557      0.00000
 spin component 2
 k-point     1 :       0.0000    0.0000    0.0000
  band No.  band energies     occupation
    204       2.5935      1.00000
    205       2.7116      1.00000
    206       3.8217      0.00000
    207       5.0588      0.00000
```

```
 spin component 2
 k-point     1 :       0.0000    0.0000    0.0000
  band No.  band energies     occupation
    204       1.4766      1.00000
    205       1.6348      1.00000
    206       4.2217      0.00000
    207       5.3390      0.00000
```

Here the gaps are 3.8217 − 2.7126 = 1.109 eV and 4.2217 − 1.6348 = 2.587 eV, so the hybrid's change is +1.478 eV. HSE06's gaps on the two meshes differ by |2.5900 − 2.5869| = 0.0031 eV.

Spin–orbit coupling was left out, since without a U no p, d or f shell of arsenic or a heavier element makes up 5% of either band edge.

#### Which transitions are allowed

A transition's oscillator strength along an axis is f = ΔE |r|² / (ħ²/2m), with r the dipole between its two states, read from VASP's file WAVEDER. It is added up over degenerate levels, for one spin. ħ²/2m is 3.810 eV Å². Here and below, physical constants are CODATA's. V1 is the highest filled band and C1 the lowest empty one. Here a transition counts as allowed if f reaches 0.05 along some axis, as forbidden if it stays under 0.001, and as weak in between. These are the lowest at the points of the further run, among those from at most the 11 highest filled bands to at most the 7 lowest empty ones, with r²SCAN+rVV10+U's own energies.

At Γ:

| ΔE (eV) | Spin | From | To | r² along x, y, z (Å²) | f along x | f along y | f along z | Kind |
| --- | --- | --- | --- | --- | --- | --- | --- | --- |
| 1.125 | 2 | V1 (Cu d 87% and Cl p 10%) | C1 (Cl p 55% and P s 34%) | 0.0013, 0.0387, 0.0085 | 0.0004 | 0.0114 | 0.0025 | weak |
| 1.137 | 1 | V1 (Cu d 87%) | C1 (Cl p 56% and P s 35%) | 0.0002, 0.0166, 0.0048 | 0.0001 | 0.0049 | 0.0014 | weak |
| 1.243 | 2 | V2 (Cu d 87%) | C1 (Cl p 55% and P s 34%) | 0.0669, 0.0102, 0.0037 | 0.0218 | 0.0033 | 0.0012 | weak |
| 1.254 | 1 | V2 (Cu d 88%) | C1 (Cl p 56% and P s 35%) | 0.0687, 0.0593, 0.0025 | 0.0226 | 0.0195 | 0.0008 | weak |
| 1.262 | 2 | V3 (Cu d 88%) | C1 (Cl p 55% and P s 34%) | 0.0050, 0.0001, 0.0008 | 0.0017 | 0.0000 | 0.0003 | weak |
| 1.271 | 1 | V3 (Cu d 88%) | C1 (Cl p 56% and P s 35%) | 0.0001, 0.0008, 0.0000 | 0.0001 | 0.0003 | 0.0000 | forbidden |
| 1.306 | 2 | V4 (Cu d 89%) | C1 (Cl p 55% and P s 34%) | 0.0097, 0.0606, 0.0002 | 0.0033 | 0.0208 | 0.0001 | weak |
| 1.321 | 1 | V4 (Cu d 89%) | C1 (Cl p 56% and P s 35%) | 0.0053, 0.0218, 0.0000 | 0.0019 | 0.0076 | 0.0000 | weak |
| 1.325 | 2 | V5 (Cu d 88%) | C1 (Cl p 55% and P s 34%) | 0.0105, 0.0005, 0.0007 | 0.0036 | 0.0002 | 0.0002 | weak |
| 1.336 | 1 | V5 (Cu d 88%) | C1 (Cl p 56% and P s 35%) | 0.0000, 0.0000, 0.0013 | 0.0000 | 0.0000 | 0.0004 | forbidden |
| 1.376 | 1 | V6 (Cu d 90%) | C1 (Cl p 56% and P s 35%) | 0.0025, 0.0068, 0.0005 | 0.0009 | 0.0025 | 0.0002 | weak |
| 1.377 | 2 | V6 (Cu d 89%) | C1 (Cl p 55% and P s 34%) | 0.0017, 0.0015, 0.0001 | 0.0006 | 0.0005 | 0.0000 | forbidden |

At (0, 0.333, 0.333):

| ΔE (eV) | Spin | From | To | r² along x, y, z (Å²) | f along x | f along y | f along z | Kind |
| --- | --- | --- | --- | --- | --- | --- | --- | --- |
| 1.141 | 1 | V1 (Cu d 87%) | C1 (Cl p 56% and P s 34%) | 0.0037, 0.0209, 0.0083 | 0.0011 | 0.0063 | 0.0025 | weak |
| 1.147 | 2 | V1 (Cu d 87%) | C1 (Cl p 57% and P s 35%) | 0.0003, 0.0276, 0.0097 | 0.0001 | 0.0083 | 0.0029 | weak |
| 1.251 | 1 | V2 (Cu d 88%) | C1 (Cl p 56% and P s 34%) | 0.0235, 0.0131, 0.0046 | 0.0077 | 0.0043 | 0.0015 | weak |
| 1.251 | 2 | V2 (Cu d 87%) | C1 (Cl p 57% and P s 35%) | 0.0305, 0.0093, 0.0016 | 0.0100 | 0.0031 | 0.0005 | weak |
| 1.288 | 1 | V3 (Cu d 88%) | C1 (Cl p 56% and P s 34%) | 0.0011, 0.0011, 0.0008 | 0.0004 | 0.0004 | 0.0003 | forbidden |
| 1.288 | 2 | V3 (Cu d 88%) | C1 (Cl p 57% and P s 35%) | 0.0012, 0.0002, 0.0005 | 0.0004 | 0.0001 | 0.0002 | forbidden |
| 1.340 | 1 | V4 (Cu d 88%) | C1 (Cl p 56% and P s 34%) | 0.0069, 0.0083, 0.0025 | 0.0024 | 0.0029 | 0.0009 | weak |
| 1.340 | 2 | V4 (Cu d 88%) | C1 (Cl p 57% and P s 35%) | 0.0021, 0.0105, 0.0073 | 0.0008 | 0.0037 | 0.0026 | weak |
| 1.345 | 1 | V5 (Cu d 89%) | C1 (Cl p 56% and P s 34%) | 0.0070, 0.0033, 0.0015 | 0.0025 | 0.0012 | 0.0005 | weak |
| 1.350 | 2 | V5 (Cu d 89%) | C1 (Cl p 57% and P s 35%) | 0.0126, 0.0067, 0.0027 | 0.0045 | 0.0024 | 0.0009 | weak |
| 1.397 | 1 | V6 (Cu d 90%) | C1 (Cl p 56% and P s 34%) | 0.0046, 0.0044, 0.0001 | 0.0017 | 0.0016 | 0.0000 | weak |
| 1.404 | 2 | V6 (Cu d 89%) | C1 (Cl p 57% and P s 35%) | 0.0131, 0.0040, 0.0002 | 0.0048 | 0.0015 | 0.0001 | weak |

At (0.333, 0, 0):

| ΔE (eV) | Spin | From | To | r² along x, y, z (Å²) | f along x | f along y | f along z | Kind |
| --- | --- | --- | --- | --- | --- | --- | --- | --- |
| 1.147 | 2 | V1 (Cu d 87%) | C1 (Cl p 56% and P s 35%) | 0.0302, 0.0076, 0.0016 | 0.0091 | 0.0023 | 0.0005 | weak |
| 1.149 | 1 | V1 (Cu d 87%) | C1 (Cl p 56% and P s 34%) | 0.0143, 0.0061, 0.0013 | 0.0043 | 0.0018 | 0.0004 | weak |
| 1.246 | 2 | V2 (Cu d 88%) | C1 (Cl p 56% and P s 35%) | 0.0281, 0.0382, 0.0059 | 0.0092 | 0.0125 | 0.0019 | weak |
| 1.260 | 1 | V2 (Cu d 88%) | C1 (Cl p 56% and P s 34%) | 0.0423, 0.0724, 0.0040 | 0.0140 | 0.0239 | 0.0013 | weak |
| 1.283 | 2 | V3 (Cu d 88%) | C1 (Cl p 56% and P s 35%) | 0.0058, 0.0050, 0.0001 | 0.0019 | 0.0017 | 0.0000 | weak |
| 1.285 | 1 | V3 (Cu d 88%) | C1 (Cl p 56% and P s 34%) | 0.0002, 0.0024, 0.0001 | 0.0001 | 0.0008 | 0.0000 | forbidden |
| 1.307 | 1 | V4 (Cu d 88%) | C1 (Cl p 56% and P s 34%) | 0.0022, 0.0086, 0.0005 | 0.0007 | 0.0029 | 0.0002 | weak |
| 1.320 | 2 | V4 (Cu d 89%) | C1 (Cl p 56% and P s 35%) | 0.0123, 0.0306, 0.0014 | 0.0043 | 0.0106 | 0.0005 | weak |
| 1.343 | 2 | V5 (Cu d 88%) | C1 (Cl p 56% and P s 35%) | 0.0058, 0.0033, 0.0024 | 0.0020 | 0.0012 | 0.0008 | weak |
| 1.353 | 1 | V5 (Cu d 88%) | C1 (Cl p 56% and P s 34%) | 0.0037, 0.0108, 0.0013 | 0.0013 | 0.0039 | 0.0005 | weak |
| 1.384 | 1 | V6 (Cu d 89%) | C1 (Cl p 56% and P s 34%) | 0.0111, 0.0106, 0.0007 | 0.0040 | 0.0039 | 0.0002 | weak |
| 1.388 | 2 | V6 (Cu d 89%) | C1 (Cl p 56% and P s 35%) | 0.0015, 0.0015, 0.0004 | 0.0006 | 0.0006 | 0.0001 | forbidden |

The lowest transition, at Γ, goes from Cu d 87% and Cl p 10% to Cl p 55% and P s 34%. It is weak, with f = 0.011 along y. None of the transitions listed is allowed.

#### The spectrum

These are rows of VASP's imaginary part, every 0.1 eV and then every 0.5, on the 3×2×2 mesh, from just under the gap, before any shift.

```
  frequency dependent IMAGINARY DIELECTRIC FUNCTION (independent particle, no local field effects) density-density
     E(ev)      X         Y         Z
    0.900000    0.000240    0.000220    0.000064
    1.000000    0.011161    0.009853    0.002863
    1.100000    0.083886    0.075046    0.020115
    1.200000    0.188659    0.190998    0.038437
    1.300000    0.223570    0.236655    0.048944
    1.400000    0.205193    0.173380    0.043142
    1.500000    0.162528    0.128924    0.033445
    1.600000    0.189492    0.109104    0.024341
    1.700000    0.277493    0.101094    0.020571
    1.800000    0.159893    0.057892    0.030589
    1.900000    0.098892    0.060124    0.093819
    2.000000    0.139044    0.071355    0.111285
    2.100000    0.274663    0.089572    0.076129
    2.200000    0.394443    0.149293    0.097736
    2.300000    0.598486    0.322465    0.223136
    2.400000    0.618671    0.320868    0.273444
    2.500000    0.564573    0.340883    0.342294
    2.600000    0.614369    0.469577    0.433532
    2.700000    0.575536    0.548697    0.451526
    2.800000    0.493493    0.621597    0.364443
    2.900000    0.530403    0.620132    0.388225
    3.000000    0.479935    0.457821    0.449093
    3.100000    0.408280    0.388585    0.481766
    3.200000    0.396132    0.384902    0.450736
    3.300000    0.399117    0.400396    0.412717
    3.400000    0.357139    0.444064    0.430387
    3.500000    0.325827    0.458289    0.457567
    3.600000    0.399469    0.459836    0.426753
    3.700000    0.529251    0.408594    0.531133
    3.800000    0.610201    0.365744    0.625575
    3.900000    0.644271    0.432491    0.565199
    4.000000    0.650131    0.461714    0.460002
    4.100000    0.495275    0.419736    0.417118
    4.200000    0.514828    0.526667    0.436462
    4.300000    0.678858    0.960419    0.530376
    4.400000    0.710978    0.842858    0.629851
    4.500000    0.710658    0.646665    0.660880
    4.600000    0.731659    0.791949    0.747436
    4.700000    0.896087    1.091587    0.821850
    4.800000    1.163608    1.405460    0.864360
    4.900000    1.062035    1.245218    0.864259
    5.000000    0.919714    1.097374    0.896414
    5.100000    0.889825    1.069985    0.925378
    5.200000    0.935363    1.065056    0.966858
    5.300000    1.038461    1.141763    1.116958
    5.400000    1.093521    1.237758    1.230065
    5.500000    1.116800    1.312822    1.221067
    5.600000    1.156606    1.365771    1.200789
    5.700000    1.222764    1.377445    1.246849
    5.800000    1.350817    1.417661    1.400074
    5.900000    1.416029    1.478247    1.585543
    6.000000    1.459963    1.557390    1.682160
    6.100000    1.567146    1.625527    1.674908
    6.200000    1.639617    1.667087    1.700592
    6.300000    1.687947    1.788259    1.819240
    6.400000    1.764973    1.881908    1.852544
    6.500000    1.827315    1.925684    1.889234
    6.600000    1.946961    1.999107    1.932333
    6.700000    2.054806    2.164157    1.979427
    6.800000    2.157519    2.227687    2.182699
    6.900000    2.344573    2.223096    2.495147
    7.000000    2.501201    2.438515    2.437899
    7.100000    2.531281    2.437075    2.297069
    7.200000    2.581663    2.372309    2.386948
    7.300000    2.468396    2.497604    2.520190
    7.400000    2.337159    2.491596    2.617585
    7.500000    2.289572    2.411729    2.405773
    7.600000    2.306257    2.310141    2.343943
    7.700000    2.393369    2.427865    2.534966
    7.800000    2.480729    2.591630    2.715619
    7.900000    2.633562    2.581323    2.840020
    8.000000    2.842237    2.580826    2.863130
    8.100000    3.071425    2.756129    3.028011
    8.200000    3.276347    3.084745    3.289258
    8.300000    3.466571    3.419839    3.491948
    8.400000    3.618871    3.723730    3.556132
    8.500000    3.749533    4.055685    3.623910
    8.600000    4.022692    4.146453    3.789517
    8.700000    4.395289    3.840003    4.044571
    8.800000    4.128213    3.689890    4.007971
    8.900000    3.986889    3.706651    3.846704
    9.000000    4.054292    3.752714    3.918986
    9.100000    3.971040    3.824977    3.951693
    9.200000    3.982698    3.960656    3.971071
    9.300000    4.041225    4.105308    3.979038
    9.400000    4.175468    4.166925    4.110021
    9.500000    4.374706    4.456442    4.310691
    9.600000    4.607678    4.734758    4.561745
    9.700000    4.808235    4.706638    4.608073
    9.800000    5.136893    4.600977    4.397837
    9.900000    4.992080    4.390726    4.486731
   10.000000    4.835136    5.031775    5.264226
   10.100000    5.427668    5.884113    6.347781
   10.200000    4.593085    4.637589    5.134408
   10.300000    4.218088    3.963912    4.259326
   10.400000    4.233505    3.860229    4.230303
   10.500000    4.195519    3.908829    4.370606
   10.600000    4.323117    4.018577    4.399913
   10.700000    4.498658    4.072561    4.492309
   10.800000    4.505810    4.066225    4.587059
   10.900000    4.554542    4.183961    4.629328
   11.000000    4.661141    4.276937    4.602959
   11.100000    4.578409    4.363288    4.600650
   11.500000    5.436632    5.328074    5.775391
   12.000000    3.943401    4.077978    4.054462
   12.500000    3.444922    3.590048    3.466444
   13.000000    2.992244    3.020455    2.837260
   13.500000    2.441071    2.528173    2.488356
   14.000000    2.197757    2.267287    2.200817
   14.500000    1.963087    2.039721    1.913669
   15.000000    1.776430    1.912017    1.729018
   15.500000    1.652450    1.646876    1.633141
   16.000000    1.363367    1.353871    1.331986
   16.500000    1.187708    1.150204    1.167892
   17.000000    1.040162    1.027939    1.102981
   17.500000    0.978229    0.985029    0.994707
   18.000000    0.916452    0.916227    0.910890
   18.500000    0.843035    0.850665    0.839684
   19.000000    0.754564    0.778741    0.788346
   19.500000    0.721460    0.721101    0.711470
   20.000000    0.648738    0.677042    0.662204
   20.500000    0.604137    0.632613    0.615460
   21.000000    0.546146    0.571970    0.551452
   21.500000    0.500356    0.495652    0.492173
   22.000000    0.449552    0.447609    0.441008
   22.500000    0.399170    0.402981    0.390799
   23.000000    0.349072    0.352143    0.351449
   23.500000    0.309527    0.310325    0.301358
```

Every transition under 30 eV was moved up by the 1.472 eV that brings the gap to HSE06's, with its dipole kept, and ε₁ was found again. That takes the mean static permittivity from 3.62 to 3.21, with principal values from 3.17 to 3.27.

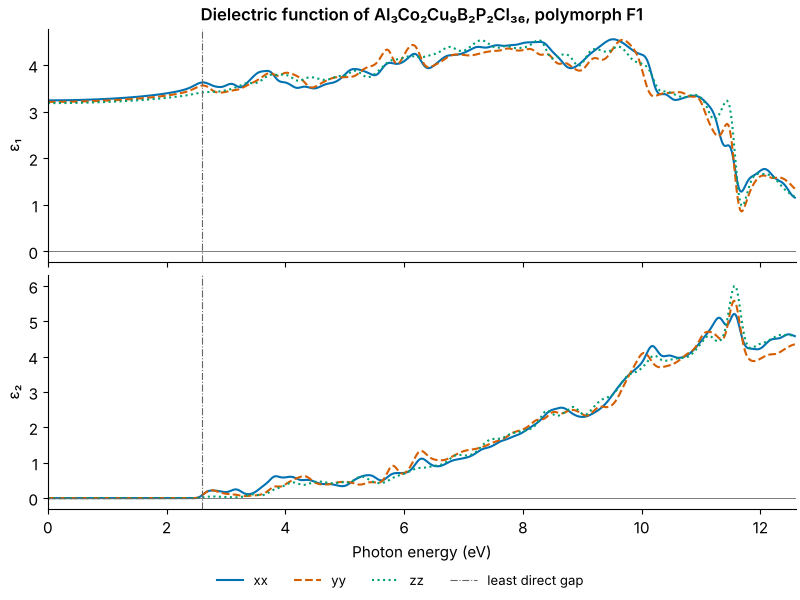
Ordering F1-1 (P1). The real (top) and imaginary (bottom) diagonal parts of the dielectric tensor from independent transitions in r²SCAN+rVV10+U, moved up by 1.47 eV to HSE06's gap, smoothed by 0.05 eV.

The table gives the tensor that results, in the axes above, each value as a mean over 0.02 eV. The complex index is n + ik = √ε, the absorption coefficient is α = 4πk/λ, and the reflectance face on is |(√ε − 1)/(√ε + 1)|². In the table n, k and α are those of the mean of the tensor's diagonal, and R is the mean over its three principal polarisations.

| Energy (eV) | ε₁ xx | ε₁ yy | ε₁ zz | ε₁ xy | ε₁ xz | ε₁ yz | ε₂ xx | ε₂ yy | ε₂ zz | ε₂ xy | ε₂ xz | ε₂ yz | n | k | α (1/µm) | R (%) |
| --- | --- | --- | --- | --- | --- | --- | --- | --- | --- | --- | --- | --- | --- | --- | --- | --- |
| 0.0 | 3.24 | 3.21 | 3.18 | 0.03 | 0.02 | 0.02 | 0.00 | 0.00 | 0.00 | 0.00 | 0.00 | 0.00 | 1.792 | 0.000 | 0.00 | 8.1 |
| 0.5 | 3.25 | 3.22 | 3.19 | 0.03 | 0.02 | 0.02 | 0.00 | 0.00 | 0.00 | 0.00 | 0.00 | 0.00 | 1.794 | 0.000 | 0.00 | 8.1 |
| 1.0 | 3.28 | 3.24 | 3.21 | 0.04 | 0.02 | 0.03 | 0.00 | 0.00 | 0.00 | 0.00 | 0.00 | 0.00 | 1.800 | 0.000 | 0.00 | 8.2 |
| 1.5 | 3.32 | 3.28 | 3.24 | 0.04 | 0.02 | 0.03 | 0.00 | 0.00 | 0.00 | 0.00 | 0.00 | 0.00 | 1.811 | 0.000 | 0.00 | 8.3 |
| 1.6 | 3.33 | 3.29 | 3.25 | 0.04 | 0.02 | 0.03 | 0.00 | 0.00 | 0.00 | 0.00 | 0.00 | 0.00 | 1.814 | 0.000 | 0.00 | 8.4 |
| 1.7 | 3.34 | 3.30 | 3.26 | 0.05 | 0.02 | 0.03 | 0.00 | 0.00 | 0.00 | 0.00 | 0.00 | 0.00 | 1.817 | 0.000 | 0.00 | 8.4 |
| 1.8 | 3.36 | 3.32 | 3.27 | 0.05 | 0.02 | 0.03 | 0.00 | 0.00 | 0.00 | 0.00 | 0.00 | 0.00 | 1.821 | 0.000 | 0.00 | 8.5 |
| 1.9 | 3.38 | 3.33 | 3.28 | 0.05 | 0.02 | 0.03 | 0.00 | 0.00 | 0.00 | 0.00 | 0.00 | 0.00 | 1.825 | 0.000 | 0.00 | 8.5 |
| 2.0 | 3.39 | 3.35 | 3.30 | 0.06 | 0.03 | 0.03 | 0.00 | 0.00 | 0.00 | 0.00 | 0.00 | 0.00 | 1.829 | 0.000 | 0.00 | 8.6 |
| 2.1 | 3.42 | 3.37 | 3.31 | 0.06 | 0.03 | 0.04 | 0.00 | 0.00 | 0.00 | 0.00 | 0.00 | 0.00 | 1.834 | 0.000 | 0.00 | 8.7 |
| 2.2 | 3.44 | 3.39 | 3.33 | 0.07 | 0.03 | 0.04 | 0.00 | 0.00 | 0.00 | 0.00 | 0.00 | 0.00 | 1.840 | 0.000 | 0.00 | 8.7 |
| 2.3 | 3.47 | 3.42 | 3.34 | 0.08 | 0.03 | 0.04 | 0.00 | 0.00 | 0.00 | 0.00 | 0.00 | 0.00 | 1.847 | 0.000 | 0.00 | 8.8 |
| 2.4 | 3.52 | 3.46 | 3.36 | 0.09 | 0.04 | 0.05 | 0.00 | 0.00 | 0.00 | 0.00 | 0.00 | 0.00 | 1.856 | 0.000 | 0.00 | 9.0 |
| 2.5 | 3.59 | 3.52 | 3.39 | 0.12 | 0.05 | 0.07 | 0.00 | 0.00 | 0.00 | 0.00 | 0.00 | 0.00 | 1.871 | 0.000 | 0.00 | 9.2 |
| 2.6 | 3.64 | 3.57 | 3.41 | 0.17 | 0.06 | 0.08 | 0.12 | 0.10 | 0.03 | 0.05 | 0.02 | 0.05 | 1.882 | 0.022 | 0.57 | 9.4 |
| 2.7 | 3.61 | 3.54 | 3.42 | 0.15 | 0.05 | 0.04 | 0.21 | 0.22 | 0.04 | 0.17 | 0.06 | 0.07 | 1.877 | 0.042 | 1.15 | 9.3 |
| 2.8 | 3.54 | 3.42 | 3.43 | 0.03 | 0.01 | 0.01 | 0.22 | 0.22 | 0.05 | 0.18 | 0.06 | 0.06 | 1.862 | 0.044 | 1.24 | 9.1 |
| 2.9 | 3.52 | 3.41 | 3.44 | -0.02 | -0.01 | 0.00 | 0.20 | 0.16 | 0.04 | 0.13 | 0.03 | 0.04 | 1.859 | 0.035 | 1.04 | 9.1 |
| 3.0 | 3.56 | 3.43 | 3.46 | -0.01 | 0.00 | 0.00 | 0.16 | 0.12 | 0.03 | 0.08 | 0.01 | 0.03 | 1.866 | 0.027 | 0.83 | 9.1 |
| 3.1 | 3.62 | 3.46 | 3.49 | 0.01 | 0.02 | 0.00 | 0.22 | 0.11 | 0.02 | 0.11 | 0.01 | 0.02 | 1.877 | 0.031 | 0.98 | 9.3 |
| 3.2 | 3.52 | 3.47 | 3.54 | -0.06 | 0.02 | 0.02 | 0.26 | 0.09 | 0.02 | 0.11 | 0.01 | 0.01 | 1.874 | 0.033 | 1.07 | 9.3 |
| 3.3 | 3.54 | 3.53 | 3.60 | -0.07 | 0.03 | 0.04 | 0.12 | 0.05 | 0.04 | 0.04 | 0.02 | 0.01 | 1.886 | 0.019 | 0.65 | 9.4 |
| 3.4 | 3.68 | 3.60 | 3.62 | -0.05 | 0.01 | 0.04 | 0.11 | 0.07 | 0.11 | 0.03 | 0.05 | 0.04 | 1.906 | 0.025 | 0.86 | 9.7 |
| 3.5 | 3.81 | 3.65 | 3.61 | -0.05 | -0.03 | 0.02 | 0.17 | 0.07 | 0.10 | 0.01 | 0.00 | 0.05 | 1.921 | 0.029 | 1.05 | 9.9 |
| 3.6 | 3.87 | 3.74 | 3.67 | -0.04 | 0.03 | 0.03 | 0.32 | 0.10 | 0.07 | -0.03 | -0.03 | 0.04 | 1.939 | 0.043 | 1.56 | 10.2 |
| 3.7 | 3.89 | 3.84 | 3.78 | 0.01 | 0.06 | 0.05 | 0.42 | 0.18 | 0.13 | -0.04 | 0.00 | 0.08 | 1.959 | 0.062 | 2.33 | 10.6 |
| 3.8 | 3.81 | 3.81 | 3.80 | 0.04 | 0.09 | -0.04 | 0.64 | 0.35 | 0.25 | -0.06 | 0.00 | 0.15 | 1.953 | 0.106 | 4.07 | 10.6 |
| 3.9 | 3.63 | 3.76 | 3.79 | 0.12 | 0.13 | -0.11 | 0.59 | 0.30 | 0.29 | -0.01 | 0.09 | 0.06 | 1.933 | 0.102 | 4.04 | 10.2 |
| 4.0 | 3.64 | 3.85 | 3.80 | 0.06 | 0.05 | -0.10 | 0.58 | 0.39 | 0.37 | 0.10 | 0.15 | 0.04 | 1.944 | 0.115 | 4.66 | 10.4 |
| 4.1 | 3.57 | 3.82 | 3.74 | 0.00 | -0.01 | -0.13 | 0.62 | 0.49 | 0.45 | 0.04 | 0.14 | -0.02 | 1.931 | 0.135 | 5.60 | 10.3 |
| 4.2 | 3.49 | 3.77 | 3.65 | 0.03 | -0.06 | -0.08 | 0.54 | 0.57 | 0.43 | 0.02 | 0.14 | -0.08 | 1.911 | 0.134 | 5.71 | 10.0 |
| 4.3 | 3.55 | 3.68 | 3.69 | 0.03 | -0.11 | -0.04 | 0.50 | 0.64 | 0.36 | 0.02 | 0.11 | -0.08 | 1.912 | 0.130 | 5.68 | 10.0 |
| 4.4 | 3.52 | 3.51 | 3.75 | 0.06 | -0.16 | -0.03 | 0.53 | 0.58 | 0.41 | 0.02 | 0.04 | -0.09 | 1.900 | 0.133 | 5.92 | 9.8 |
| 4.5 | 3.49 | 3.53 | 3.73 | 0.07 | -0.11 | 0.00 | 0.46 | 0.43 | 0.46 | 0.05 | -0.05 | -0.10 | 1.897 | 0.119 | 5.42 | 9.7 |
| 4.6 | 3.55 | 3.61 | 3.69 | 0.06 | -0.05 | 0.01 | 0.40 | 0.38 | 0.47 | 0.07 | -0.06 | -0.09 | 1.904 | 0.110 | 5.12 | 9.8 |
| 4.7 | 3.60 | 3.67 | 3.68 | 0.05 | -0.02 | 0.03 | 0.40 | 0.39 | 0.44 | 0.07 | -0.04 | -0.12 | 1.914 | 0.107 | 5.08 | 10.0 |
| 4.8 | 3.62 | 3.73 | 3.72 | 0.05 | 0.00 | 0.08 | 0.39 | 0.41 | 0.41 | 0.07 | -0.03 | -0.12 | 1.924 | 0.105 | 5.10 | 10.1 |
| 4.9 | 3.67 | 3.75 | 3.77 | 0.06 | 0.01 | 0.10 | 0.34 | 0.46 | 0.45 | 0.09 | -0.01 | -0.11 | 1.935 | 0.108 | 5.36 | 10.3 |
| 5.0 | 3.80 | 3.74 | 3.76 | 0.03 | 0.01 | 0.17 | 0.33 | 0.46 | 0.45 | 0.12 | -0.01 | -0.11 | 1.943 | 0.106 | 5.35 | 10.4 |
| 5.1 | 3.92 | 3.74 | 3.86 | -0.03 | 0.03 | 0.23 | 0.44 | 0.45 | 0.44 | 0.14 | 0.03 | -0.04 | 1.963 | 0.113 | 5.83 | 10.7 |
| 5.2 | 3.92 | 3.78 | 3.89 | -0.10 | -0.04 | 0.24 | 0.55 | 0.39 | 0.57 | 0.06 | 0.06 | 0.07 | 1.970 | 0.128 | 6.73 | 10.8 |
| 5.3 | 3.88 | 3.90 | 3.79 | -0.06 | -0.10 | 0.16 | 0.63 | 0.38 | 0.63 | -0.04 | 0.03 | 0.15 | 1.969 | 0.139 | 7.45 | 10.9 |
| 5.4 | 3.84 | 3.97 | 3.72 | 0.02 | -0.11 | 0.09 | 0.66 | 0.45 | 0.53 | -0.10 | -0.10 | 0.15 | 1.965 | 0.139 | 7.60 | 10.8 |
| 5.5 | 3.76 | 3.99 | 3.80 | 0.18 | 0.03 | 0.03 | 0.62 | 0.45 | 0.44 | -0.08 | -0.14 | 0.12 | 1.966 | 0.128 | 7.11 | 10.8 |
| 5.6 | 3.86 | 4.14 | 3.91 | 0.26 | 0.09 | 0.02 | 0.47 | 0.42 | 0.41 | 0.03 | -0.06 | 0.09 | 1.996 | 0.109 | 6.19 | 11.2 |
| 5.7 | 4.05 | 4.40 | 4.04 | 0.31 | 0.08 | 0.03 | 0.56 | 0.63 | 0.46 | 0.21 | 0.01 | 0.06 | 2.044 | 0.135 | 7.77 | 11.9 |
| 5.8 | 4.04 | 4.17 | 4.12 | 0.10 | 0.05 | 0.07 | 0.70 | 1.00 | 0.57 | 0.41 | 0.03 | 0.07 | 2.036 | 0.186 | 10.94 | 12.1 |
| 5.9 | 4.02 | 3.97 | 4.12 | -0.07 | 0.07 | 0.05 | 0.71 | 0.75 | 0.64 | 0.23 | 0.03 | 0.11 | 2.016 | 0.174 | 10.38 | 11.7 |
| 6.0 | 4.08 | 4.23 | 4.17 | 0.02 | 0.05 | 0.04 | 0.71 | 0.67 | 0.68 | 0.18 | 0.15 | 0.14 | 2.046 | 0.167 | 10.17 | 12.1 |
| 6.1 | 4.19 | 4.42 | 4.19 | 0.06 | -0.16 | -0.05 | 0.76 | 0.86 | 0.77 | 0.22 | 0.16 | 0.18 | 2.075 | 0.192 | 11.86 | 12.6 |
| 6.2 | 4.28 | 4.44 | 4.19 | 0.08 | -0.24 | -0.15 | 0.99 | 1.22 | 0.84 | 0.38 | -0.09 | 0.06 | 2.088 | 0.243 | 15.29 | 13.0 |
| 6.3 | 4.04 | 4.08 | 4.16 | -0.19 | -0.04 | -0.03 | 1.16 | 1.38 | 0.86 | 0.48 | -0.22 | -0.03 | 2.042 | 0.278 | 17.72 | 12.6 |
| 6.4 | 3.91 | 3.93 | 4.20 | -0.33 | 0.10 | -0.01 | 1.01 | 1.18 | 0.88 | 0.29 | -0.16 | 0.04 | 2.020 | 0.253 | 16.43 | 12.1 |
| 6.5 | 3.98 | 3.99 | 4.23 | -0.31 | 0.16 | -0.04 | 0.90 | 1.09 | 0.91 | 0.18 | -0.05 | 0.01 | 2.031 | 0.238 | 15.65 | 12.1 |
| 6.6 | 4.10 | 4.05 | 4.28 | -0.29 | 0.13 | -0.03 | 0.90 | 1.07 | 0.93 | 0.12 | 0.04 | -0.01 | 2.049 | 0.236 | 15.77 | 12.4 |
| 6.7 | 4.20 | 4.15 | 4.38 | -0.25 | 0.07 | -0.01 | 0.97 | 1.08 | 1.00 | 0.09 | 0.09 | -0.04 | 2.074 | 0.245 | 16.61 | 12.8 |
| 6.8 | 4.22 | 4.22 | 4.40 | -0.26 | 0.00 | 0.04 | 1.06 | 1.17 | 1.16 | 0.09 | 0.08 | -0.05 | 2.086 | 0.271 | 18.68 | 13.1 |
| 6.9 | 4.22 | 4.23 | 4.32 | -0.27 | -0.03 | 0.07 | 1.10 | 1.26 | 1.24 | 0.06 | 0.05 | -0.02 | 2.083 | 0.287 | 20.10 | 13.1 |
| 7.0 | 4.26 | 4.22 | 4.29 | -0.29 | -0.04 | 0.10 | 1.13 | 1.33 | 1.21 | 0.02 | 0.02 | -0.01 | 2.084 | 0.293 | 20.80 | 13.1 |
| 7.1 | 4.32 | 4.20 | 4.38 | -0.26 | -0.02 | 0.12 | 1.17 | 1.37 | 1.21 | -0.02 | -0.01 | 0.04 | 2.095 | 0.298 | 21.42 | 13.3 |
| 7.2 | 4.39 | 4.22 | 4.49 | -0.28 | -0.02 | 0.12 | 1.26 | 1.39 | 1.28 | -0.03 | 0.00 | 0.09 | 2.112 | 0.310 | 22.61 | 13.6 |
| 7.3 | 4.39 | 4.26 | 4.55 | -0.28 | -0.03 | 0.09 | 1.39 | 1.44 | 1.46 | -0.10 | -0.03 | 0.15 | 2.124 | 0.336 | 24.88 | 13.9 |
| 7.4 | 4.37 | 4.29 | 4.49 | -0.24 | 0.04 | 0.00 | 1.42 | 1.50 | 1.62 | -0.15 | -0.05 | 0.15 | 2.124 | 0.357 | 26.75 | 14.1 |
| 7.5 | 4.42 | 4.31 | 4.38 | -0.19 | 0.07 | -0.01 | 1.48 | 1.58 | 1.68 | -0.19 | 0.05 | 0.10 | 2.123 | 0.372 | 28.29 | 14.2 |
| 7.6 | 4.43 | 4.31 | 4.37 | -0.10 | -0.04 | 0.01 | 1.60 | 1.63 | 1.67 | -0.19 | 0.09 | 0.09 | 2.125 | 0.385 | 29.62 | 14.3 |
| 7.7 | 4.41 | 4.35 | 4.42 | -0.08 | -0.13 | 0.04 | 1.65 | 1.70 | 1.73 | -0.13 | 0.01 | 0.11 | 2.133 | 0.396 | 30.92 | 14.4 |
| 7.8 | 4.43 | 4.36 | 4.39 | -0.07 | -0.10 | 0.01 | 1.72 | 1.83 | 1.84 | -0.16 | -0.14 | 0.19 | 2.138 | 0.420 | 33.21 | 14.7 |
| 7.9 | 4.43 | 4.30 | 4.36 | -0.01 | 0.05 | -0.09 | 1.78 | 1.89 | 1.86 | -0.13 | -0.18 | 0.20 | 2.133 | 0.432 | 34.57 | 14.7 |
| 8.0 | 4.48 | 4.32 | 4.38 | 0.00 | 0.15 | -0.15 | 1.86 | 1.94 | 1.90 | -0.07 | -0.09 | 0.15 | 2.142 | 0.443 | 35.96 | 14.9 |
| 8.1 | 4.49 | 4.36 | 4.40 | 0.00 | 0.14 | -0.19 | 1.97 | 2.03 | 1.93 | -0.04 | 0.00 | 0.07 | 2.151 | 0.460 | 37.76 | 15.2 |
| 8.2 | 4.49 | 4.31 | 4.51 | -0.03 | 0.10 | -0.16 | 2.08 | 2.21 | 2.02 | 0.07 | 0.05 | -0.01 | 2.162 | 0.486 | 40.41 | 15.5 |
| 8.3 | 4.51 | 4.20 | 4.57 | -0.20 | 0.08 | -0.11 | 2.21 | 2.22 | 2.28 | 0.07 | 0.06 | -0.03 | 2.166 | 0.516 | 43.40 | 15.8 |
| 8.4 | 4.45 | 4.26 | 4.30 | -0.27 | 0.03 | -0.10 | 2.41 | 2.28 | 2.53 | -0.11 | 0.08 | -0.05 | 2.156 | 0.558 | 47.49 | 16.0 |
| 8.5 | 4.28 | 4.15 | 4.10 | -0.13 | 0.03 | -0.05 | 2.51 | 2.46 | 2.37 | -0.23 | 0.03 | -0.08 | 2.123 | 0.577 | 49.67 | 15.8 |
| 8.6 | 4.17 | 4.00 | 4.20 | -0.03 | 0.06 | 0.01 | 2.55 | 2.40 | 2.31 | -0.15 | 0.08 | -0.05 | 2.111 | 0.574 | 50.01 | 15.6 |
| 8.7 | 4.00 | 4.07 | 4.24 | -0.08 | -0.03 | 0.04 | 2.56 | 2.41 | 2.42 | -0.12 | 0.12 | 0.00 | 2.108 | 0.584 | 51.48 | 15.7 |
| 8.8 | 3.92 | 3.99 | 4.21 | -0.07 | -0.09 | 0.00 | 2.43 | 2.51 | 2.57 | -0.19 | 0.02 | 0.07 | 2.096 | 0.597 | 53.23 | 15.7 |
| 8.9 | 3.97 | 3.89 | 3.97 | 0.00 | -0.01 | -0.09 | 2.33 | 2.48 | 2.57 | -0.17 | -0.02 | 0.04 | 2.073 | 0.594 | 53.54 | 15.4 |
| 9.0 | 4.07 | 3.87 | 4.02 | 0.01 | -0.01 | -0.06 | 2.29 | 2.37 | 2.35 | -0.13 | 0.03 | -0.04 | 2.075 | 0.563 | 51.37 | 15.1 |
| 9.1 | 4.21 | 4.05 | 4.26 | 0.01 | -0.07 | -0.02 | 2.32 | 2.32 | 2.38 | -0.13 | -0.02 | -0.05 | 2.116 | 0.553 | 50.96 | 15.5 |
| 9.2 | 4.31 | 4.17 | 4.36 | 0.00 | 0.00 | 0.04 | 2.42 | 2.48 | 2.60 | -0.11 | -0.09 | -0.02 | 2.149 | 0.582 | 54.24 | 16.2 |
| 9.3 | 4.41 | 4.11 | 4.33 | -0.01 | 0.06 | 0.01 | 2.52 | 2.61 | 2.76 | -0.16 | -0.03 | 0.06 | 2.157 | 0.610 | 57.45 | 16.5 |
| 9.4 | 4.50 | 4.13 | 4.27 | 0.06 | 0.03 | -0.07 | 2.68 | 2.56 | 2.85 | -0.18 | -0.01 | 0.05 | 2.166 | 0.623 | 59.31 | 16.8 |
| 9.5 | 4.57 | 4.32 | 4.33 | 0.11 | 0.04 | -0.10 | 2.90 | 2.61 | 2.88 | -0.13 | -0.05 | -0.05 | 2.194 | 0.638 | 61.39 | 17.3 |
| 9.6 | 4.54 | 4.51 | 4.42 | 0.12 | 0.08 | 0.00 | 3.14 | 2.83 | 3.10 | -0.07 | -0.03 | -0.12 | 2.225 | 0.680 | 66.13 | 18.1 |
| 9.7 | 4.47 | 4.56 | 4.34 | 0.08 | 0.11 | 0.09 | 3.34 | 3.19 | 3.36 | -0.04 | 0.01 | -0.03 | 2.236 | 0.737 | 72.46 | 18.8 |
| 9.8 | 4.36 | 4.45 | 4.17 | 0.04 | 0.09 | 0.02 | 3.52 | 3.51 | 3.52 | -0.04 | 0.07 | 0.04 | 2.226 | 0.790 | 78.48 | 19.3 |
| 9.9 | 4.28 | 4.30 | 4.06 | 0.07 | 0.02 | 0.03 | 3.65 | 3.81 | 3.56 | -0.13 | 0.07 | -0.02 | 2.214 | 0.830 | 83.26 | 19.6 |
| 10.0 | 4.23 | 3.96 | 4.04 | 0.24 | 0.04 | 0.06 | 3.80 | 4.12 | 3.67 | -0.08 | 0.01 | 0.05 | 2.201 | 0.878 | 88.95 | 20.1 |
| 10.1 | 4.15 | 3.45 | 3.97 | 0.23 | 0.09 | -0.01 | 4.16 | 4.08 | 3.86 | 0.16 | 0.07 | 0.09 | 2.173 | 0.928 | 95.04 | 20.5 |
| 10.2 | 3.59 | 3.31 | 3.70 | 0.01 | 0.02 | -0.10 | 4.37 | 3.77 | 4.08 | 0.23 | 0.14 | 0.00 | 2.113 | 0.964 | 99.69 | 20.4 |
| 10.3 | 3.34 | 3.38 | 3.42 | -0.09 | -0.05 | 0.02 | 4.04 | 3.69 | 3.94 | 0.12 | 0.06 | -0.10 | 2.065 | 0.942 | 98.32 | 19.7 |
| 10.4 | 3.40 | 3.40 | 3.45 | -0.07 | 0.01 | 0.11 | 4.01 | 3.73 | 3.87 | 0.05 | 0.04 | 0.01 | 2.072 | 0.934 | 98.43 | 19.6 |
| 10.5 | 3.27 | 3.40 | 3.40 | -0.04 | 0.00 | 0.03 | 4.05 | 3.77 | 3.93 | 0.09 | 0.06 | 0.09 | 2.063 | 0.948 | 100.93 | 19.7 |
| 10.6 | 3.25 | 3.42 | 3.35 | -0.15 | -0.01 | -0.04 | 3.96 | 3.85 | 3.96 | 0.11 | 0.07 | 0.04 | 2.061 | 0.952 | 102.26 | 19.8 |
| 10.7 | 3.29 | 3.41 | 3.30 | -0.22 | -0.03 | 0.00 | 3.99 | 4.00 | 3.97 | 0.04 | 0.05 | -0.03 | 2.065 | 0.965 | 104.61 | 20.0 |
| 10.8 | 3.33 | 3.32 | 3.34 | -0.26 | -0.01 | 0.07 | 4.07 | 4.12 | 4.00 | -0.03 | 0.03 | -0.01 | 2.072 | 0.981 | 107.34 | 20.3 |
| 10.9 | 3.35 | 3.33 | 3.38 | -0.32 | -0.02 | 0.11 | 4.23 | 4.22 | 4.17 | -0.13 | 0.07 | 0.04 | 2.090 | 1.007 | 111.24 | 20.9 |
| 11.0 | 3.30 | 3.25 | 3.31 | -0.32 | -0.05 | 0.12 | 4.44 | 4.57 | 4.37 | -0.37 | 0.03 | 0.15 | 2.101 | 1.061 | 118.33 | 21.7 |
| 11.1 | 3.18 | 2.86 | 3.12 | -0.07 | 0.01 | 0.00 | 4.65 | 4.73 | 4.62 | -0.58 | 0.04 | 0.23 | 2.077 | 1.124 | 126.40 | 22.5 |
| 11.2 | 3.03 | 2.59 | 2.79 | 0.36 | -0.01 | -0.06 | 4.89 | 4.69 | 4.53 | -0.53 | 0.09 | 0.18 | 2.035 | 1.156 | 131.17 | 22.9 |
| 11.3 | 2.60 | 2.41 | 2.90 | 0.51 | -0.10 | -0.14 | 5.20 | 4.52 | 4.39 | 0.02 | 0.19 | 0.25 | 2.004 | 1.174 | 134.42 | 23.0 |
| 11.4 | 2.17 | 2.70 | 3.23 | -0.02 | -0.35 | -0.35 | 4.85 | 4.46 | 4.62 | 0.15 | 0.02 | 0.15 | 2.009 | 1.156 | 133.59 | 22.9 |
| 11.5 | 2.39 | 2.74 | 3.22 | 0.00 | -0.21 | -0.39 | 5.05 | 5.43 | 5.68 | -0.28 | -0.28 | -0.18 | 2.103 | 1.280 | 149.24 | 25.4 |
| 11.6 | 1.46 | 1.13 | 1.50 | 0.30 | 0.06 | -0.03 | 5.29 | 5.63 | 6.20 | -0.11 | -0.29 | -0.35 | 1.901 | 1.501 | 176.49 | 28.7 |
| 11.7 | 1.24 | 0.78 | 0.83 | 0.16 | 0.15 | 0.15 | 4.39 | 4.33 | 4.72 | 0.01 | -0.11 | -0.10 | 1.663 | 1.347 | 159.72 | 25.4 |
| 11.8 | 1.58 | 1.23 | 1.38 | 0.14 | 0.07 | 0.07 | 4.23 | 3.91 | 4.21 | -0.03 | -0.06 | 0.05 | 1.695 | 1.214 | 145.23 | 22.4 |
| 11.9 | 1.63 | 1.49 | 1.67 | 0.19 | 0.12 | -0.03 | 4.22 | 3.86 | 4.28 | -0.05 | -0.11 | 0.04 | 1.734 | 1.188 | 143.29 | 22.0 |
| 12.0 | 1.74 | 1.63 | 1.67 | 0.25 | 0.20 | 0.00 | 4.21 | 3.94 | 4.38 | 0.04 | -0.04 | 0.01 | 1.758 | 1.188 | 144.45 | 22.1 |
| 12.1 | 1.79 | 1.63 | 1.67 | 0.20 | 0.19 | -0.05 | 4.38 | 4.05 | 4.42 | 0.16 | 0.06 | 0.07 | 1.775 | 1.207 | 148.03 | 22.5 |
| 12.2 | 1.63 | 1.57 | 1.61 | 0.09 | 0.10 | -0.14 | 4.52 | 4.07 | 4.52 | 0.20 | 0.11 | 0.01 | 1.769 | 1.235 | 152.72 | 23.0 |
| 12.3 | 1.52 | 1.60 | 1.50 | 0.00 | 0.07 | -0.11 | 4.50 | 4.09 | 4.61 | 0.19 | 0.07 | -0.13 | 1.761 | 1.250 | 155.82 | 23.3 |
| 12.4 | 1.47 | 1.56 | 1.33 | -0.07 | 0.12 | 0.03 | 4.59 | 4.21 | 4.62 | 0.13 | 0.07 | -0.15 | 1.755 | 1.275 | 160.28 | 23.8 |
| 12.5 | 1.24 | 1.47 | 1.24 | -0.10 | 0.09 | 0.09 | 4.66 | 4.31 | 4.61 | 0.08 | 0.14 | -0.06 | 1.736 | 1.303 | 165.05 | 24.4 |
| 13.0 | 0.30 | 0.69 | -0.17 | 0.01 | -0.04 | 0.02 | 5.44 | 5.39 | 5.57 | -0.10 | 0.16 | 0.07 | 1.695 | 1.612 | 212.38 | 31.3 |
| 13.5 | -0.23 | -0.07 | -0.38 | 0.01 | -0.14 | -0.05 | 3.96 | 4.06 | 4.04 | -0.07 | 0.04 | -0.04 | 1.378 | 1.458 | 199.56 | 29.2 |
| 14.0 | -0.68 | -0.60 | -0.72 | 0.11 | -0.07 | -0.05 | 3.41 | 3.55 | 3.43 | 0.08 | -0.03 | 0.01 | 1.196 | 1.447 | 205.36 | 30.9 |
| 14.5 | -0.84 | -0.71 | -0.76 | 0.01 | -0.05 | 0.05 | 2.96 | 2.98 | 2.81 | 0.02 | 0.00 | -0.02 | 1.059 | 1.376 | 202.15 | 30.9 |
| 15.0 | -0.75 | -0.61 | -0.69 | -0.01 | -0.03 | 0.00 | 2.42 | 2.52 | 2.49 | -0.03 | -0.02 | 0.08 | 0.971 | 1.275 | 193.82 | 29.5 |
| 15.5 | -0.66 | -0.66 | -0.70 | 0.01 | -0.04 | -0.04 | 2.19 | 2.24 | 2.18 | -0.01 | -0.02 | 0.01 | 0.902 | 1.220 | 191.60 | 29.3 |
| 16.0 | -0.62 | -0.53 | -0.63 | 0.02 | -0.03 | -0.07 | 1.95 | 2.04 | 1.91 | -0.01 | -0.06 | -0.02 | 0.854 | 1.150 | 186.53 | 28.3 |
| 16.5 | -0.59 | -0.64 | -0.58 | 0.04 | 0.01 | 0.00 | 1.76 | 1.90 | 1.72 | -0.01 | 0.00 | -0.03 | 0.802 | 1.116 | 186.66 | 28.6 |
| 17.0 | -0.62 | -0.69 | -0.54 | 0.04 | 0.02 | -0.06 | 1.64 | 1.63 | 1.64 | 0.02 | -0.03 | -0.01 | 0.752 | 1.087 | 187.22 | 29.2 |
| 17.5 | -0.61 | -0.59 | -0.62 | -0.01 | -0.01 | 0.00 | 1.35 | 1.34 | 1.31 | 0.04 | 0.01 | -0.02 | 0.656 | 1.018 | 180.48 | 30.6 |
| 18.0 | -0.50 | -0.47 | -0.47 | 0.02 | -0.01 | -0.02 | 1.18 | 1.14 | 1.15 | 0.02 | -0.02 | -0.02 | 0.622 | 0.930 | 169.72 | 28.8 |
| 18.5 | -0.36 | -0.37 | -0.34 | 0.00 | 0.00 | -0.02 | 1.04 | 1.02 | 1.10 | 0.03 | -0.02 | -0.03 | 0.615 | 0.857 | 160.72 | 26.4 |
| 19.0 | -0.31 | -0.30 | -0.29 | -0.03 | 0.02 | 0.01 | 0.97 | 0.98 | 1.00 | 0.03 | -0.03 | -0.02 | 0.604 | 0.814 | 156.84 | 25.3 |
| 19.5 | -0.26 | -0.24 | -0.24 | -0.03 | 0.00 | -0.02 | 0.91 | 0.91 | 0.91 | 0.02 | -0.01 | -0.03 | 0.591 | 0.772 | 152.52 | 24.4 |
| 20.0 | -0.24 | -0.23 | -0.19 | -0.01 | 0.01 | 0.03 | 0.84 | 0.84 | 0.84 | 0.00 | -0.01 | -0.02 | 0.570 | 0.738 | 149.53 | 24.2 |
| 20.5 | -0.17 | -0.15 | -0.19 | -0.02 | 0.02 | 0.01 | 0.75 | 0.78 | 0.78 | 0.01 | 0.01 | -0.01 | 0.556 | 0.692 | 143.76 | 23.3 |
| 21.0 | -0.14 | -0.14 | -0.16 | -0.01 | 0.00 | 0.02 | 0.72 | 0.72 | 0.70 | 0.00 | 0.00 | -0.01 | 0.540 | 0.660 | 140.54 | 23.1 |
| 21.5 | -0.10 | -0.11 | -0.11 | 0.00 | -0.01 | 0.01 | 0.65 | 0.67 | 0.66 | 0.00 | 0.01 | 0.00 | 0.528 | 0.624 | 135.95 | 22.5 |
| 22.0 | -0.07 | -0.10 | -0.11 | -0.01 | 0.00 | 0.01 | 0.60 | 0.62 | 0.61 | 0.00 | 0.00 | -0.01 | 0.512 | 0.596 | 132.97 | 22.5 |
| 22.5 | -0.07 | -0.07 | -0.07 | -0.01 | 0.00 | 0.01 | 0.54 | 0.57 | 0.55 | 0.00 | -0.01 | 0.00 | 0.495 | 0.558 | 127.26 | 22.3 |
| 23.0 | -0.02 | -0.04 | -0.04 | 0.00 | 0.01 | 0.01 | 0.50 | 0.49 | 0.49 | 0.00 | 0.00 | 0.00 | 0.480 | 0.512 | 119.41 | 21.7 |
| 23.5 | 0.00 | -0.01 | -0.01 | 0.00 | -0.01 | 0.01 | 0.45 | 0.44 | 0.44 | 0.00 | 0.00 | 0.00 | 0.468 | 0.473 | 112.55 | 21.3 |
| 24.0 | 0.03 | 0.03 | 0.04 | 0.00 | 0.00 | 0.01 | 0.40 | 0.40 | 0.39 | 0.00 | -0.01 | 0.00 | 0.463 | 0.428 | 104.16 | 20.3 |
| 24.5 | 0.05 | 0.05 | 0.05 | 0.00 | 0.00 | 0.01 | 0.35 | 0.35 | 0.35 | 0.00 | 0.00 | 0.00 | 0.449 | 0.387 | 96.10 | 20.2 |
| 25.0 | 0.08 | 0.08 | 0.09 | 0.00 | 0.00 | 0.00 | 0.31 | 0.31 | 0.30 | 0.00 | -0.01 | 0.00 | 0.447 | 0.341 | 86.42 | 19.1 |

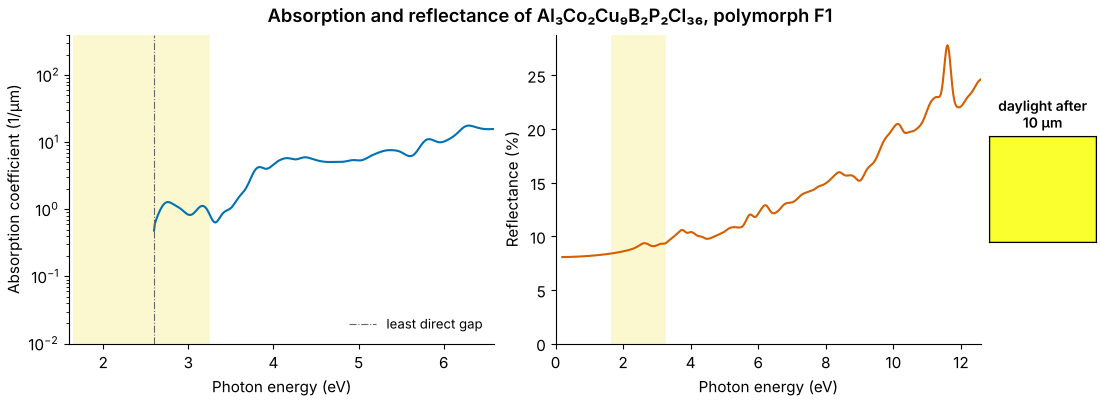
Ordering F1-1 (P1). The absorption coefficient of the mean permittivity (left), and the reflectance face on as a mean over polarisations, smoothed by 0.05 eV (middle), moved up by 1.47 eV to HSE06's gap. Yellow marks the visible range. The square is the colour of daylight after 10 µm of the crystal, with no loss to reflection.

Daylight that has passed 10 µm of the crystal has the CIELAB coordinates L* 99, a* -27, b* 90, which is yellow. With no shift it has L* 1, a* 5, b* 1, which is black. Daylight and the eye are the CIE's standards, D65 and the observer of 1931.

These are the most prominent peaks of the mean ε₂ between bands below 13 eV, after smoothing by 0.1 eV. The shares are those of the transitions within 0.25 eV of each, by the shells on which they start and end.

| Energy (eV) | ε₂ | Largest shares |
| --- | --- | --- |
| 11.54 | 5.25 | Cl p → Cl p 20% and Cl p → Cu s 9% |

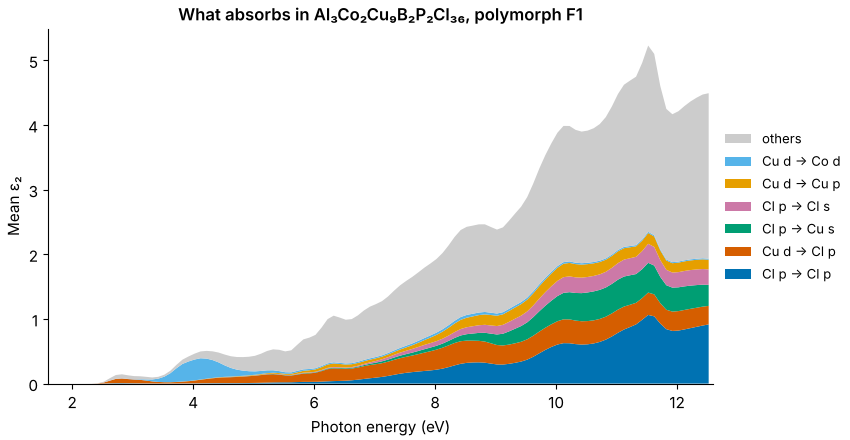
Ordering F1-1 (P1). The mean ε₂, moved up by 1.47 eV to HSE06's gap, smoothed by 0.1 eV and split by the shells on which its transitions start and end. The shares are those at the coarser mesh's points, by the states' weights in the atoms' spheres.

#### Energy loss and films

A fast electron loses energy in proportion to −Im(1/ε), which peaks at a plasmon, where ε₁ passes through zero. A peak at which ε₁ stays far from zero comes from transitions between bands, and the main plasmon can lie above the range shown. Local fields, which are left out, move such peaks, and transitions above 30 eV count here only by their static part. The curve is highest near the end of its range, and isn't reliable there, since local fields can damp such a rise strongly and the calculated bands are running out.

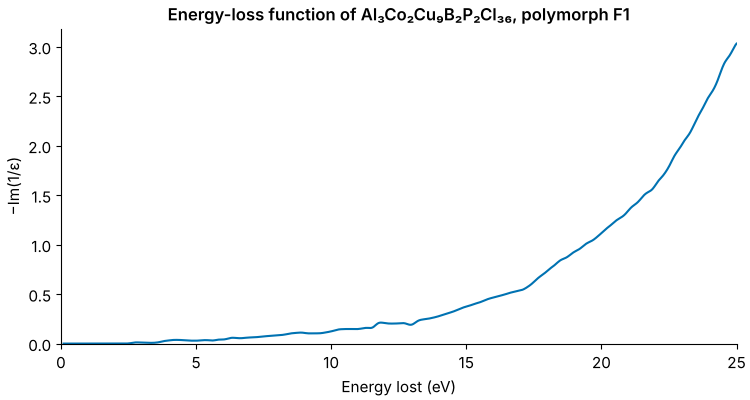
Ordering F1-1 (P1). The loss function of the mean permittivity, as fast electrons would see it at small angles, moved up by 1.47 eV to HSE06's gap, smoothed by 0.1 eV.

A free-standing film of thickness d passes the share |(1 − r²) e^(iδ) / (1 − r² e^(2iδ))|² of the light, with r = (√ε − 1)/(√ε + 1) and δ = 2π √ε d/λ. The table gives it in %, for the mean permittivity.

| Wavelength (nm) | 50 nm | 200 nm | 1000 nm |
| --- | --- | --- | --- |
| 193 | 38.3 | 3.1 | 0.0 |
| 248 | 64.9 | 28.7 | 0.4 |
| 355 | 64.8 | 71.1 | 29.9 |
| 405 | 66.7 | 76.1 | 34.2 |
| 486 | 71.6 | 69.3 | 79.6 |
| 589 | 77.8 | 83.2 | 84.7 |
| 656 | 80.7 | 95.4 | 71.8 |
| 1064 | 90.9 | 78.1 | 74.3 |
| 1550 | 95.3 | 72.5 | 78.5 |
| 2500 | 98.1 | 80.9 | 73.1 |

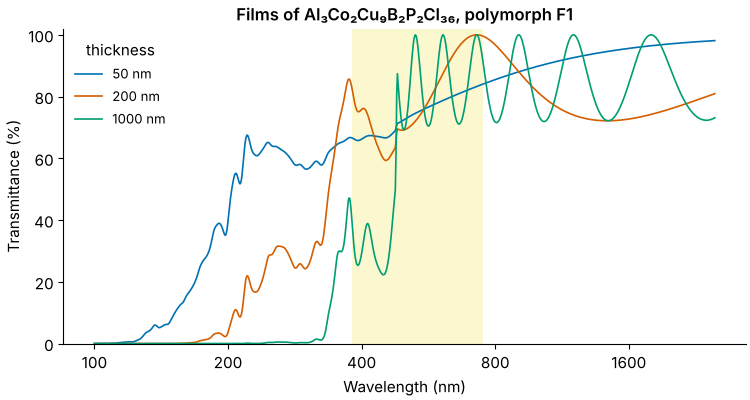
Ordering F1-1 (P1). The transmittance of free-standing films of fine grains, with their interference fringes, moved up by 1.47 eV to HSE06's gap. Yellow marks the visible range.

#### Refractive index

Under the gap the principal indices are the roots of the tensor's eigenvalues, and the birefringence is the greatest less the least. The lattice's part, which lowers the index in the infrared, is left out.

| Wavelength (nm) | Least | Middle | Greatest | Mean | Birefringence |
| --- | --- | --- | --- | --- | --- |
| 589 | 1.815 | 1.825 | 1.863 | 1.834 | 0.048 |
| 656 | 1.807 | 1.817 | 1.849 | 1.824 | 0.041 |
| 1064 | 1.790 | 1.798 | 1.822 | 1.803 | 0.032 |
| 1550 | 1.785 | 1.792 | 1.815 | 1.797 | 0.030 |
| 2500 | 1.782 | 1.789 | 1.811 | 1.794 | 0.029 |
| 5000 | 1.781 | 1.788 | 1.810 | 1.793 | 0.029 |

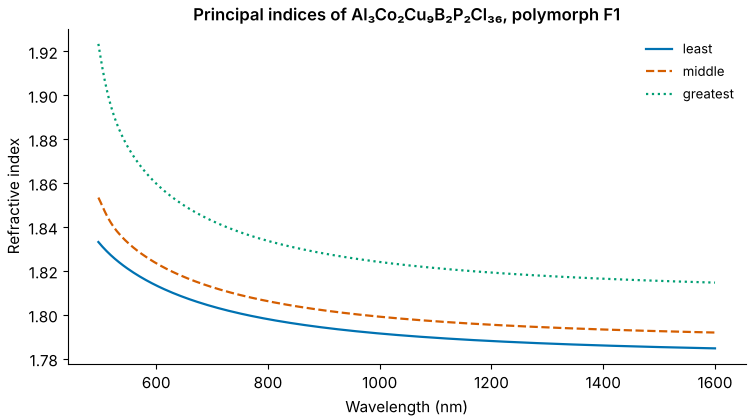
Ordering F1-1 (P1). The three principal refractive indices where the crystal doesn't absorb by direct transitions, moved up by 1.47 eV to HSE06's gap. The lattice's part is left out.

Up to 1.95 eV the mean permittivity fits Sellmeier's form n² = 2.5907 + 0.6222 λ²/(λ² − 0.06731), with λ in µm, and misses by 1.1e-04 as a root mean square. From it come the group index, n − λ dn/dλ, and the dispersion of the group velocity, λ³/(2πc²) d²n/dλ². The lattice's part, which turns the dispersion negative in the infrared, is left out.

| Wavelength (nm) | Index | Group index | Dispersion (fs²/mm) |
| --- | --- | --- | --- |
| 656 | 1.824 | 1.899 | 322 |
| 1064 | 1.803 | 1.827 | 142 |
| 1550 | 1.797 | 1.808 | 88 |
| 2500 | 1.794 | 1.798 | 51 |

#### As a solar absorber

A film of thickness d with a mirror behind it absorbs the share 1 − exp(−2αd) of each energy in the standard spectrum AM1.5G (ASTM G173, 1000 W/m²), which gives its short-circuit current J. Its dark current is taken as the emission of a perfect absorber with its gap of 2.5900 eV, without spin–orbit coupling, at 300 K: J₀ = 2πq (kT)³ (x² + 2x + 2) exp(−x)/(h³c²) = 8.66e-38 mA/cm², with q the electron's charge and x the gap over kT. So a weak edge lowers the current, and isn't allowed to raise the open-circuit voltage, V = kT ln(J/J₀ + 1)/q. The efficiency is the greatest power on the diode's curve, J × V × the fill factor, over the sunlight's. All the sunlight above the gap would give 5.2 mA/cm² and 10.9%, which is Shockley and Queisser's limit. Defects, reflection and transport are left out.

| Thickness (nm) | J (mA/cm²) | Share of the light above the gap (%) | V (V) | Fill factor | Efficiency (%) |
| --- | --- | --- | --- | --- | --- |
| 50 | 0.53 | 10 | 2.190 | 0.936 | 1.1 |
| 100 | 0.99 | 19 | 2.206 | 0.937 | 2.1 |
| 200 | 1.76 | 34 | 2.221 | 0.937 | 3.7 |
| 500 | 3.26 | 63 | 2.237 | 0.937 | 6.8 |
| 1000 | 4.38 | 85 | 2.244 | 0.938 | 9.2 |
| 2000 | 4.96 | 96 | 2.248 | 0.938 | 10.5 |
| 5000 | 5.08 | 99 | 2.248 | 0.938 | 10.7 |

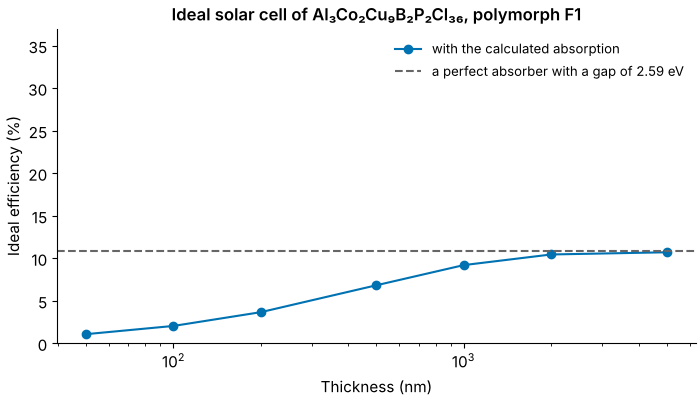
Ordering F1-1 (P1). An ideal solar cell's efficiency against the film's thickness, with two passes of the light and a perfect absorber's dark current.

#### Error bars

Each value was found again from the coarser mesh's spectrum, and with the gap raised by its own error bar. Its error bar is the root of the sum of the two changes' squares. That covers the sampling of the Brillouin zone alone. The last column has each value with r²SCAN+rVV10+U's own gap, and so shows how much it hangs on the functional. Neither covers excitons, local fields or the lattice's motion.

|  | Finer mesh | Coarser mesh | Gap raised by its error bar | ± | With no shift |
| --- | --- | --- | --- | --- | --- |
| Mean electronic permittivity after the shift | 3.213 | 3.221 | 3.212 | 0.008 | 3.622 |
| Least principal permittivity | 3.170 | 3.177 | 3.170 | 0.006 | 3.550 |
| Greatest principal permittivity | 3.273 | 3.281 | 3.272 | 0.008 | 3.729 |
| Mean index at 589 nm | 1.8342 | 1.8381 | 1.8340 | 0.0039 | – |
| Birefringence at 589 nm without local fields | 0.0478 | 0.0512 | 0.0477 | 0.0034 | – |
| Energy at which absorption first reaches 1 per µm (eV) | 2.673 | 2.634 | 2.675 | 0.039 | 2.159 |
| Absorption 0.5 eV above the least direct gap (1/µm) | 0.97 | 0.95 | 0.97 | 0.02 | 0.49 |
| Absorption 1 eV above the least direct gap (1/µm) | 1.54 | 1.46 | 1.54 | 0.08 | 0.88 |
| Ideal solar efficiency of a 500 nm film (%) | 6.83 | 7.35 | 6.79 | 0.52 | 16.88 |
| Ideal solar efficiency of a 2 µm film (%) | 10.45 | 10.50 | 10.38 | 0.09 | 29.16 |
| Solar limit of a perfect absorber with the same gap (%) | 10.86 | 10.86 | 10.80 | 0.06 | 33.35 |
| Reflectance at 589 nm (%) | 8.66 | 8.72 | 8.66 | 0.06 | 11.00 |

The error bar of HSE06's gaps is the 0.0031 eV between its two meshes, and covers the mesh alone.

### Means over the orderings

The weights are scaled to add to one: 0.529 and 0.471. The spread is the weighted standard deviation, and the error bar is the weighted mean of the orderings' own.

|  | F1-2 (P1) | F1-1 (P1) | Weighted mean | Spread |
| --- | --- | --- | --- | --- |
| Gap in r²SCAN+rVV10+U (eV) | 1.06 | 1.12 | 1.09 | 0.03 |
| Least direct gap in r²SCAN+rVV10+U (eV) | 1.07 | 1.12 | 1.09 | 0.03 |
| Gap in HSE06 (eV) | 2.51 | 2.59 | 2.55 ± 0.01 | 0.04 |
| Least direct gap after the shift (eV) | 2.52 | 2.60 | 2.55 ± 0.01 | 0.04 |
| Mean electronic permittivity after the shift | 3.20 | 3.21 | 3.21 ± 0.01 | 0.00 |
| Most that the missing bands could add to it, by the sum rule | 0.28 | 0.27 | 0.27 | 0.00 |
| Least principal permittivity | 3.17 | 3.17 | 3.17 ± 0.01 | 0.00 |
| Greatest principal permittivity | 3.26 | 3.27 | 3.26 ± 0.01 | 0.01 |
| Mean permittivity with no shift | 3.61 | 3.62 | 3.61 | 0.01 |
| Mean index at 589 nm | 1.833 | 1.834 | 1.834 ± 0.004 | 0.001 |
| Birefringence at 589 nm without local fields | 0.047 | 0.048 | 0.047 ± 0.004 | 0.001 |
| Energy at which absorption first reaches 1 per µm (eV) | 2.60 | 2.67 | 2.63 ± 0.04 | 0.04 |
| Absorption 0.5 eV above the least direct gap (1/µm) | 0.9 | 1.0 | 0.9 ± 0.1 | 0.1 |
| Absorption 1 eV above the least direct gap (1/µm) | 1.3 | 1.5 | 1.4 ± 0.1 | 0.1 |
| Ideal solar efficiency of a 500 nm film (%) | 7.6 | 6.8 | 7.2 ± 0.5 | 0.4 |
| Ideal solar efficiency of a 2 µm film (%) | 11.8 | 10.5 | 11.2 ± 0.1 | 0.7 |
| Solar limit of a perfect absorber with the same gap (%) | 12.3 | 10.9 | 11.6 ± 0.1 | 0.7 |
| Reflectance at 589 nm (%) | 8.6 | 8.7 | 8.7 ± 0.1 | 0.0 |

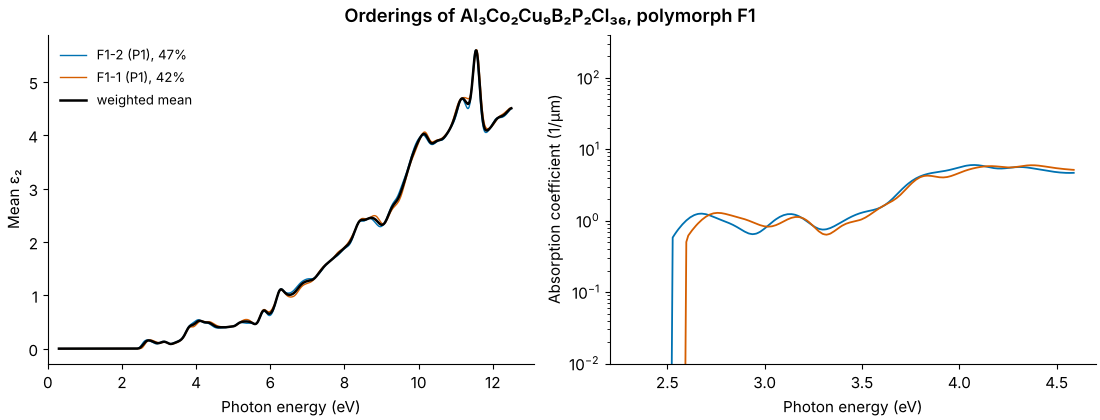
The mean ε₂ of each ordering, with the weight that it stands for at 300 K, and their weighted mean, smoothed by 0.05 eV (left), and each one's absorption near its edge (right). Any shift is each ordering's own.

### Limits

The shift rests on HSE06. Another hybrid can give another gap, which the error bars don't cover.

Local fields differ between the axes, so they can change the birefringence by far more than its error bar here. A self-consistent response to a field includes them, and this spectrum doesn't.

Gaussians at a few k-points give the absorption just above the edge as separate bumps, and what they spill under the least direct gap is cut from ε₂ but kept in ε₁. So the onset and any thin film's efficiency are rough.

Transitions within an open shell (d–d or f–f), which are weak but can set a crystal's colour, aren't described by independent electrons. Nor are the multiplets and the pull of a hole left in such a shell, so an edge that starts on one is rough.

HSE06's gap may not have fully settled, since a run with more cycles gives a slightly different one. The error bars don't cover that.



Further known sources of error: the limited number of empty bands; the electrons' incomplete convergence.

## Carrier masses

The bands are VASP's, in r²SCAN, with a Hubbard U where the polymorph has one.

### Carrier masses of Al3Co2Cu9B2P2Cl36 (F1)

The values are means over the orderings F1-1 (42%) and F1-2 (47%), by the shares that they stand for at 300 K. The other 11% of the polymorph is left out, and may differ. Each is treated as a perfect crystal, so the scattering by disorder among them is left out.

### Ordering F1-1

#### The bands

The cell, in Å, is the one relaxed in r²SCAN+rVV10, with 54 atoms. Tensors below are in its Cartesian frame, directions in square brackets are the nearest short multiples of its vectors, within 8°, and k-points are fractions of its reciprocal vectors.

```
   11.4174    -0.0129    -0.0051
    4.6165    10.4940     0.0049
    4.7428     2.4713    10.3172
```

The density was found in r²SCAN+U without spin–orbit coupling, in VASP, with plane waves to 500 eV on a 3×3×3 mesh. rVV10, which serves the forces, is left out. U − J is 2.7 eV on Co d, as fixed by matching HSE06's moment in this compound. The moments were started opposed, as in the lowest of the calculated orders that fit this cell, and the cell ended with 0.0 μB. That state is kept at every temperature.

VASP printed these iterations, with the energy, its change and the residuals:

```
       N       E                     dE             d eps       ncg     rms          rms(c)
DAV:   1     0.371622535420E+04    0.37162E+04   -0.18194E+05 20985   0.158E+03
DAV:   2     0.910215152292E+02   -0.36252E+04   -0.34025E+04 22770   0.527E+02
DAV:   3    -0.523658894237E+03   -0.61468E+03   -0.60366E+03 27285   0.230E+02
DAV:   4    -0.564914901705E+03   -0.41256E+02   -0.40346E+02 24675   0.650E+01
DAV:   5    -0.569095490329E+03   -0.41806E+01   -0.41189E+01 25770   0.204E+01
DAV:   6    -0.569469785299E+03   -0.37429E+00   -0.36255E+00 20025   0.507E+00    0.457E+01
DAV:   7    -0.450321864953E+03    0.11915E+03   -0.17660E+02 27015   0.171E+02    0.555E+01
DAV:   8    -0.447130540401E+03    0.31913E+01   -0.75730E+01 26430   0.119E+02    0.293E+01
DAV:   9    -0.447466008827E+03   -0.33547E+00   -0.42881E+00 27555   0.176E+01    0.239E+01
DAV:  10    -0.448332054967E+03   -0.86605E+00   -0.19155E+01 26940   0.535E+01    0.110E+01
DAV:  11    -0.448306907932E+03    0.25147E-01   -0.50444E+00 23250   0.104E+01    0.748E+00
DAV:  12    -0.448264916746E+03    0.41991E-01   -0.28656E+00 27255   0.142E+01    0.309E+00
DAV:  13    -0.448406610781E+03   -0.14169E+00   -0.48709E-01 25950   0.565E+00    0.180E+00
DAV:  14    -0.448402804343E+03    0.38064E-02   -0.72049E-02 26985   0.312E+00    0.107E+00
DAV:  15    -0.448379563343E+03    0.23241E-01   -0.57073E-02 27285   0.222E+00    0.544E-01
DAV:  16    -0.448384300889E+03   -0.47375E-02   -0.19212E-02 26940   0.141E+00    0.408E-01
DAV:  17    -0.448383678141E+03    0.62275E-03   -0.31914E-03 25950   0.760E-01    0.278E-01
DAV:  18    -0.448382069502E+03    0.16086E-02   -0.60349E-03 26055   0.795E-01    0.136E-01
DAV:  19    -0.448382139692E+03   -0.70190E-04   -0.33186E-03 24450   0.263E-01    0.101E-01
DAV:  20    -0.448382160259E+03   -0.20568E-04   -0.51146E-04 16530   0.196E-01    0.678E-02
DAV:  21    -0.448382146501E+03    0.13758E-04   -0.24767E-04 14115   0.272E-01    0.486E-02
DAV:  22    -0.448382193368E+03   -0.46867E-04   -0.17182E-04 12075   0.174E-01    0.294E-02
DAV:  23    -0.448382253719E+03   -0.60351E-04   -0.28469E-04 12900   0.129E-01    0.226E-02
DAV:  24    -0.448382270874E+03   -0.17155E-04   -0.77699E-05 10125   0.978E-02    0.196E-02
DAV:  25    -0.448382295353E+03   -0.24479E-04   -0.55548E-05  9930   0.886E-02    0.170E-02
DAV:  26    -0.448382327323E+03   -0.31970E-04   -0.41452E-05  9690   0.104E-01    0.141E-02
DAV:  27    -0.448382346576E+03   -0.19253E-04   -0.36534E-05  9525   0.789E-02    0.119E-02
DAV:  28    -0.448382365118E+03   -0.18543E-04   -0.45041E-05 10230   0.907E-02    0.101E-02
DAV:  29    -0.448382378536E+03   -0.13417E-04   -0.44453E-05  9495   0.949E-02    0.861E-03
DAV:  30    -0.448382409172E+03   -0.30636E-04   -0.24758E-04  9480   0.659E-02    0.814E-03
DAV:  31    -0.448382420795E+03   -0.11623E-04   -0.79466E-05  9405   0.607E-02    0.738E-03
DAV:  32    -0.448382421670E+03   -0.87513E-06   -0.19471E-05  8340   0.404E-02
   1 F= -.44838242E+03 E0= -.44838242E+03  d E =-.282465E-20  mag=     0.0000
```

Transport needs the bands' slopes within a few kT of each edge, which a uniform mesh smooths over where a valley is narrow. So the levels were found on a 4×4×4 mesh. No band bends sharply enough near an edge to need a finer spacing there. The mesh has 36 distinct k-points. 82 valence and 5 conduction levels come within 1.2 eV of the edges, and BoltzTraP2 fitted each by a Fourier series that reaches 76 Å in real space. The density, the levels and the fit took 4939 s on 60 CPUs (Intel Xeon).

These are the levels in eV that VASP returned at those k-points, beginning with the nearest to either edge. V1 is the highest valence level and C1 the lowest conduction level.

| k | V3 | V2 | V1 | C1 | C2 | C3 |
| --- | --- | --- | --- | --- | --- | --- |
| (0.5, 0.5, 0.5) | 2.6236 | 2.7172 | 2.7210 | 3.8305 | 3.8317 | 4.6479 |
| (0, 0, 0) | 2.5947 | 2.7087 | 2.7122 | 3.8216 | 3.8292 | 4.6462 |
| (0.5, 0.25, 0.5) | 2.6161 | 2.7146 | 2.7173 | 3.8340 | 3.8360 | 4.6502 |
| (0.25, 0.5, 0.5) | 2.6177 | 2.7142 | 2.7172 | 3.8351 | 3.8392 | 4.6512 |
| (0.25, 0.5, 0.25) | 2.6169 | 2.7154 | 2.7164 | 3.8345 | 3.8370 | 4.6500 |
| (0.5, 0.5, 0.25) | 2.6240 | 2.7160 | 2.7161 | 3.8347 | 3.8382 | 4.6539 |
| (0.25, 0.25, 0.5) | 2.6080 | 2.7139 | 2.7160 | 3.8342 | 3.8351 | 4.6479 |
| (0.25, 0.25, 0.25) | 2.6089 | 2.7146 | 2.7150 | 3.8269 | 3.8312 | 4.6469 |
| (0.5, 0.5, 0) | 2.6244 | 2.7111 | 2.7148 | 3.8377 | 3.8457 | 4.6602 |
| (0.25, 0.5, 0) | 2.6175 | 2.7118 | 2.7141 | 3.8377 | 3.8435 | 4.6559 |
| (0, 0.5, 0) | 2.6097 | 2.7124 | 2.7140 | 3.8372 | 3.8431 | 4.6518 |
| (0, 0.5, 0.5) | 2.6123 | 2.7112 | 2.7136 | 3.8392 | 3.8463 | 4.6539 |
| (0.25, −0.25, 0.5) | 2.6105 | 2.7113 | 2.7134 | 3.8378 | 3.8432 | 4.6531 |
| (0.5, 0, 0.5) | 2.6084 | 2.7118 | 2.7134 | 3.8363 | 3.8409 | 4.6524 |
| (0.5, 0.25, −0.25) | 2.6177 | 2.7126 | 2.7134 | 3.8373 | 3.8425 | 4.6555 |
| (0.25, 0.25, 0) | 2.6112 | 2.7098 | 2.7133 | 3.8341 | 3.8345 | 4.6533 |
| (0, 0.5, 0.25) | 2.6106 | 2.7125 | 2.7131 | 3.8382 | 3.8446 | 4.6529 |
| (0.5, 0.25, 0.25) | 2.6181 | 2.7125 | 2.7129 | 3.8351 | 3.8381 | 4.6554 |
| (0, 0.25, 0) | 2.6030 | 2.7104 | 2.7128 | 3.8327 | 3.8333 | 4.6491 |
| (0.25, 0.5, −0.25) | 2.6181 | 2.7126 | 2.7128 | 3.8384 | 3.8457 | 4.6569 |
| (0.25, −0.25, 0.25) | 2.6097 | 2.7124 | 2.7126 | 3.8365 | 3.8417 | 4.6524 |
| (0.25, 0.25, −0.25) | 2.6101 | 2.7109 | 2.7125 | 3.8372 | 3.8425 | 4.6542 |
| (0.25, 0, 0.5) | 2.6001 | 2.7110 | 2.7122 | 3.8368 | 3.8390 | 4.6500 |
| (0, 0, 0.25) | 2.5922 | 2.7098 | 2.7109 | 3.8305 | 3.8331 | 4.6470 |
| (0, 0.25, 0.5) | 2.6026 | 2.7104 | 2.7120 | 3.8381 | 3.8424 | 4.6508 |
| (0.25, 0, 0.25) | 2.6008 | 2.7110 | 2.7120 | 3.8321 | 3.8331 | 4.6494 |
| (0, 0.25, −0.25) | 2.6020 | 2.7110 | 2.7117 | 3.8368 | 3.8398 | 4.6508 |
| (0, 0.25, 0.25) | 2.6027 | 2.7113 | 2.7116 | 3.8346 | 3.8354 | 4.6492 |
| (0.5, 0.25, 0) | 2.6197 | 2.7076 | 2.7114 | 3.8385 | 3.8447 | 4.6608 |
| (0, 0, 0.5) | 2.5931 | 2.7099 | 2.7108 | 3.8369 | 3.8390 | 4.6478 |
| (0.25, −0.25, 0) | 2.6121 | 2.7080 | 2.7108 | 3.8379 | 3.8431 | 4.6566 |
| (0.25, 0, 0) | 2.6051 | 2.7062 | 2.7101 | 3.8341 | 3.8341 | 4.6541 |
| (0.5, 0, 0.25) | 2.6115 | 2.7088 | 2.7100 | 3.8378 | 3.8424 | 4.6569 |
| (0.25, −0.25, −0.25) | 2.6127 | 2.7092 | 2.7095 | 3.8392 | 3.8449 | 4.6574 |
| (0.25, 0, −0.25) | 2.6041 | 2.7076 | 2.7091 | 3.8379 | 3.8411 | 4.6547 |
| (0.5, 0, 0) | 2.6148 | 2.7038 | 2.7079 | 3.8393 | 3.8442 | 4.6614 |

BoltzTraP2 returned 2.7210 eV for the valence band's top and 3.8216 eV for the conduction band's bottom. Their difference is a gap of 1.101 eV, against 1.088 eV in the run that relaxed the cell, which had rVV10 and other settings, and no Hubbard term. The gap is left as it is, with no hybrid's correction.

A series can swing between its points, so 36 further k-points beside the edges were calculated and kept out of the fit:

| k | V1 calculated | V1 fitted | C1 calculated | C1 fitted |
| --- | --- | --- | --- | --- |
| (0.007, −0.018, −0.011) | 2.7121 | 2.7122 | 3.8217 | 3.8217 |
| (−0.039, −0.013, 0.028) | 2.7120 | 2.7121 | 3.8224 | 3.8224 |
| (−0.024, 0.048, −0.071) | 2.7121 | 2.7121 | 3.8233 | 3.8235 |
| (−0.102, 0.088, 0.057) | 2.7110 | 2.7110 | 3.8285 | 3.8286 |
| (0.007, −0.018, 0.239) | 2.7111 | 2.7111 | 3.8300 | 3.8301 |
| (−0.039, −0.013, 0.278) | 2.7104 | 2.7104 | 3.8336 | 3.8335 |
| (−0.024, 0.048, 0.179) | 2.7111 | 2.7111 | 3.8276 | 3.8277 |
| (−0.102, 0.088, 0.307) | 2.7094 | 2.7094 | 3.8364 | 3.8364 |
| (0.257, −0.018, 0.239) | 2.7118 | 2.7118 | 3.8331 | 3.8331 |
| (0.211, −0.013, 0.278) | 2.7120 | 2.7120 | 3.8319 | 3.8320 |
| (0.226, 0.048, 0.179) | 2.7123 | 2.7122 | 3.8280 | 3.8282 |
| (0.148, 0.088, 0.307) | 2.7125 | 2.7125 | 3.8287 | 3.8289 |
| (0.257, 0.232, 0.239) | 2.7145 | 2.7145 | 3.8267 | 3.8268 |
| (0.211, 0.237, 0.278) | 2.7150 | 2.7150 | 3.8270 | 3.8271 |
| (0.226, 0.298, 0.179) | 2.7148 | 2.7148 | 3.8287 | 3.8288 |
| (0.148, 0.338, 0.307) | 2.7155 | 2.7155 | 3.8333 | 3.8332 |
| (0.257, 0.232, 0.489) | 2.7160 | 2.7160 | 3.8341 | 3.8340 |
| (0.211, 0.237, −0.472) | 2.7147 | 2.7147 | 3.8353 | 3.8353 |
| (0.226, 0.298, 0.429) | 2.7168 | 2.7168 | 3.8328 | 3.8329 |
| (0.148, 0.338, −0.443) | 2.7142 | 2.7142 | 3.8369 | 3.8369 |
| (0.257, 0.482, 0.239) | 2.7164 | 2.7164 | 3.8342 | 3.8342 |
| (0.211, 0.487, 0.278) | 2.7165 | 2.7164 | 3.8346 | 3.8346 |
| (0.226, −0.452, 0.179) | 2.7148 | 2.7148 | 3.8360 | 3.8360 |
| (0.148, −0.412, 0.307) | 2.7146 | 2.7147 | 3.8370 | 3.8370 |
| (0.257, 0.482, 0.489) | 2.7176 | 2.7176 | 3.8346 | 3.8346 |
| (0.211, 0.487, −0.472) | 2.7160 | 2.7160 | 3.8363 | 3.8363 |
| (0.226, −0.452, 0.429) | 2.7168 | 2.7168 | 3.8356 | 3.8356 |
| (0.148, −0.412, −0.443) | 2.7137 | 2.7137 | 3.8387 | 3.8387 |
| (−0.493, 0.232, 0.489) | 2.7168 | 2.7168 | 3.8342 | 3.8343 |
| (0.461, 0.237, −0.472) | 2.7171 | 2.7171 | 3.8342 | 3.8342 |
| (0.476, 0.298, 0.429) | 2.7183 | 2.7182 | 3.8328 | 3.8328 |
| (0.398, 0.338, −0.443) | 2.7186 | 2.7186 | 3.8333 | 3.8333 |
| (−0.493, 0.482, 0.489) | 2.7210 | 2.7209 | 3.8306 | 3.8306 |
| (0.461, 0.487, −0.472) | 2.7207 | 2.7207 | 3.8311 | 3.8311 |
| (0.476, −0.452, 0.429) | 2.7204 | 2.7204 | 3.8318 | 3.8319 |
| (0.398, −0.412, −0.443) | 2.7186 | 2.7186 | 3.8334 | 3.8335 |

Over all the bands, weighted by how near each level is to its edge, the root mean square miss is 0.3 meV. The series doesn't overshoot the calculated edges.

#### Valleys and band edges

A valley is a minimum of a band's distance from the gap. Minima with a barrier of under 15 meV between them count as one valley, which is placed at a point of symmetry if it holds one, and its depth is that of its lowest point. These lie within 0.3 eV of their edge. Copies are those that symmetry makes, less any that are joined in that way, and more copies or bands hold more carriers at the same energy. Each band here holds one electron to a cell, since the two spins are counted apart.

| Carriers | k | Depth (eV) | Copies | Bands |
| --- | --- | --- | --- | --- |
| holes | (0.5, 0.5, 0.5) | 0.000 | 1 | 2 |
| holes | (0.5, 0.5, 0) | 0.097 | 1 | 1 |
| holes | (0.5, 0.5, 0.5) | 0.109 | 1 | 1 |
| holes | (0, 0.5, 0) | 0.143 | 1 | 2 |
| holes | (0.5, 0, 0) | 0.169 | 1 | 2 |
| holes | (0.5, 0, 0) | 0.205 | 1 | 1 |
| holes | (0, 0, 0) | 0.210 | 1 | 1 |
| holes | (0.5, 0, 0) | 0.249 | 1 | 2 |
| holes | (0, 0, 0) | 0.265 | 1 | 2 |
| electrons | (0, 0, 0) | 0.000 | 1 | 2 |

The highest valence band is 0.02 eV wide among the calculated points, and the lowest conduction band 0.02 eV.

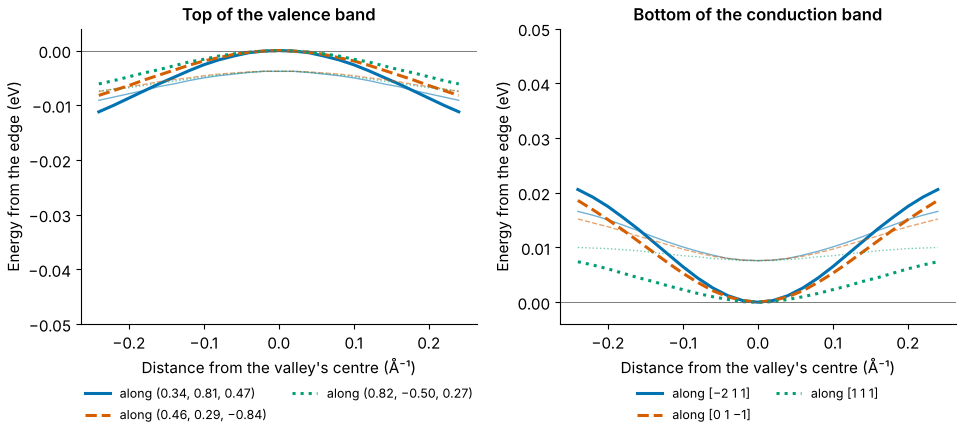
The interpolated bands of ordering F1-1 of Al3Co2Cu9B2P2Cl36 (F1) near each edge, in r²SCAN+U, along the three principal axes of that side's conductivity. Thick lines are the band at the edge, and thin ones any of the next three that come into view. The two panels have their own scales.

The band at the holes' edge, in eV from that edge, through k = (0.5, 0.5, 0.5):

| Distance (Å⁻¹) | Along (0.34, 0.81, 0.47) | Along (0.46, 0.29, −0.84) | Along (0.82, −0.50, 0.27) |
| --- | --- | --- | --- |
| −0.24 | −0.0112 | −0.0082 | −0.0061 |
| −0.22 | −0.0100 | −0.0073 | −0.0055 |
| −0.20 | −0.0087 | −0.0064 | −0.0048 |
| −0.18 | −0.0074 | −0.0054 | −0.0041 |
| −0.16 | −0.0061 | −0.0045 | −0.0035 |
| −0.14 | −0.0049 | −0.0036 | −0.0028 |
| −0.12 | −0.0037 | −0.0027 | −0.0021 |
| −0.10 | −0.0026 | −0.0019 | −0.0016 |
| −0.08 | −0.0017 | −0.0013 | −0.0010 |
| −0.06 | −0.0010 | −0.0007 | −0.0006 |
| −0.04 | −0.0004 | −0.0003 | −0.0003 |
| −0.02 | −0.0001 | −0.0001 | −0.0001 |
| 0.00 | 0.0000 | 0.0000 | 0.0000 |
| 0.02 | −0.0001 | −0.0001 | −0.0001 |
| 0.04 | −0.0004 | −0.0003 | −0.0003 |
| 0.06 | −0.0010 | −0.0007 | −0.0006 |
| 0.08 | −0.0017 | −0.0013 | −0.0010 |
| 0.10 | −0.0026 | −0.0019 | −0.0016 |
| 0.12 | −0.0037 | −0.0027 | −0.0021 |
| 0.14 | −0.0049 | −0.0036 | −0.0028 |
| 0.16 | −0.0061 | −0.0045 | −0.0035 |
| 0.18 | −0.0074 | −0.0054 | −0.0041 |
| 0.20 | −0.0087 | −0.0064 | −0.0048 |
| 0.22 | −0.0100 | −0.0073 | −0.0055 |
| 0.24 | −0.0112 | −0.0082 | −0.0061 |

Its rise is its mean move away from the gap at ±0.04 Å⁻¹, and a parabola has m/mₑ = 3.81 eV Å² × k² over that rise. These masses are the fitted series' at this one point, and the next section's average over all the warm carriers.

| Along | Rise (meV) | Mass (mₑ) |
| --- | --- | --- |
| (0.34, 0.81, 0.47) | 0.40 | 15 |
| (0.46, 0.29, −0.84) | 0.30 | 20 |
| (0.82, −0.50, 0.27) | 0.30 | 20 |

The band at the electrons' edge, in eV from that edge, through k = (0, 0, 0):

| Distance (Å⁻¹) | Along [−2 1 1] | Along [0 1 −1] | Along [1 1 1] |
| --- | --- | --- | --- |
| −0.24 | 0.0206 | 0.0186 | 0.0074 |
| −0.22 | 0.0192 | 0.0169 | 0.0068 |
| −0.20 | 0.0175 | 0.0151 | 0.0061 |
| −0.18 | 0.0155 | 0.0132 | 0.0053 |
| −0.16 | 0.0134 | 0.0112 | 0.0045 |
| −0.14 | 0.0111 | 0.0092 | 0.0038 |
| −0.12 | 0.0088 | 0.0072 | 0.0030 |
| −0.10 | 0.0065 | 0.0053 | 0.0023 |
| −0.08 | 0.0044 | 0.0036 | 0.0016 |
| −0.06 | 0.0026 | 0.0021 | 0.0010 |
| −0.04 | 0.0012 | 0.0010 | 0.0005 |
| −0.02 | 0.0003 | 0.0003 | 0.0001 |
| 0.00 | 0.0000 | 0.0000 | 0.0000 |
| 0.02 | 0.0003 | 0.0003 | 0.0001 |
| 0.04 | 0.0012 | 0.0010 | 0.0005 |
| 0.06 | 0.0026 | 0.0021 | 0.0010 |
| 0.08 | 0.0044 | 0.0036 | 0.0016 |
| 0.10 | 0.0065 | 0.0053 | 0.0023 |
| 0.12 | 0.0088 | 0.0072 | 0.0030 |
| 0.14 | 0.0111 | 0.0092 | 0.0038 |
| 0.16 | 0.0134 | 0.0112 | 0.0045 |
| 0.18 | 0.0155 | 0.0132 | 0.0053 |
| 0.20 | 0.0175 | 0.0151 | 0.0061 |
| 0.22 | 0.0192 | 0.0169 | 0.0068 |
| 0.24 | 0.0206 | 0.0186 | 0.0074 |

Its rises and masses are found in the same way.

| Along | Rise (meV) | Mass (mₑ) |
| --- | --- | --- |
| [−2 1 1] | 1.20 | 5.1 |
| [0 1 −1] | 1.00 | 6.1 |
| [1 1 1] | 0.50 | 12 |

#### Effective masses

The mass that counts for conduction averages over every valley and band that the carriers occupy. With one time τ between collisions, σ = ne²τ/m, so the calculated σ/τ and n give the tensor 1/m without any knowledge of τ.

For holes at 300 K, BoltzTraP2 returned these densities and conductivities, with σ/τ in 10¹⁶ S/(m s):

| Fermi level into the band (eV) | Holes per cm³ | xx | xy | xz | yy | yz | zz |
| --- | --- | --- | --- | --- | --- | --- | --- |
| −0.300 | 1.07×10¹⁶ | 0.0000 | 0.0000 | 0.0000 | 0.0001 | 0.0000 | 0.0001 |
| −0.280 | 2.33×10¹⁶ | 0.0001 | 0.0000 | 0.0000 | 0.0001 | 0.0000 | 0.0001 |
| −0.260 | 5.05×10¹⁶ | 0.0002 | 0.0001 | 0.0000 | 0.0003 | 0.0001 | 0.0003 |
| −0.240 | 1.10×10¹⁷ | 0.0004 | 0.0002 | 0.0000 | 0.0007 | 0.0001 | 0.0006 |
| −0.220 | 2.37×10¹⁷ | 0.0009 | 0.0003 | 0.0000 | 0.0014 | 0.0003 | 0.0012 |
| −0.200 | 5.15×10¹⁷ | 0.0020 | 0.0007 | 0.0000 | 0.0031 | 0.0006 | 0.0027 |
| −0.180 | 1.12×10¹⁸ | 0.0044 | 0.0016 | 0.0001 | 0.0068 | 0.0014 | 0.0058 |
| −0.160 | 2.42×10¹⁸ | 0.0095 | 0.0034 | 0.0001 | 0.0147 | 0.0030 | 0.0126 |
| −0.140 | 5.23×10¹⁸ | 0.0205 | 0.0074 | 0.0003 | 0.0317 | 0.0065 | 0.0272 |
| −0.120 | 1.13×10¹⁹ | 0.0443 | 0.0160 | 0.0006 | 0.0682 | 0.0139 | 0.0586 |
| −0.100 | 2.43×10¹⁹ | 0.0947 | 0.0343 | 0.0012 | 0.1458 | 0.0297 | 0.1250 |
| −0.080 | 5.17×10¹⁹ | 0.1997 | 0.0723 | 0.0025 | 0.3067 | 0.0623 | 0.2619 |

Between those rows, the 1.0×10¹⁷ holes per cm³ of a net doping of 10¹⁷ have this σ/τ, in the same unit:

```
    0.000394     0.000142     0.000005
    0.000142     0.000608     0.000124
    0.000005     0.000124     0.000522
```

Dividing by ne²/mₑ = 0.2818, also in that unit, gives 1/m in 1/mₑ:

```
    0.00140     0.00050     0.00002
    0.00050     0.00216     0.00044
    0.00002     0.00044     0.00185
```

Its principal masses are over 30 along (0.34, 0.81, 0.47), over 30 along (−0.46, −0.29, 0.84) and over 30 along (0.82, −0.50, 0.27). The conductivity mass of grains side by side is their harmonic mean, 555 mₑ, which says only that the band is flat and its carriers are localised. The Fermi level lies 0.242 eV from the edge, inside the gap, where one parabolic band of free electrons would hold 2.13×10¹⁵ per cm³. The density-of-states mass is therefore (1.00×10¹⁷/2.13×10¹⁵)^(2/3) = 13.0 mₑ.

With four different tenths of the k-points left out of the fit, though never the two at the edges, the conductivity mass is 555.9, 559.2, 556.5 and 560.8. Its largest change, 6.0 mₑ, is taken as the error from the sampling.

For electrons at 300 K, BoltzTraP2 returned these densities and conductivities, with σ/τ in 10¹⁶ S/(m s):

| Fermi level into the band (eV) | Electrons per cm³ | xx | xy | xz | yy | yz | zz |
| --- | --- | --- | --- | --- | --- | --- | --- |
| −0.291 | 1.17×10¹⁶ | 0.0001 | −0.0001 | −0.0001 | 0.0002 | 0.0000 | 0.0002 |
| −0.271 | 2.53×10¹⁶ | 0.0003 | −0.0002 | −0.0002 | 0.0004 | 0.0000 | 0.0004 |
| −0.251 | 5.47×10¹⁶ | 0.0006 | −0.0004 | −0.0004 | 0.0008 | 0.0000 | 0.0008 |
| −0.231 | 1.19×10¹⁷ | 0.0012 | −0.0008 | −0.0008 | 0.0018 | 0.0000 | 0.0017 |
| −0.211 | 2.57×10¹⁷ | 0.0026 | −0.0018 | −0.0017 | 0.0039 | 0.0000 | 0.0036 |
| −0.191 | 5.57×10¹⁷ | 0.0056 | −0.0038 | −0.0037 | 0.0084 | −0.0001 | 0.0078 |
| −0.171 | 1.21×10¹⁸ | 0.0122 | −0.0083 | −0.0081 | 0.0181 | −0.0002 | 0.0170 |
| −0.151 | 2.62×10¹⁸ | 0.0264 | −0.0179 | −0.0176 | 0.0392 | −0.0004 | 0.0367 |
| −0.131 | 5.66×10¹⁸ | 0.0570 | −0.0385 | −0.0379 | 0.0846 | −0.0008 | 0.0793 |
| −0.111 | 1.22×10¹⁹ | 0.1225 | −0.0828 | −0.0814 | 0.1817 | −0.0016 | 0.1703 |
| −0.091 | 2.62×10¹⁹ | 0.2605 | −0.1762 | −0.1733 | 0.3864 | −0.0034 | 0.3623 |
| −0.071 | 5.58×10¹⁹ | 0.5423 | −0.3669 | −0.3610 | 0.8043 | −0.0068 | 0.7542 |

Between those rows, the 1.0×10¹⁷ electrons per cm³ of a net doping of 10¹⁷ have this σ/τ, in the same unit:

```
    0.001012    -0.000684    -0.000672
   -0.000684     0.001500    -0.000014
   -0.000672    -0.000014     0.001407
```

Dividing by ne²/mₑ = 0.2818, also in that unit, gives 1/m in 1/mₑ:

```
    0.00359    -0.00243    -0.00239
   -0.00243     0.00532    -0.00005
   -0.00239    -0.00005     0.00499
```

Its principal masses are over 30 along [2 −1 −1], over 30 along [0 −1 1] and over 30 along [1 1 1]. The conductivity mass of grains side by side is their harmonic mean, 216 mₑ, which says only that the band is flat and its carriers are localised. The Fermi level lies 0.235 eV from the edge, inside the gap, where one parabolic band of free electrons would hold 2.83×10¹⁵ per cm³. The density-of-states mass is therefore (1.00×10¹⁷/2.83×10¹⁵)^(2/3) = 10.8 mₑ.

With four different tenths of the k-points left out of the fit, though never the two at the edges, the conductivity mass is 216.2, 215.8, 216.0 and 216.5. Its largest change, 0.80 mₑ, is taken as the error from the sampling. BoltzTraP2's four fits and sums, for both carriers, took 23 s on 4 CPUs (Intel Xeon @ 2.80GHz).

Hotter carriers reach further from the edge, where a band is no longer a parabola and other valleys begin:

| Carriers | T (K) | Lightest | Middle | Heaviest | Conductivity mass | Density-of-states mass |
| --- | --- | --- | --- | --- | --- | --- |
| holes | 300 | over 30 | over 30 | over 30 | over 30 | 13.0 |
| holes | 600 | over 30 | over 30 | over 30 | over 30 | 8.38 |
| holes | 900 | over 30 | over 30 | over 30 | over 30 | 7.11 |
| electrons | 300 | over 30 | over 30 | over 30 | over 30 | 10.8 |
| electrons | 600 | over 30 | over 30 | over 30 | over 30 | 6.57 |
| electrons | 900 | over 30 | over 30 | over 30 | over 30 | 4.68 |

#### The undoped crystal

A band holds carriers as N = 2(m kT/2πħ²)^(3/2) levels at its edge would, with m the density-of-states mass above. Heat then excites nᵢ = √(N_c N_v) exp(−E_g/2kT) of each kind. The gap is 1.101 eV, as these bands have it, and is kept at its value for atoms at rest.

| T (K) | N_c (per cm³) | N_v (per cm³) | E_g/2kT | nᵢ (per cm³) | Fermi level above the valence top (eV) |
| --- | --- | --- | --- | --- | --- |
| 300 | 8.88×10²⁰ | 1.18×10²¹ | 21.29 | 5.82×10¹¹ | 0.554 |
| 600 | 1.19×10²¹ | 1.72×10²¹ | 10.64 | 3.42×10¹⁶ | 0.560 |
| 900 | 1.32×10²¹ | 2.47×10²¹ | 7.10 | 1.50×10¹⁸ | 0.575 |

### Ordering F1-2

#### The bands

The cell, in Å, is the one relaxed in r²SCAN+rVV10, with 54 atoms. Tensors below are in its Cartesian frame, directions in square brackets are the nearest short multiples of its vectors, within 8°, and k-points are fractions of its reciprocal vectors.

```
   11.4327    -0.0147    -0.0062
    4.6871    10.5353     0.0156
    4.7901     2.3905    10.3327
```

The density was found in r²SCAN+U without spin–orbit coupling, in VASP, with plane waves to 500 eV on a 3×3×3 mesh. rVV10, which serves the forces, is left out. U − J is 2.7 eV on Co d, as fixed by matching HSE06's moment in this compound. The moments were started opposed, as in the lowest of the calculated orders that fit this cell, though those were compared in another arrangement of the atoms, and the cell ended with 0.0 μB. That state is kept at every temperature.

VASP printed these iterations, with the energy, its change and the residuals:

```
       N       E                     dE             d eps       ncg     rms          rms(c)
DAV:   1     0.374304526212E+04    0.37430E+04   -0.18161E+05 20865   0.158E+03
DAV:   2     0.978741040307E+02   -0.36452E+04   -0.34215E+04 22800   0.527E+02
DAV:   3    -0.522999196950E+03   -0.62087E+03   -0.60965E+03 27285   0.231E+02
DAV:   4    -0.564956956672E+03   -0.41958E+02   -0.41025E+02 24780   0.654E+01
DAV:   5    -0.569048554672E+03   -0.40916E+01   -0.40243E+01 25500   0.203E+01
DAV:   6    -0.569504395619E+03   -0.45584E+00   -0.44228E+00 20565   0.542E+00    0.457E+01
DAV:   7    -0.450293266821E+03    0.11921E+03   -0.17686E+02 27090   0.169E+02    0.558E+01
DAV:   8    -0.447135386728E+03    0.31579E+01   -0.76528E+01 26430   0.119E+02    0.293E+01
DAV:   9    -0.447494292560E+03   -0.35891E+00   -0.42781E+00 27540   0.177E+01    0.239E+01
DAV:  10    -0.448410914698E+03   -0.91662E+00   -0.19715E+01 27105   0.545E+01    0.110E+01
DAV:  11    -0.448348078849E+03    0.62836E-01   -0.49417E+00 22860   0.102E+01    0.742E+00
DAV:  12    -0.448303600059E+03    0.44479E-01   -0.27620E+00 27090   0.141E+01    0.306E+00
DAV:  13    -0.448449127124E+03   -0.14553E+00   -0.50341E-01 26220   0.578E+00    0.181E+00
DAV:  14    -0.448437253300E+03    0.11874E-01   -0.92366E-02 26775   0.343E+00    0.104E+00
DAV:  15    -0.448417001462E+03    0.20252E-01   -0.53164E-02 27585   0.212E+00    0.570E-01
DAV:  16    -0.448421972567E+03   -0.49711E-02   -0.13478E-02 27330   0.141E+00    0.427E-01
DAV:  17    -0.448420785757E+03    0.11868E-02   -0.42066E-03 26460   0.863E-01    0.263E-01
DAV:  18    -0.448419259915E+03    0.15258E-02   -0.73551E-03 26040   0.866E-01    0.157E-01
DAV:  19    -0.448419513750E+03   -0.25384E-03   -0.39275E-03 25140   0.307E-01    0.105E-01
DAV:  20    -0.448419517830E+03   -0.40806E-05   -0.26071E-04 14115   0.188E-01    0.736E-02
DAV:  21    -0.448419506218E+03    0.11613E-04   -0.42318E-04 16440   0.336E-01    0.468E-02
DAV:  22    -0.448419565745E+03   -0.59527E-04   -0.32873E-04 14400   0.140E-01    0.278E-02
DAV:  23    -0.448419597507E+03   -0.31762E-04   -0.13192E-04 11535   0.117E-01    0.207E-02
DAV:  24    -0.448419624741E+03   -0.27234E-04   -0.58299E-05 10005   0.925E-02    0.176E-02
DAV:  25    -0.448419644528E+03   -0.19787E-04   -0.39179E-05  9660   0.831E-02    0.137E-02
DAV:  26    -0.448419663765E+03   -0.19237E-04   -0.42478E-05  9885   0.822E-02    0.121E-02
DAV:  27    -0.448419676268E+03   -0.12504E-04   -0.26919E-05  9630   0.587E-02    0.106E-02
DAV:  28    -0.448419689381E+03   -0.13113E-04   -0.25421E-05  9705   0.753E-02    0.827E-03
DAV:  29    -0.448419702796E+03   -0.13415E-04   -0.62712E-05  9495   0.759E-02    0.727E-03
DAV:  30    -0.448419728887E+03   -0.26091E-04   -0.20084E-04 10005   0.408E-02    0.792E-03
DAV:  31    -0.448419726603E+03    0.22839E-05   -0.17297E-05  8475   0.696E-02
   1 F= -.44841973E+03 E0= -.44841973E+03  d E =-.170078E-20  mag=     0.0000
```

Transport needs the bands' slopes within a few kT of each edge, which a uniform mesh smooths over where a valley is narrow. So the levels were found on a 4×4×4 mesh. No band bends sharply enough near an edge to need a finer spacing there. The mesh has 36 distinct k-points. 82 valence and 5 conduction levels come within 1.2 eV of the edges, and BoltzTraP2 fitted each by a Fourier series that reaches 76 Å in real space. The density, the levels and the fit took 5859 s on 60 CPUs (AMD EPYC).

These are the levels in eV that VASP returned at those k-points, beginning with the nearest to either edge. V1 is the highest valence level and C1 the lowest conduction level.

| k | V3 | V2 | V1 | C1 | C2 | C3 |
| --- | --- | --- | --- | --- | --- | --- |
| (0.5, 0.5, 0.5) | 2.5737 | 2.6768 | 2.6892 | 3.7452 | 3.7465 | 4.5870 |
| (0, 0, 0) | 2.5674 | 2.6673 | 2.6746 | 3.7348 | 3.7416 | 4.5845 |
| (0.5, 0.25, 0.5) | 2.5699 | 2.6747 | 2.6856 | 3.7481 | 3.7497 | 4.5887 |
| (0.25, 0.5, 0.5) | 2.5725 | 2.6734 | 2.6852 | 3.7476 | 3.7520 | 4.5912 |
| (0.25, 0.25, 0.5) | 2.5695 | 2.6734 | 2.6843 | 3.7471 | 3.7486 | 4.5883 |
| (0.5, 0.5, 0.25) | 2.5713 | 2.6746 | 2.6839 | 3.7485 | 3.7521 | 4.5933 |
| (0.25, 0.5, 0.25) | 2.5704 | 2.6727 | 2.6836 | 3.7469 | 3.7492 | 4.5888 |
| (0.25, 0.25, 0.25) | 2.5690 | 2.6715 | 2.6817 | 3.7407 | 3.7447 | 4.5857 |
| (0.5, 0, 0.5) | 2.5665 | 2.6727 | 2.6821 | 3.7499 | 3.7537 | 4.5905 |
| (0.25, −0.25, 0.5) | 2.5687 | 2.6713 | 2.6818 | 3.7495 | 3.7550 | 4.5927 |
| (0, 0.5, 0.5) | 2.5715 | 2.6698 | 2.6816 | 3.7494 | 3.7569 | 4.5951 |
| (0.5, 0.25, −0.25) | 2.5672 | 2.6730 | 2.6813 | 3.7504 | 3.7554 | 4.5944 |
| (0.25, 0, 0.5) | 2.5660 | 2.6714 | 2.6810 | 3.7489 | 3.7516 | 4.5898 |
| (0, 0, 0.25) | 2.5664 | 2.6684 | 2.6771 | 3.7433 | 3.7446 | 4.5869 |
| (0, 0.25, 0.5) | 2.5684 | 2.6697 | 2.6805 | 3.7485 | 3.7540 | 4.5921 |
| (0.25, −0.25, 0.25) | 2.5678 | 2.6710 | 2.6802 | 3.7482 | 3.7530 | 4.5906 |
| (0, 0.5, 0.25) | 2.5692 | 2.6693 | 2.6801 | 3.7483 | 3.7547 | 4.5926 |
| (0.25, 0.5, −0.25) | 2.5703 | 2.6709 | 2.6801 | 3.7498 | 3.7576 | 4.5972 |
| (0, 0.25, 0) | 2.5676 | 2.6679 | 2.6763 | 3.7440 | 3.7444 | 4.5874 |
| (0.5, 0.25, 0.25) | 2.5680 | 2.6716 | 2.6799 | 3.7490 | 3.7517 | 4.5941 |
| (0, 0, 0.5) | 2.5653 | 2.6698 | 2.6796 | 3.7476 | 3.7514 | 4.5893 |
| (0.25, 0.25, −0.25) | 2.5685 | 2.6714 | 2.6794 | 3.7490 | 3.7552 | 4.5947 |
| (0.25, 0, 0.25) | 2.5662 | 2.6699 | 2.6783 | 3.7449 | 3.7461 | 4.5875 |
| (0, 0.25, −0.25) | 2.5690 | 2.6692 | 2.6786 | 3.7472 | 3.7509 | 4.5905 |
| (0.25, 0.5, 0) | 2.5687 | 2.6703 | 2.6785 | 3.7491 | 3.7548 | 4.5948 |
| (0.5, 0.5, 0) | 2.5696 | 2.6722 | 2.6785 | 3.7505 | 3.7588 | 4.5998 |
| (0, 0.25, 0.25) | 2.5665 | 2.6682 | 2.6783 | 3.7457 | 3.7472 | 4.5891 |
| (0, 0.5, 0) | 2.5677 | 2.6688 | 2.6783 | 3.7471 | 3.7526 | 4.5902 |
| (0.25, 0.25, 0) | 2.5691 | 2.6697 | 2.6767 | 3.7466 | 3.7474 | 4.5921 |
| (0.5, 0, 0.25) | 2.5636 | 2.6701 | 2.6773 | 3.7510 | 3.7551 | 4.5951 |
| (0.25, 0, 0) | 2.5647 | 2.6672 | 2.6733 | 3.7467 | 3.7469 | 4.5924 |
| (0.25, −0.25, −0.25) | 2.5659 | 2.6682 | 2.6768 | 3.7506 | 3.7564 | 4.5973 |
| (0.25, 0, −0.25) | 2.5641 | 2.6687 | 2.6761 | 3.7496 | 3.7536 | 4.5947 |
| (0.5, 0.25, 0) | 2.5666 | 2.6695 | 2.6754 | 3.7513 | 3.7575 | 4.5997 |
| (0.25, −0.25, 0) | 2.5644 | 2.6677 | 2.6751 | 3.7493 | 3.7542 | 4.5950 |
| (0.5, 0, 0) | 2.5632 | 2.6669 | 2.6722 | 3.7521 | 3.7566 | 4.5998 |

BoltzTraP2 returned 2.6892 eV for the valence band's top and 3.7348 eV for the conduction band's bottom. Their difference is a gap of 1.046 eV, against 1.036 eV in the run that relaxed the cell, which had rVV10 and other settings, and no Hubbard term. The gap is left as it is, with no hybrid's correction.

A series can swing between its points, so 40 further k-points beside the edges were calculated and kept out of the fit:

| k | V1 calculated | V1 fitted | C1 calculated | C1 fitted |
| --- | --- | --- | --- | --- |
| (0.007, −0.018, −0.011) | 2.6746 | 2.6746 | 3.7350 | 3.7349 |
| (−0.039, −0.013, 0.028) | 2.6745 | 2.6746 | 3.7356 | 3.7356 |
| (−0.024, 0.048, −0.071) | 2.6749 | 2.6750 | 3.7364 | 3.7365 |
| (−0.102, 0.088, 0.057) | 2.6741 | 2.6742 | 3.7411 | 3.7412 |
| (0.007, −0.018, 0.239) | 2.6770 | 2.6770 | 3.7428 | 3.7428 |
| (−0.039, −0.013, 0.278) | 2.6773 | 2.6773 | 3.7456 | 3.7457 |
| (−0.024, 0.048, 0.179) | 2.6758 | 2.6758 | 3.7405 | 3.7406 |
| (−0.102, 0.088, 0.307) | 2.6772 | 2.6772 | 3.7474 | 3.7474 |
| (0.007, 0.232, −0.011) | 2.6762 | 2.6761 | 3.7430 | 3.7430 |
| (−0.039, 0.237, 0.028) | 2.6759 | 2.6759 | 3.7445 | 3.7444 |
| (−0.024, 0.298, −0.071) | 2.6772 | 2.6771 | 3.7458 | 3.7458 |
| (−0.102, 0.338, 0.057) | 2.6767 | 2.6767 | 3.7472 | 3.7473 |
| (0.257, −0.018, 0.239) | 2.6780 | 2.6780 | 3.7458 | 3.7457 |
| (0.211, −0.013, 0.278) | 2.6788 | 2.6788 | 3.7446 | 3.7446 |
| (0.226, 0.048, 0.179) | 2.6770 | 2.6770 | 3.7413 | 3.7414 |
| (0.148, 0.088, 0.307) | 2.6797 | 2.6797 | 3.7420 | 3.7421 |
| (0.257, 0.232, 0.239) | 2.6811 | 2.6812 | 3.7406 | 3.7406 |
| (0.211, 0.237, 0.278) | 2.6818 | 2.6818 | 3.7407 | 3.7407 |
| (0.226, 0.298, 0.179) | 2.6806 | 2.6806 | 3.7419 | 3.7420 |
| (0.148, 0.338, 0.307) | 2.6825 | 2.6824 | 3.7454 | 3.7454 |
| (0.257, 0.232, 0.489) | 2.6843 | 2.6842 | 3.7470 | 3.7470 |
| (0.211, 0.237, −0.472) | 2.6832 | 2.6832 | 3.7475 | 3.7475 |
| (0.226, 0.298, 0.429) | 2.6846 | 2.6846 | 3.7461 | 3.7461 |
| (0.148, 0.338, −0.443) | 2.6825 | 2.6825 | 3.7482 | 3.7482 |
| (0.257, 0.482, 0.489) | 2.6856 | 2.6856 | 3.7473 | 3.7473 |
| (0.211, 0.487, −0.472) | 2.6841 | 2.6840 | 3.7482 | 3.7481 |
| (0.226, −0.452, 0.429) | 2.6847 | 2.6847 | 3.7477 | 3.7477 |
| (0.148, −0.412, −0.443) | 2.6817 | 2.6817 | 3.7495 | 3.7495 |
| (−0.493, 0.232, 0.489) | 2.6851 | 2.6851 | 3.7483 | 3.7483 |
| (0.461, 0.237, −0.472) | 2.6856 | 2.6855 | 3.7482 | 3.7482 |
| (0.476, 0.298, 0.429) | 2.6862 | 2.6861 | 3.7472 | 3.7473 |
| (0.398, 0.338, −0.443) | 2.6870 | 2.6869 | 3.7474 | 3.7474 |
| (−0.493, 0.482, 0.239) | 2.6833 | 2.6834 | 3.7486 | 3.7486 |
| (0.461, 0.487, 0.278) | 2.6852 | 2.6851 | 3.7478 | 3.7478 |
| (0.476, −0.452, 0.179) | 2.6818 | 2.6818 | 3.7495 | 3.7495 |
| (0.398, −0.412, 0.307) | 2.6856 | 2.6856 | 3.7480 | 3.7479 |
| (−0.493, 0.482, 0.489) | 2.6891 | 2.6891 | 3.7453 | 3.7453 |
| (0.461, 0.487, −0.472) | 2.6889 | 2.6889 | 3.7458 | 3.7458 |
| (0.476, −0.452, 0.429) | 2.6886 | 2.6886 | 3.7463 | 3.7464 |
| (0.398, −0.412, −0.443) | 2.6867 | 2.6866 | 3.7475 | 3.7475 |

Over all the bands, weighted by how near each level is to its edge, the root mean square miss is 0.2 meV. The series doesn't overshoot the calculated edges.

#### Valleys and band edges

A valley is a minimum of a band's distance from the gap. Minima with a barrier of under 15 meV between them count as one valley, which is placed at a point of symmetry if it holds one, and its depth is that of its lowest point. These lie within 0.3 eV of their edge. Copies are those that symmetry makes, less any that are joined in that way, and more copies or bands hold more carriers at the same energy. Each band here holds one electron to a cell, since the two spins are counted apart.

| Carriers | k | Depth (eV) | Copies | Bands |
| --- | --- | --- | --- | --- |
| holes | (0.5, 0.5, 0.5) | 0.000 | 1 | 2 |
| holes | (0.5, 0.5, 0.5) | 0.115 | 1 | 2 |
| holes | (0, 0.5, 0) | 0.135 | 1 | 2 |
| holes | (0.5, 0, 0) | 0.184 | 1 | 1 |
| holes | (0, 0.5, 0.5) | 0.201 | 1 | 1 |
| holes | (0, 0, 0) | 0.211 | 1 | 2 |
| holes | (0.5, 0, 0) | 0.251 | 1 | 1 |
| holes | (0.5, 0, 0) | 0.272 | 1 | 1 |
| holes | (0, 0, 0) | 0.295 | 1 | 2 |
| electrons | (0, 0, 0) | 0.000 | 1 | 2 |

The highest valence band is 0.02 eV wide among the calculated points, and the lowest conduction band 0.02 eV.

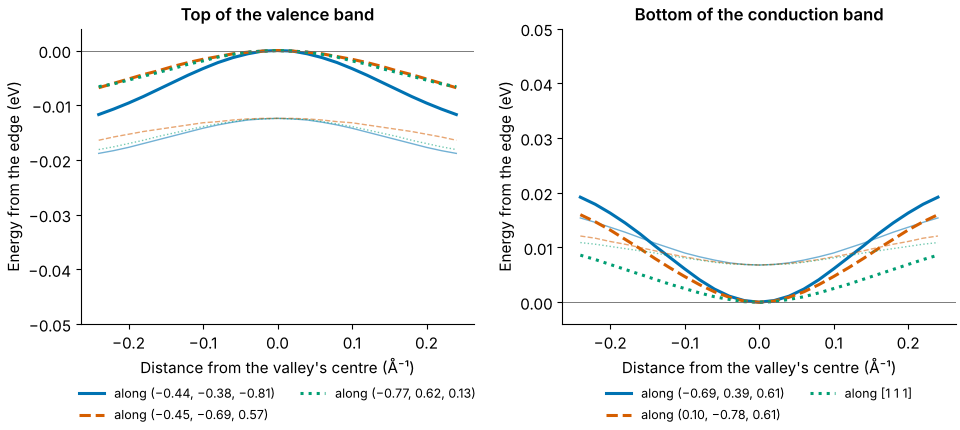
The interpolated bands of ordering F1-2 of Al3Co2Cu9B2P2Cl36 (F1) near each edge, in r²SCAN+U, along the three principal axes of that side's conductivity. Thick lines are the band at the edge, and thin ones any of the next three that come into view. The two panels have their own scales.

The band at the holes' edge, in eV from that edge, through k = (0.5, 0.5, 0.5):

| Distance (Å⁻¹) | Along (−0.44, −0.38, −0.81) | Along (−0.45, −0.69, 0.57) | Along (−0.77, 0.62, 0.13) |
| --- | --- | --- | --- |
| −0.24 | −0.0117 | −0.0068 | −0.0066 |
| −0.22 | −0.0107 | −0.0060 | −0.0061 |
| −0.20 | −0.0096 | −0.0052 | −0.0054 |
| −0.18 | −0.0084 | −0.0044 | −0.0047 |
| −0.16 | −0.0071 | −0.0037 | −0.0040 |
| −0.14 | −0.0058 | −0.0029 | −0.0033 |
| −0.12 | −0.0045 | −0.0022 | −0.0025 |
| −0.10 | −0.0033 | −0.0016 | −0.0019 |
| −0.08 | −0.0022 | −0.0011 | −0.0012 |
| −0.06 | −0.0013 | −0.0006 | −0.0007 |
| −0.04 | −0.0006 | −0.0003 | −0.0003 |
| −0.02 | −0.0001 | −0.0001 | −0.0001 |
| 0.00 | 0.0000 | 0.0000 | 0.0000 |
| 0.02 | −0.0001 | −0.0001 | −0.0001 |
| 0.04 | −0.0006 | −0.0003 | −0.0003 |
| 0.06 | −0.0013 | −0.0006 | −0.0007 |
| 0.08 | −0.0022 | −0.0011 | −0.0012 |
| 0.10 | −0.0033 | −0.0016 | −0.0019 |
| 0.12 | −0.0045 | −0.0022 | −0.0025 |
| 0.14 | −0.0058 | −0.0029 | −0.0033 |
| 0.16 | −0.0071 | −0.0037 | −0.0040 |
| 0.18 | −0.0084 | −0.0044 | −0.0047 |
| 0.20 | −0.0096 | −0.0052 | −0.0054 |
| 0.22 | −0.0107 | −0.0060 | −0.0061 |
| 0.24 | −0.0117 | −0.0068 | −0.0066 |

Its rise is its mean move away from the gap at ±0.04 Å⁻¹, and a parabola has m/mₑ = 3.81 eV Å² × k² over that rise. These masses are the fitted series' at this one point, and the next section's average over all the warm carriers.

| Along | Rise (meV) | Mass (mₑ) |
| --- | --- | --- |
| (−0.44, −0.38, −0.81) | 0.60 | 10 |
| (−0.45, −0.69, 0.57) | 0.30 | 20 |
| (−0.77, 0.62, 0.13) | 0.30 | 20 |

The band at the electrons' edge, in eV from that edge, through k = (0, 0, 0):

| Distance (Å⁻¹) | Along (−0.69, 0.39, 0.61) | Along (0.10, −0.78, 0.61) | Along [1 1 1] |
| --- | --- | --- | --- |
| −0.24 | 0.0192 | 0.0160 | 0.0086 |
| −0.22 | 0.0179 | 0.0147 | 0.0078 |
| −0.20 | 0.0163 | 0.0132 | 0.0069 |
| −0.18 | 0.0145 | 0.0115 | 0.0060 |
| −0.16 | 0.0125 | 0.0098 | 0.0051 |
| −0.14 | 0.0103 | 0.0080 | 0.0042 |
| −0.12 | 0.0082 | 0.0063 | 0.0033 |
| −0.10 | 0.0061 | 0.0047 | 0.0025 |
| −0.08 | 0.0041 | 0.0032 | 0.0017 |
| −0.06 | 0.0024 | 0.0019 | 0.0010 |
| −0.04 | 0.0011 | 0.0009 | 0.0005 |
| −0.02 | 0.0003 | 0.0002 | 0.0001 |
| 0.00 | 0.0000 | 0.0000 | 0.0000 |
| 0.02 | 0.0003 | 0.0002 | 0.0001 |
| 0.04 | 0.0011 | 0.0009 | 0.0005 |
| 0.06 | 0.0024 | 0.0019 | 0.0010 |
| 0.08 | 0.0041 | 0.0032 | 0.0017 |
| 0.10 | 0.0061 | 0.0047 | 0.0025 |
| 0.12 | 0.0082 | 0.0063 | 0.0033 |
| 0.14 | 0.0103 | 0.0080 | 0.0042 |
| 0.16 | 0.0125 | 0.0098 | 0.0051 |
| 0.18 | 0.0145 | 0.0115 | 0.0060 |
| 0.20 | 0.0163 | 0.0132 | 0.0069 |
| 0.22 | 0.0179 | 0.0147 | 0.0078 |
| 0.24 | 0.0192 | 0.0160 | 0.0086 |

Its rises and masses are found in the same way.

| Along | Rise (meV) | Mass (mₑ) |
| --- | --- | --- |
| (−0.69, 0.39, 0.61) | 1.10 | 5.5 |
| (0.10, −0.78, 0.61) | 0.90 | 6.8 |
| [1 1 1] | 0.50 | 12 |

#### Effective masses

The mass that counts for conduction averages over every valley and band that the carriers occupy. With one time τ between collisions, σ = ne²τ/m, so the calculated σ/τ and n give the tensor 1/m without any knowledge of τ.

For holes at 300 K, BoltzTraP2 returned these densities and conductivities, with σ/τ in 10¹⁶ S/(m s):

| Fermi level into the band (eV) | Holes per cm³ | xx | xy | xz | yy | yz | zz |
| --- | --- | --- | --- | --- | --- | --- | --- |
| −0.290 | 1.30×10¹⁶ | 0.0001 | 0.0000 | 0.0000 | 0.0001 | 0.0000 | 0.0001 |
| −0.270 | 2.82×10¹⁶ | 0.0001 | 0.0000 | 0.0001 | 0.0001 | 0.0001 | 0.0002 |
| −0.250 | 6.12×10¹⁶ | 0.0003 | 0.0001 | 0.0001 | 0.0003 | 0.0001 | 0.0005 |
| −0.230 | 1.33×10¹⁷ | 0.0006 | 0.0002 | 0.0003 | 0.0006 | 0.0002 | 0.0011 |
| −0.210 | 2.87×10¹⁷ | 0.0014 | 0.0004 | 0.0007 | 0.0013 | 0.0005 | 0.0023 |
| −0.190 | 6.23×10¹⁷ | 0.0030 | 0.0009 | 0.0014 | 0.0029 | 0.0011 | 0.0051 |
| −0.170 | 1.35×10¹⁸ | 0.0065 | 0.0020 | 0.0031 | 0.0063 | 0.0025 | 0.0110 |
| −0.150 | 2.92×10¹⁸ | 0.0140 | 0.0043 | 0.0067 | 0.0137 | 0.0053 | 0.0238 |
| −0.130 | 6.32×10¹⁸ | 0.0302 | 0.0093 | 0.0144 | 0.0295 | 0.0115 | 0.0513 |
| −0.110 | 1.36×10¹⁹ | 0.0648 | 0.0200 | 0.0310 | 0.0633 | 0.0246 | 0.1102 |
| −0.090 | 2.93×10¹⁹ | 0.1375 | 0.0423 | 0.0656 | 0.1344 | 0.0522 | 0.2337 |
| −0.070 | 6.21×10¹⁹ | 0.2852 | 0.0877 | 0.1358 | 0.2787 | 0.1076 | 0.4837 |

Between those rows, the 1.0×10¹⁷ holes per cm³ of a net doping of 10¹⁷ have this σ/τ, in the same unit:

```
    0.000479     0.000148     0.000229
    0.000148     0.000468     0.000183
    0.000229     0.000183     0.000816
```

Dividing by ne²/mₑ = 0.2818, also in that unit, gives 1/m in 1/mₑ:

```
    0.00170     0.00052     0.00081
    0.00052     0.00166     0.00065
    0.00081     0.00065     0.00290
```

Its principal masses are over 30 along (0.44, 0.38, 0.81), over 30 along (0.45, 0.69, −0.57) and over 30 along (0.77, −0.62, −0.13). The conductivity mass of grains side by side is their harmonic mean, 479 mₑ, which says only that the band is flat and its carriers are localised. The Fermi level lies 0.237 eV from the edge, inside the gap, where one parabolic band of free electrons would hold 2.59×10¹⁵ per cm³. The density-of-states mass is therefore (1.00×10¹⁷/2.59×10¹⁵)^(2/3) = 11.4 mₑ.

With four different tenths of the k-points left out of the fit, though never the two at the edges, the conductivity mass is 480.7, 485.6, 482.8 and 482.8. Its largest change, 6.1 mₑ, is taken as the error from the sampling.

For electrons at 300 K, BoltzTraP2 returned these densities and conductivities, with σ/τ in 10¹⁶ S/(m s):

| Fermi level into the band (eV) | Electrons per cm³ | xx | xy | xz | yy | yz | zz |
| --- | --- | --- | --- | --- | --- | --- | --- |
| −0.286 | 1.45×10¹⁶ | 0.0002 | −0.0001 | −0.0001 | 0.0001 | 0.0000 | 0.0002 |
| −0.266 | 3.15×10¹⁶ | 0.0003 | −0.0001 | −0.0002 | 0.0003 | 0.0000 | 0.0004 |
| −0.246 | 6.84×10¹⁶ | 0.0007 | −0.0003 | −0.0004 | 0.0007 | 0.0000 | 0.0008 |
| −0.226 | 1.48×10¹⁷ | 0.0016 | −0.0006 | −0.0008 | 0.0015 | 0.0000 | 0.0017 |
| −0.206 | 3.21×10¹⁷ | 0.0034 | −0.0014 | −0.0018 | 0.0032 | 0.0001 | 0.0037 |
| −0.186 | 6.96×10¹⁷ | 0.0073 | −0.0030 | −0.0039 | 0.0069 | 0.0002 | 0.0080 |
| −0.166 | 1.51×10¹⁸ | 0.0158 | −0.0066 | −0.0085 | 0.0150 | 0.0004 | 0.0173 |
| −0.146 | 3.26×10¹⁸ | 0.0342 | −0.0142 | −0.0183 | 0.0323 | 0.0009 | 0.0374 |
| −0.126 | 7.06×10¹⁸ | 0.0738 | −0.0306 | −0.0394 | 0.0697 | 0.0019 | 0.0807 |
| −0.106 | 1.52×10¹⁹ | 0.1583 | −0.0656 | −0.0846 | 0.1495 | 0.0042 | 0.1731 |
| −0.086 | 3.26×10¹⁹ | 0.3352 | −0.1389 | −0.1792 | 0.3164 | 0.0089 | 0.3666 |
| −0.066 | 6.90×10¹⁹ | 0.6911 | −0.2865 | −0.3702 | 0.6519 | 0.0187 | 0.7562 |

Between those rows, the 1.0×10¹⁷ electrons per cm³ of a net doping of 10¹⁷ have this σ/τ, in the same unit:

```
    0.001051    -0.000436    -0.000561
   -0.000436     0.000993     0.000028
   -0.000561     0.000028     0.001149
```

Dividing by ne²/mₑ = 0.2818, also in that unit, gives 1/m in 1/mₑ:

```
    0.00373    -0.00155    -0.00199
   -0.00155     0.00352     0.00010
   -0.00199     0.00010     0.00408
```

Its principal masses are over 30 along (0.69, −0.39, −0.61), over 30 along (−0.10, 0.78, −0.61) and over 30 along [1 1 1]. The conductivity mass of grains side by side is their harmonic mean, 265 mₑ, which says only that the band is flat and its carriers are localised. The Fermi level lies 0.236 eV from the edge, inside the gap, where one parabolic band of free electrons would hold 2.75×10¹⁵ per cm³. The density-of-states mass is therefore (1.00×10¹⁷/2.75×10¹⁵)^(2/3) = 11.0 mₑ.

With four different tenths of the k-points left out of the fit, though never the two at the edges, the conductivity mass is 265.7, 264.5, 265.6 and 265.7. Its largest change, 1.0 mₑ, is taken as the error from the sampling. BoltzTraP2's four fits and sums, for both carriers, took 21 s on 4 CPUs (Intel Xeon @ 2.80GHz).

Hotter carriers reach further from the edge, where a band is no longer a parabola and other valleys begin:

| Carriers | T (K) | Lightest | Middle | Heaviest | Conductivity mass | Density-of-states mass |
| --- | --- | --- | --- | --- | --- | --- |
| holes | 300 | over 30 | over 30 | over 30 | over 30 | 11.4 |
| holes | 600 | over 30 | over 30 | over 30 | over 30 | 7.78 |
| holes | 900 | over 30 | over 30 | over 30 | over 30 | 6.71 |
| electrons | 300 | over 30 | over 30 | over 30 | over 30 | 11.0 |
| electrons | 600 | over 30 | over 30 | over 30 | over 30 | 6.62 |
| electrons | 900 | over 30 | over 30 | over 30 | over 30 | 4.69 |

#### The undoped crystal

A band holds carriers as N = 2(m kT/2πħ²)^(3/2) levels at its edge would, with m the density-of-states mass above. Heat then excites nᵢ = √(N_c N_v) exp(−E_g/2kT) of each kind. The gap is 1.046 eV, as these bands have it, and is kept at its value for atoms at rest.

| T (K) | N_c (per cm³) | N_v (per cm³) | E_g/2kT | nᵢ (per cm³) | Fermi level above the valence top (eV) |
| --- | --- | --- | --- | --- | --- |
| 300 | 9.14×10²⁰ | 9.69×10²⁰ | 20.22 | 1.55×10¹² | 0.524 |
| 600 | 1.21×10²¹ | 1.54×10²¹ | 10.11 | 5.54×10¹⁶ | 0.529 |
| 900 | 1.33×10²¹ | 2.27×10²¹ | 6.74 | 2.05×10¹⁸ | 0.544 |

### The polymorph's means

Each ordering counts by the share that it stands for at 300 K, among those that have the value.

| Ordering | Share | Holes' mass | Electrons' mass |
| --- | --- | --- | --- |
| F1-1 | 0.420 | 555 | 216 |
| F1-2 | 0.472 | 479 | 265 |
| Mean | 0.892 | none | none |

#### Limits

A mass's error bar is its largest change when a tenth of the k-points is left out of the fit. That covers the sampling alone, and not the functional or the model. U − J is 2.7 eV on Co d, as fixed by matching HSE06's moment in this compound. For F1-1: The moments were started opposed, as in the lowest of the calculated orders that fit this cell, and the cell ended with 0.0 μB. That state is kept at every temperature. For F1-2: The moments were started opposed, as in the lowest of the calculated orders that fit this cell, though those were compared in another arrangement of the atoms, and the cell ended with 0.0 μB. That state is kept at every temperature. Any open shell's filling is the one in which the run settled, and wasn't compared with others. No Boltzmann mobility is given. Moments that heat has disordered would scatter the carriers and change their bands, which this calculation leaves out. Whether the crystal can be doped is a question for its defects.

## Thermoelectric transport

The bands are VASP's, in r²SCAN, with a Hubbard U where the polymorph has one.

### Thermoelectric transport in Al3Co2Cu9B2P2Cl36 (F1)

The values are means over the orderings F1-1 (42%) and F1-2 (47%), by the shares that they stand for at 300 K. The other 11% of the polymorph is left out, and may differ. Each is treated as a perfect crystal, so the scattering by disorder among them is left out. The bands, and any rates of scattering, are those of the calculation of the carriers.

### Ordering F1-1

#### From the bands alone

The Seebeck coefficient S is the mean entropy that a carrier takes with it, over its charge. It depends on how the time between collisions changes with energy, and not on its size, so with few carriers, all of one kind, the bands nearly settle it. Rigid bands are filled to each doping. Two simple models show how much it hangs on the scattering: one time for all carriers, and a rate in proportion to the density of states, as sound waves give. σ/τ is the conductivity for each second of that one time. A mean S is tr(σS)/tr σ, in which each direction counts by its conductivity, so off-diagonal terms can put it outside the three entries shown. The second model's rate can turn the sign of S, which is that model's doing and no prediction. Where heat excites about as many carriers as the doping gives, electrons and holes cancel in S, which then hangs on the gap and on the ratio of their times.

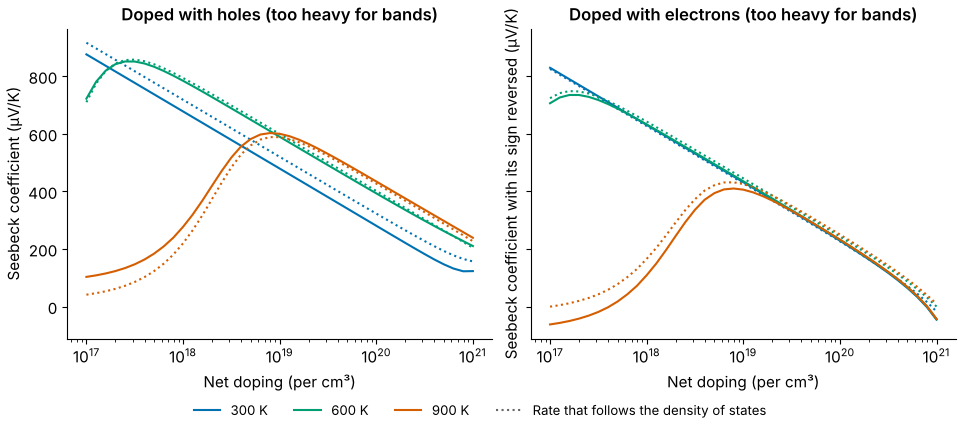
The Seebeck coefficient of ordering F1-1 of Al3Co2Cu9B2P2Cl36 (F1) from its bands alone, for grains side by side. Solid lines give every carrier the same time between collisions, and dotted ones a rate of scattering in proportion to the density of states. Where the carriers are too heavy for bands, the values are only formal.

With holes, which are too heavy for band transport, so that these are formal values, BoltzTraP2's sums give the following, with S in μV/K:

| T (K) | Net doping per cm³ | Fermi level into the band (eV) | S xx | S yy | S zz | Mean S | Mean S in the second model | σ/τ (S/(m s)) |
| --- | --- | --- | --- | --- | --- | --- | --- | --- |
| 300 | 10¹⁷ | −0.242 | +912 | +880 | +843 | +876 | +917 | 5.08×10¹² |
| 300 | 3×10¹⁷ | −0.214 | +818 | +785 | +748 | +782 | +822 | 1.52×10¹³ |
| 300 | 10¹⁸ | −0.183 | +714 | +682 | +645 | +678 | +718 | 5.08×10¹³ |
| 300 | 3×10¹⁸ | −0.154 | +620 | +587 | +550 | +583 | +624 | 1.52×10¹⁴ |
| 300 | 10¹⁹ | −0.123 | +516 | +483 | +446 | +479 | +520 | 5.05×10¹⁴ |
| 300 | 3×10¹⁹ | −0.094 | +422 | +388 | +350 | +385 | +426 | 1.50×10¹⁵ |
| 300 | 10²⁰ | −0.062 | +321 | +285 | +244 | +281 | +323 | 4.82×10¹⁵ |
| 300 | 3×10²⁰ | −0.030 | +235 | +191 | +140 | +187 | +232 | 1.30×10¹⁶ |
| 300 | 10²¹ | +0.018 | +199 | +129 | +7 | +123 | +157 | 3.04×10¹⁶ |
| 600 | 10¹⁷ | −0.499 | +833 | +670 | +522 | +722 | +710 | 5.32×10¹² |
| 600 | 3×10¹⁷ | −0.447 | +915 | +829 | +755 | +852 | +858 | 1.30×10¹³ |
| 600 | 10¹⁸ | −0.385 | +842 | +769 | +710 | +784 | +794 | 4.21×10¹³ |
| 600 | 3×10¹⁸ | −0.328 | +750 | +679 | +621 | +693 | +703 | 1.26×10¹⁴ |
| 600 | 10¹⁹ | −0.266 | +647 | +576 | +518 | +590 | +600 | 4.19×10¹⁴ |
| 600 | 3×10¹⁹ | −0.209 | +553 | +481 | +423 | +496 | +505 | 1.26×10¹⁵ |
| 600 | 10²⁰ | −0.145 | +450 | +379 | +320 | +393 | +402 | 4.17×10¹⁵ |
| 600 | 3×10²⁰ | −0.084 | +357 | +286 | +229 | +303 | +308 | 1.24×10¹⁶ |
| 600 | 10²¹ | −0.005 | +254 | +189 | +148 | +210 | +204 | 4.13×10¹⁶ |
| 900 | 10¹⁷ | −0.572 | +431 | +88 | −143 | +103 | +41 | 1.23×10¹⁴ |
| 900 | 3×10¹⁷ | −0.567 | +450 | +120 | −112 | +143 | +82 | 1.24×10¹⁴ |
| 900 | 10¹⁸ | −0.549 | +512 | +230 | +5 | +277 | +220 | 1.29×10¹⁴ |
| 900 | 3×10¹⁸ | −0.506 | +616 | +453 | +295 | +508 | +472 | 1.72×10¹⁴ |
| 900 | 10¹⁹ | −0.425 | +641 | +573 | +527 | +600 | +588 | 4.21×10¹⁴ |
| 900 | 3×10¹⁹ | −0.341 | +567 | +514 | +493 | +534 | +527 | 1.21×10¹⁵ |
| 900 | 10²⁰ | −0.247 | +466 | +415 | +398 | +435 | +427 | 4.02×10¹⁵ |
| 900 | 3×10²⁰ | −0.158 | +371 | +321 | +309 | +341 | +332 | 1.20×10¹⁶ |
| 900 | 10²¹ | −0.052 | +263 | +218 | +220 | +239 | +227 | 4.00×10¹⁶ |

With four different tenths of the k-points left out of the fit, the mean S at 300 K and 10¹⁹ holes per cm³ is +479.3, +479.4, +479.4 and +479.5.

With electrons, which are too heavy for band transport, so that these are formal values, BoltzTraP2's sums give the following, with S in μV/K:

| T (K) | Net doping per cm³ | Fermi level into the band (eV) | S xx | S yy | S zz | Mean S | Mean S in the second model | σ/τ (S/(m s)) |
| --- | --- | --- | --- | --- | --- | --- | --- | --- |
| 300 | 10¹⁷ | −0.235 | −827 | −830 | −829 | −830 | −825 | 1.31×10¹³ |
| 300 | 3×10¹⁷ | −0.207 | −732 | −735 | −734 | −735 | −731 | 3.92×10¹³ |
| 300 | 10¹⁸ | −0.175 | −629 | −631 | −630 | −631 | −627 | 1.31×10¹⁴ |
| 300 | 3×10¹⁸ | −0.147 | −534 | −536 | −536 | −536 | −532 | 3.91×10¹⁴ |
| 300 | 10¹⁹ | −0.116 | −430 | −432 | −432 | −432 | −428 | 1.30×10¹⁵ |
| 300 | 3×10¹⁹ | −0.087 | −334 | −337 | −336 | −336 | −333 | 3.84×10¹⁵ |
| 300 | 10²⁰ | −0.055 | −226 | −229 | −228 | −229 | −227 | 1.21×10¹⁶ |
| 300 | 3×10²⁰ | −0.023 | −120 | −123 | −122 | −122 | −124 | 3.11×10¹⁶ |
| 300 | 10²¹ | +0.029 | +47 | +45 | +46 | +46 | +17 | 4.64×10¹⁶ |
| 600 | 10¹⁷ | −0.480 | −393 | −590 | −707 | −706 | −724 | 7.49×10¹² |
| 600 | 3×10¹⁷ | −0.428 | −658 | −696 | −718 | −720 | −731 | 1.95×10¹³ |
| 600 | 10¹⁸ | −0.366 | −626 | −630 | −632 | −633 | −643 | 6.38×10¹³ |
| 600 | 3×10¹⁸ | −0.309 | −538 | −539 | −539 | −539 | −549 | 1.91×10¹⁴ |
| 600 | 10¹⁹ | −0.247 | −434 | −436 | −435 | −435 | −445 | 6.33×10¹⁴ |
| 600 | 3×10¹⁹ | −0.189 | −338 | −340 | −339 | −340 | −350 | 1.87×10¹⁵ |
| 600 | 10²⁰ | −0.125 | −231 | −232 | −232 | −232 | −243 | 5.96×10¹⁵ |
| 600 | 3×10²⁰ | −0.061 | −124 | −125 | −125 | −125 | −140 | 1.54×10¹⁶ |
| 600 | 10²¹ | +0.041 | +45 | +43 | +44 | +44 | 0 | 2.35×10¹⁶ |
| 900 | 10¹⁷ | −0.523 | +410 | +57 | −173 | +62 | 0 | 1.24×10¹⁴ |
| 900 | 3×10¹⁷ | −0.518 | +389 | +26 | −200 | +22 | −39 | 1.24×10¹⁴ |
| 900 | 10¹⁸ | −0.500 | +310 | −71 | −280 | −109 | −166 | 1.31×10¹⁴ |
| 900 | 3×10¹⁸ | −0.457 | +75 | −246 | −388 | −327 | −365 | 1.77×10¹⁴ |
| 900 | 10¹⁹ | −0.377 | −288 | −376 | −410 | −406 | −426 | 4.37×10¹⁴ |
| 900 | 3×10¹⁹ | −0.292 | −320 | −333 | −337 | −337 | −354 | 1.25×10¹⁵ |
| 900 | 10²⁰ | −0.195 | −230 | −232 | −232 | −233 | −250 | 3.95×10¹⁵ |
| 900 | 3×10²⁰ | −0.099 | −125 | −126 | −126 | −126 | −148 | 1.02×10¹⁶ |
| 900 | 10²¹ | +0.053 | +43 | +43 | +43 | +43 | −9 | 1.57×10¹⁶ |

With four different tenths of the k-points left out of the fit, the mean S at 300 K and 10¹⁹ electrons per cm³ is −432.2, −432.2, −432.2 and −432.2.

### Ordering F1-2

#### From the bands alone

The Seebeck coefficient S is the mean entropy that a carrier takes with it, over its charge. It depends on how the time between collisions changes with energy, and not on its size, so with few carriers, all of one kind, the bands nearly settle it. Rigid bands are filled to each doping. Two simple models show how much it hangs on the scattering: one time for all carriers, and a rate in proportion to the density of states, as sound waves give. σ/τ is the conductivity for each second of that one time. A mean S is tr(σS)/tr σ, in which each direction counts by its conductivity, so off-diagonal terms can put it outside the three entries shown. The second model's rate can turn the sign of S, which is that model's doing and no prediction. Where heat excites about as many carriers as the doping gives, electrons and holes cancel in S, which then hangs on the gap and on the ratio of their times.

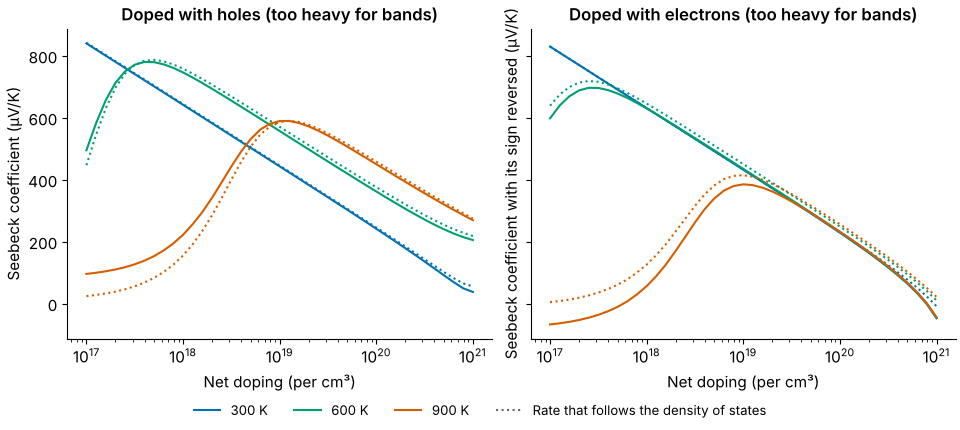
The Seebeck coefficient of ordering F1-2 of Al3Co2Cu9B2P2Cl36 (F1) from its bands alone, for grains side by side. Solid lines give every carrier the same time between collisions, and dotted ones a rate of scattering in proportion to the density of states. Where the carriers are too heavy for bands, the values are only formal.

With holes, which are too heavy for band transport, so that these are formal values, BoltzTraP2's sums give the following, with S in μV/K:

| T (K) | Net doping per cm³ | Fermi level into the band (eV) | S xx | S yy | S zz | Mean S | Mean S in the second model | σ/τ (S/(m s)) |
| --- | --- | --- | --- | --- | --- | --- | --- | --- |
| 300 | 10¹⁷ | −0.237 | +845 | +850 | +838 | +840 | +842 | 5.88×10¹² |
| 300 | 3×10¹⁷ | −0.209 | +750 | +755 | +743 | +745 | +748 | 1.76×10¹³ |
| 300 | 10¹⁸ | −0.178 | +647 | +651 | +640 | +642 | +644 | 5.87×10¹³ |
| 300 | 3×10¹⁸ | −0.149 | +553 | +557 | +545 | +547 | +550 | 1.76×10¹⁴ |
| 300 | 10¹⁹ | −0.118 | +449 | +453 | +441 | +443 | +446 | 5.84×10¹⁴ |
| 300 | 3×10¹⁹ | −0.089 | +354 | +358 | +346 | +348 | +351 | 1.73×10¹⁵ |
| 300 | 10²⁰ | −0.057 | +248 | +253 | +239 | +242 | +246 | 5.46×10¹⁵ |
| 300 | 3×10²⁰ | −0.025 | +148 | +155 | +138 | +141 | +148 | 1.40×10¹⁶ |
| 300 | 10²¹ | +0.024 | +51 | +75 | +28 | +38 | +56 | 2.42×10¹⁶ |
| 600 | 10¹⁷ | −0.487 | +495 | +437 | +494 | +495 | +447 | 5.57×10¹² |
| 600 | 3×10¹⁷ | −0.440 | +801 | +745 | +739 | +768 | +767 | 1.11×10¹³ |
| 600 | 10¹⁸ | −0.379 | +807 | +742 | +717 | +746 | +758 | 3.45×10¹³ |
| 600 | 3×10¹⁸ | −0.323 | +724 | +658 | +631 | +660 | +673 | 1.03×10¹⁴ |
| 600 | 10¹⁹ | −0.260 | +622 | +556 | +529 | +557 | +571 | 3.42×10¹⁴ |
| 600 | 3×10¹⁹ | −0.203 | +528 | +462 | +434 | +463 | +477 | 1.02×10¹⁵ |
| 600 | 10²⁰ | −0.139 | +428 | +359 | +332 | +362 | +376 | 3.33×10¹⁵ |
| 600 | 3×10²⁰ | −0.078 | +345 | +269 | +241 | +275 | +290 | 9.48×10¹⁵ |
| 600 | 10²¹ | +0.001 | +279 | +183 | +158 | +205 | +218 | 2.79×10¹⁶ |
| 900 | 10¹⁷ | −0.542 | +283 | +47 | +74 | +96 | +24 | 1.36×10¹⁴ |
| 900 | 3×10¹⁷ | −0.538 | +305 | +73 | +98 | +125 | +54 | 1.36×10¹⁴ |
| 900 | 10¹⁸ | −0.525 | +376 | +160 | +181 | +222 | +155 | 1.39×10¹⁴ |
| 900 | 3×10¹⁸ | −0.491 | +528 | +364 | +369 | +431 | +387 | 1.65×10¹⁴ |
| 900 | 10¹⁹ | −0.417 | +652 | +552 | +531 | +589 | +586 | 3.48×10¹⁴ |
| 900 | 3×10¹⁹ | −0.334 | +607 | +520 | +493 | +546 | +553 | 9.70×10¹⁴ |
| 900 | 10²⁰ | −0.240 | +511 | +426 | +398 | +450 | +458 | 3.19×10¹⁵ |
| 900 | 3×10²⁰ | −0.151 | +419 | +335 | +307 | +360 | +368 | 9.48×10¹⁵ |
| 900 | 10²¹ | −0.044 | +321 | +240 | +216 | +269 | +275 | 3.11×10¹⁶ |

With four different tenths of the k-points left out of the fit, the mean S at 300 K and 10¹⁹ holes per cm³ is +442.9, +442.8, +443.0 and +442.8.

With electrons, which are too heavy for band transport, so that these are formal values, BoltzTraP2's sums give the following, with S in μV/K:

| T (K) | Net doping per cm³ | Fermi level into the band (eV) | S xx | S yy | S zz | Mean S | Mean S in the second model | σ/τ (S/(m s)) |
| --- | --- | --- | --- | --- | --- | --- | --- | --- |
| 300 | 10¹⁷ | −0.236 | −828 | −828 | −830 | −830 | −830 | 1.06×10¹³ |
| 300 | 3×10¹⁷ | −0.207 | −734 | −733 | −735 | −735 | −735 | 3.19×10¹³ |
| 300 | 10¹⁸ | −0.176 | −630 | −630 | −631 | −631 | −631 | 1.06×10¹⁴ |
| 300 | 3×10¹⁸ | −0.148 | −535 | −535 | −537 | −536 | −537 | 3.19×10¹⁴ |
| 300 | 10¹⁹ | −0.117 | −431 | −431 | −433 | −432 | −433 | 1.06×10¹⁵ |
| 300 | 3×10¹⁹ | −0.088 | −335 | −335 | −337 | −337 | −337 | 3.13×10¹⁵ |
| 300 | 10²⁰ | −0.056 | −228 | −228 | −229 | −229 | −231 | 9.91×10¹⁵ |
| 300 | 3×10²⁰ | −0.023 | −121 | −121 | −123 | −122 | −129 | 2.54×10¹⁶ |
| 300 | 10²¹ | +0.028 | +48 | +49 | +47 | +47 | +8 | 3.75×10¹⁶ |
| 600 | 10¹⁷ | −0.475 | −462 | −557 | −489 | −598 | −639 | 7.33×10¹² |
| 600 | 3×10¹⁷ | −0.427 | −659 | −683 | −667 | −697 | −717 | 1.65×10¹³ |
| 600 | 10¹⁸ | −0.367 | −626 | −628 | −627 | −630 | −646 | 5.23×10¹³ |
| 600 | 3×10¹⁸ | −0.310 | −538 | −538 | −539 | −539 | −554 | 1.56×10¹⁴ |
| 600 | 10¹⁹ | −0.248 | −434 | −434 | −435 | −435 | −450 | 5.18×10¹⁴ |
| 600 | 3×10¹⁹ | −0.190 | −339 | −339 | −339 | −339 | −355 | 1.53×10¹⁵ |
| 600 | 10²⁰ | −0.125 | −231 | −231 | −232 | −232 | −249 | 4.87×10¹⁵ |
| 600 | 3×10²⁰ | −0.061 | −124 | −124 | −125 | −125 | −146 | 1.26×10¹⁶ |
| 600 | 10²¹ | +0.041 | +46 | +46 | +45 | +45 | −11 | 1.91×10¹⁶ |
| 900 | 10¹⁷ | −0.500 | +261 | +22 | +50 | +67 | −5 | 1.37×10¹⁴ |
| 900 | 3×10¹⁷ | −0.496 | +239 | −3 | +26 | +38 | −33 | 1.37×10¹⁴ |
| 900 | 10¹⁸ | −0.483 | +160 | −84 | −54 | −56 | −126 | 1.42×10¹⁴ |
| 900 | 3×10¹⁸ | −0.449 | −47 | −250 | −225 | −251 | −306 | 1.72×10¹⁴ |
| 900 | 10¹⁹ | −0.376 | −320 | −379 | −372 | −385 | −415 | 3.69×10¹⁴ |
| 900 | 3×10¹⁹ | −0.292 | −324 | −332 | −332 | −334 | −358 | 1.02×10¹⁵ |
| 900 | 10²⁰ | −0.196 | −231 | −231 | −232 | −232 | −256 | 3.23×10¹⁵ |
| 900 | 3×10²⁰ | −0.099 | −125 | −125 | −126 | −125 | −155 | 8.36×10¹⁵ |
| 900 | 10²¹ | +0.054 | +45 | +45 | +44 | +44 | −22 | 1.28×10¹⁶ |

With four different tenths of the k-points left out of the fit, the mean S at 300 K and 10¹⁹ electrons per cm³ is −432.3, −432.3, −432.3 and −432.2.

#### Limits

The error bar on a Seebeck coefficient from the bands alone is its largest change when a tenth of the k-points is left out of the fit. That covers the sampling alone, and not the functional or the model. U − J is 2.7 eV on Co d, as fixed by matching HSE06's moment in this compound. For F1-1: The moments were started opposed, as in the lowest of the calculated orders that fit this cell, and the cell ended with 0.0 μB. That state is kept at every temperature. For F1-2: The moments were started opposed, as in the lowest of the calculated orders that fit this cell, though those were compared in another arrangement of the atoms, and the cell ended with 0.0 μB. That state is kept at every temperature. Any open shell's filling is the one in which the run settled, and wasn't compared with others. No power factor is given. Moments that heat has disordered would scatter the carriers and change their bands, which this calculation leaves out. The holes are so heavy that they may hop, and the Seebeck coefficient of a band then doesn't apply. The electrons are so heavy that they may hop, and the Seebeck coefficient of a band then doesn't apply. The bands are taken as rigid, and as they are at 0 K. Whether the crystal can be doped so far, or survives these temperatures, isn't decided here.
